# Simulated properties of RbCu2BO3, polymorph S13

The nominal charges in RbCu2BO3 are Rb +1, Cu +1, B +3 and O -2. A structure search gave the polymorphs and their orderings their names. “The learned potential” is the interatomic potential of that search. PET-MAD and PET-OMat are open learned potentials, and are named wherever they're used. Our DFT code, like VASP, is a plane-wave DFT code. These logs supplement a report on the compound, whose other calculations supply the inputs that aren't derived here.

S13, an ordered state, as relaxed in r²SCAN+rVV10 with no U, in fractional coordinates:
P21/c; a 7.965, b 6.221, c 11.076, α 90.0, β 122.3, γ 90.0
Rb 4e 0.797 0.772 0.865
Cu 2d 0.500 0.500 0.000
Cu 2b 0.500 0.000 0.000
Cu 4e 0.224 0.799 0.805
B 4e 0.710 0.241 0.420
O 4e 0.264 0.895 0.976
O 4e 0.578 0.078 0.379
O 4e 0.168 0.729 0.630
Rb has 7 O at 2.84–3.39 Å; Cu has 2 O at 1.79–1.87 Å; B has 3 O at 1.36–1.43 Å; Cu–Cu contacts of 2.45 Å.
By those neighbours, the Rb polyhedra share corners, edges and faces with one another and form sheets; the Cu polyhedra share corners with one another and form isolated groups; no two B share an anion. All the bonds between cations and anions together form a three-dimensional network.

A calculation below may use another cell or other axes, or relax the structure again.

## Charges and bonding of RbCu2BO3 in polymorph S13

It is one ordered structure, in space group P21/c.

Bader's analysis divides space at the surfaces across which the electron density has no gradient, so that each nucleus has a basin. The basins were found in the density of all electrons, rebuilt from the projector-augmented waves, with the weights of Yu and Trinkle in critic2. The smooth valence density was then added up in them, since a grid can't resolve the cusps at the nuclei.

The cell has 28 atoms, and these vectors in Å, which fix the axes x, y and z and all fractional coordinates: a₁ = (0.0000, -6.2207, 0.0000); a₂ = (-7.9645, 0.0000, 0.0403); a₃ = (-2.0881, 0.0000, -9.3478). The density is that of r²SCAN+rVV10 in VASP at 600 eV, on a 3×2×2 mesh of k-points, and is tabulated on a grid of 90×120×144 points.

```
       N       E                     dE             d eps       ncg     rms          rms(c)
DAV:   1    -0.288981770590E+03   -0.28898E+03   -0.52983E+00  2840   0.223E+01    0.101E+01
DAV:   2    -0.288929426030E+03    0.52345E-01   -0.29873E+00  2616   0.254E+01    0.552E+00
DAV:   3    -0.288765182539E+03    0.16424E+00   -0.83248E-01  2752   0.169E+01    0.230E+00
DAV:   4    -0.288789939214E+03   -0.24757E-01   -0.35052E-01  3456   0.406E+00    0.789E+00
DAV:   5    -0.288799340663E+03   -0.94014E-02   -0.90133E-02  3952   0.136E+00    0.107E+01
DAV:   6    -0.288800768873E+03   -0.14282E-02   -0.12336E-02  3808   0.122E+00    0.115E+01
DAV:   7    -0.288803242823E+03   -0.24740E-02   -0.13384E-02  3040   0.197E+00    0.108E+01
DAV:   8    -0.288805300311E+03   -0.20575E-02   -0.89996E-03  2544   0.135E+00    0.102E+01
DAV:   9    -0.288804286880E+03    0.10134E-02   -0.29517E-03  3528   0.432E-01    0.984E+00
DAV:  10    -0.288803740288E+03    0.54659E-03   -0.89814E-04  3664   0.186E-01    0.952E+00
DAV:  11    -0.288803314651E+03    0.42564E-03   -0.22721E-04  3192   0.101E-01    0.883E+00
DAV:  12    -0.288802733416E+03    0.58124E-03   -0.18645E-04  3128   0.115E-01    0.772E+00
DAV:  13    -0.288801557951E+03    0.11755E-02   -0.88846E-04  3184   0.352E-01    0.582E+00
DAV:  14    -0.288801044661E+03    0.51329E-03   -0.92567E-04  3840   0.203E-01    0.443E+00
DAV:  15    -0.288800735793E+03    0.30887E-03   -0.36547E-04  3096   0.128E-01    0.288E+00
DAV:  16    -0.288800366236E+03    0.36956E-03   -0.95749E-04  3168   0.350E-01    0.646E-01
DAV:  17    -0.288800393110E+03   -0.26874E-04   -0.58313E-04  3576   0.107E-01    0.149E-01
DAV:  18    -0.288800396305E+03   -0.31949E-05   -0.28325E-05  1904   0.413E-02
   1 F= -.28880040E+03 E0= -.28880040E+03  d E =-.117860E-29
```

This is critic2's table, with the atoms in order of atomic number. Volumes are in bohr³, each of 0.14818 Å³. The last column has the valence electrons in each basin, and the columns cp, ncp and mult, which label the sites, aren't used. Nor are Pop and Lap, the sums of the whole density and its Laplacian, which the cusps spoil.

```
* Integrated atomic properties
# Integrable properties 1 to 4
# Id   cp   ncp   Name  Z   mult     Volume            Pop             Lap          electrons
  1    1    1      B    5   --   1.21200202E+01  2.62100262E+00  3.91775730E-02  6.31387782E-01
  2    2    1      B    5   --   1.21200202E+01  2.62100262E+00  3.91775729E-02  6.31387782E-01
  3    3    1      B    5   --   1.21200202E+01  2.62100262E+00  3.91775729E-02  6.31387782E-01
  4    4    1      B    5   --   1.21200202E+01  2.62100262E+00  3.91775730E-02  6.31387782E-01
  5    5    2      O    8   --   9.85448699E+01  9.32518854E+00 -8.46953745E+00  7.37430876E+00
  6    6    2      O    8   --   9.85448699E+01  9.32518854E+00 -8.46953745E+00  7.37430876E+00
  7    7    3      O    8   --   1.09543187E+02  9.49025161E+00  1.10733699E+00  7.47601841E+00
  8    8    4      O    8   --   1.13670538E+02  9.41674626E+00 -8.77698911E-02  7.45798458E+00
  9    9    3      O    8   --   1.09543187E+02  9.49025161E+00  1.10733699E+00  7.47601841E+00
  10   10   4      O    8   --   1.13670538E+02  9.41674626E+00 -8.77699002E-02  7.45798458E+00
  11   11   3      O    8   --   1.09543187E+02  9.49025161E+00  1.10733699E+00  7.47601841E+00
  12   12   3      O    8   --   1.09543187E+02  9.49025161E+00  1.10733699E+00  7.47601841E+00
  13   13   2      O    8   --   9.85448699E+01  9.32518854E+00 -8.46953745E+00  7.37430876E+00
  14   14   4      O    8   --   1.13670538E+02  9.41674626E+00 -8.77698989E-02  7.45798458E+00
  15   15   2      O    8   --   9.85448699E+01  9.32518854E+00 -8.46953745E+00  7.37430876E+00
  16   16   4      O    8   --   1.13670538E+02  9.41674626E+00 -8.77698953E-02  7.45798458E+00
  17   17   5      Cu   29  --   1.30192526E+02  7.04231362E+01 -1.56428052E+00  1.04533962E+01
  18   18   6      Cu   29  --   1.20584878E+02  7.04437424E+01  1.71306048E+01  1.04741517E+01
  19   19   7      Cu   29  --   1.43137510E+02  3.01637366E+01 -2.14088053E+00  1.04484422E+01
  20   20   7      Cu   29  --   1.43137510E+02  3.01637366E+01 -2.14088054E+00  1.04484422E+01
  21   21   6      Cu   29  --   1.20584878E+02  7.04437425E+01  1.71306048E+01  1.04741517E+01
  22   22   5      Cu   29  --   1.30192526E+02  7.04231362E+01 -1.56428052E+00  1.04533962E+01
  23   23   7      Cu   29  --   1.43137510E+02  3.01637366E+01 -2.14088054E+00  1.04484422E+01
  24   24   7      Cu   29  --   1.43137510E+02  3.01637366E+01 -2.14088053E+00  1.04484422E+01
  25   25   8      Rb   37  --   1.79823115E+02  3.45448846E+01  1.76851118E+00  8.14808272E+00
  26   26   8      Rb   37  --   1.79823115E+02  3.45448846E+01  1.76851117E+00  8.14808272E+00
  27   27   8      Rb   37  --   1.79823115E+02  3.45448846E+01  1.76851117E+00  8.14808272E+00
  28   28   8      Rb   37  --   1.79823115E+02  3.45448846E+01  1.76851118E+00  8.14808272E+00
------------------------------------------------------------------------------------------------
  Sum                            3.12891177E+03  6.63980998E+02 -5.80990589E-10  2.07999994E+02
```

critic2 took 6.4 s, reading the grids included, with 16 threads (AMD EPYC).

The basins hold 208.000 of the cell's 208 valence electrons, and fill 463.66 of its 463.66 Å³. An atom's charge is the valence count that the calculation gives it, less the electrons N in its basin. Its radius is that of a sphere of the basin's volume.

| Site | Atoms | Fractional position | Valence | N | Charge (e) | Volume (Å³) | Radius (Å) |
| --- | --- | --- | --- | --- | --- | --- | --- |
| Rb | 4 | 0.728 0.568 0.635 | 9 | 8.148 | +0.852 | 26.65 | 1.85 |
| Cu1 | 2 | 0.000 0.000 0.500 | 11 | 10.453 | +0.547 | 19.29 | 1.66 |
| Cu2 | 2 | 0.500 0.000 0.500 | 11 | 10.474 | +0.526 | 17.87 | 1.62 |
| Cu3 | 4 | 0.701 0.081 0.695 | 11 | 10.448 | +0.552 | 21.21 | 1.72 |
| B | 4 | 0.259 0.209 0.080 | 3 | 0.631 | +2.369 | 1.80 | 0.75 |
| O1 | 4 | 0.605 0.212 0.524 | 6 | 7.374 | -1.374 | 14.60 | 1.52 |
| O2 | 4 | 0.422 0.301 0.121 | 6 | 7.476 | -1.476 | 16.23 | 1.57 |
| O3 | 4 | 0.771 0.962 0.870 | 6 | 7.458 | -1.458 | 16.84 | 1.59 |

For an error bar the charges were found again in r²SCAN with lighter settings: 500 eV, a 2×2×2 mesh, a grid of 80×96×120 points and no rVV10.

```
* Integrated atomic properties
# Integrable properties 1 to 4
# Id   cp   ncp   Name  Z   mult     Volume            Pop             Lap          electrons
  1    1    1      B    5   --   1.22381979E+01  2.63597986E+00  1.63411562E-01  6.41480768E-01
  2    2    1      B    5   --   1.22381979E+01  2.63597986E+00  1.63411562E-01  6.41480768E-01
  3    3    1      B    5   --   1.22381979E+01  2.63597986E+00  1.63411562E-01  6.41480768E-01
  4    4    1      B    5   --   1.22381979E+01  2.63597986E+00  1.63411562E-01  6.41480768E-01
  5    5    2      O    8   --   9.78850728E+01  9.32790996E+00  2.47955200E+01  7.36691802E+00
  6    6    2      O    8   --   9.78850728E+01  9.32790996E+00  2.47955200E+01  7.36691802E+00
  7    7    3      O    8   --   1.09341564E+02  9.45762621E+00 -1.54417426E+00  7.47085143E+00
  8    8    4      O    8   --   1.13661393E+02  9.38178705E+00 -1.29493909E+00  7.45340627E+00
  9    9    3      O    8   --   1.09341564E+02  9.45762621E+00 -1.54417426E+00  7.47085143E+00
  10   10   4      O    8   --   1.13661393E+02  9.38178705E+00 -1.29493909E+00  7.45340627E+00
  11   11   3      O    8   --   1.09341564E+02  9.45762621E+00 -1.54417426E+00  7.47085143E+00
  12   12   3      O    8   --   1.09341564E+02  9.45762621E+00 -1.54417426E+00  7.47085143E+00
  13   13   2      O    8   --   9.78850728E+01  9.32790996E+00  2.47955200E+01  7.36691802E+00
  14   14   4      O    8   --   1.13661393E+02  9.38178705E+00 -1.29493909E+00  7.45340627E+00
  15   15   2      O    8   --   9.78850728E+01  9.32790996E+00  2.47955200E+01  7.36691802E+00
  16   16   4      O    8   --   1.13661393E+02  9.38178705E+00 -1.29493909E+00  7.45340627E+00
  17   17   5      Cu   29  --   1.31271207E+02  1.00401025E+02 -7.68370995E+00  1.04598408E+01
  18   18   6      Cu   29  --   1.21142664E+02  1.00416634E+02 -4.57101610E+01  1.04775098E+01
  19   19   7      Cu   29  --   1.42721930E+02  2.77258163E+01  3.78757947E-01  1.04512419E+01
  20   20   7      Cu   29  --   1.42721930E+02  2.77258163E+01  3.78757929E-01  1.04512419E+01
  21   21   6      Cu   29  --   1.21142664E+02  1.00416634E+02 -4.57101610E+01  1.04775098E+01
  22   22   5      Cu   29  --   1.31271207E+02  1.00401025E+02 -7.68370994E+00  1.04598408E+01
  23   23   7      Cu   29  --   1.42721930E+02  2.77258163E+01  3.78757945E-01  1.04512419E+01
  24   24   7      Cu   29  --   1.42721930E+02  2.77258163E+01  3.78757931E-01  1.04512419E+01
  25   25   8      Rb   37  --   1.80172848E+02  3.45914460E+01  4.19835935E+00  8.14742775E+00
  26   26   8      Rb   37  --   1.80172848E+02  3.45914460E+01  4.19835935E+00  8.14742775E+00
  27   27   8      Rb   37  --   1.80172848E+02  3.45914460E+01  4.19835935E+00  8.14742775E+00
  28   28   8      Rb   37  --   1.80172848E+02  3.45914460E+01  4.19835935E+00  8.14742775E+00
------------------------------------------------------------------------------------------------
  Sum                            3.12891177E+03  7.74117578E+02  5.50723911E-11  2.08000006E+02
```

critic2 took 1.9 s, reading the grids included, with 16 threads (Intel(R) Xeon(R) Processor).

Then they were found with those settings in the hybrid HSE06.

```
       N       E                     dE             d eps       ncg     rms          rms(c)
DAV:   1    -0.198593708578E+03   -0.19859E+03   -0.35952E+00  3375   0.169E+01    0.114E+01
DAV:   2    -0.198602710852E+03   -0.90023E-02   -0.13676E+00  2235   0.119E+01    0.902E+00
DAV:   3    -0.198595986107E+03    0.67247E-02   -0.19022E-01  3630   0.302E+00    0.690E+00
DAV:   4    -0.198591564666E+03    0.44214E-02   -0.17764E-02  2535   0.938E-01    0.494E+00
DAV:   5    -0.198586216680E+03    0.53480E-02   -0.82151E-03  2385   0.847E-01    0.348E+00
DAV:   6    -0.198584068681E+03    0.21480E-02   -0.32863E-03  2340   0.359E-01    0.240E+00
DAV:   7    -0.198582901872E+03    0.11668E-02   -0.72653E-04  1395   0.160E-01    0.177E+00
DAV:   8    -0.198582292886E+03    0.60899E-03   -0.62204E-04  1470   0.111E-01    0.128E+00
DAV:   9    -0.198581995548E+03    0.29734E-03   -0.32269E-04  1320   0.119E-01    0.933E-01
DAV:  10    -0.198581854034E+03    0.14151E-03   -0.28693E-04  1290   0.993E-02    0.674E-01
DAV:  11    -0.198581796663E+03    0.57371E-04   -0.21823E-04  1230   0.917E-02    0.486E-01
DAV:  12    -0.198581779817E+03    0.16846E-04   -0.17911E-04  1230   0.775E-02    0.345E-01
DAV:  13    -0.198581781906E+03   -0.20887E-05   -0.13749E-04  1200   0.713E-02    0.243E-01
DAV:  14    -0.198581791602E+03   -0.96962E-05   -0.11111E-04  1140   0.590E-02
   1 F= -.19858179E+03 E0= -.19858179E+03  d E =-.220882E-17
```

```
* Integrated atomic properties
# Integrable properties 1 to 4
# Id   cp   ncp   Name  Z   mult     Volume            Pop             Lap          electrons
  1    1    1      B    5   --   1.24366091E+01  2.64974290E+00  1.29962799E-01  6.55227278E-01
  2    2    1      B    5   --   1.24366915E+01  2.64974549E+00  1.29978863E-01  6.55229018E-01
  3    3    1      B    5   --   1.24366801E+01  2.64974469E+00  1.29963084E-01  6.55227908E-01
  4    4    1      B    5   --   1.24366505E+01  2.64974369E+00  1.29953298E-01  6.55227730E-01
  5    5    2      O    8   --   9.88288571E+01  9.33276816E+00  2.54152399E+01  7.37146212E+00
  6    6    2      O    8   --   9.88289125E+01  9.33276743E+00  2.54153380E+01  7.37146192E+00
  7    7    3      O    8   --   1.10255112E+02  9.46329091E+00 -2.20220904E+00  7.47568018E+00
  8    8    4      O    8   --   1.14323327E+02  9.38792535E+00 -8.76209285E-01  7.45879193E+00
  9    9    3      O    8   --   1.10254967E+02  9.46328956E+00 -2.20222147E+00  7.47567665E+00
  10   10   4      O    8   --   1.14323289E+02  9.38792556E+00 -8.76728270E-01  7.45879169E+00
  11   11   3      O    8   --   1.10255059E+02  9.46329011E+00 -2.20223225E+00  7.47567967E+00
  12   12   3      O    8   --   1.10255023E+02  9.46329127E+00 -2.20227258E+00  7.47567894E+00
  13   13   2      O    8   --   9.88288770E+01  9.33276855E+00  2.54153189E+01  7.37146260E+00
  14   14   4      O    8   --   1.14323402E+02  9.38792742E+00 -8.76250089E-01  7.45879257E+00
  15   15   2      O    8   --   9.88289221E+01  9.33276777E+00  2.54152258E+01  7.37146189E+00
  16   16   4      O    8   --   1.14323352E+02  9.38792602E+00 -8.76158041E-01  7.45879208E+00
  17   17   5      Cu   29  --   1.29607419E+02  1.00391231E+02 -7.13236673E+00  1.04529356E+01
  18   18   6      Cu   29  --   1.19104774E+02  1.00398032E+02 -4.73645765E+01  1.04607667E+01
  19   19   7      Cu   29  --   1.40480573E+02  2.77141478E+01 -7.28668881E-01  1.04402704E+01
  20   20   7      Cu   29  --   1.40480821E+02  2.77141510E+01 -7.28266688E-01  1.04402710E+01
  21   21   6      Cu   29  --   1.19104590E+02  1.00398031E+02 -4.73649803E+01  1.04607652E+01
  22   22   5      Cu   29  --   1.29607435E+02  1.00391230E+02 -7.13221980E+00  1.04529346E+01
  23   23   7      Cu   29  --   1.40480749E+02  2.77141493E+01 -7.28390360E-01  1.04402699E+01
  24   24   7      Cu   29  --   1.40480641E+02  2.77141462E+01 -7.28678945E-01  1.04402698E+01
  25   25   8      Rb   37  --   1.81547280E+02  3.45852668E+01  5.51022118E+00  8.14171878E+00
  26   26   8      Rb   37  --   1.81547249E+02  3.45852115E+01  5.51042102E+00  8.14172007E+00
  27   27   8      Rb   37  --   1.81547258E+02  3.45852505E+01  5.51044500E+00  8.14172002E+00
  28   28   8      Rb   37  --   1.81547248E+02  3.45852443E+01  5.51036138E+00  8.14171932E+00
------------------------------------------------------------------------------------------------
  Sum                            3.12891177E+03  7.74111005E+02 -1.99293027E-10  2.08000006E+02
```

The error bar is the root of the sum of the squares of the two changes in each element's mean. It covers the settings and the choice between these two functionals, and not the choice of how to divide space.

| Element | First run (e) | Lighter settings (e) | HSE06 (e) | ± |
| --- | --- | --- | --- | --- |
| Rb | +0.852 | +0.853 | +0.858 | 0.006 |
| Cu | +0.544 | +0.540 | +0.551 | 0.012 |
| B | +2.369 | +2.359 | +2.345 | 0.017 |
| O | -1.436 | -1.430 | -1.435 | 0.008 |

Hirshfeld's rule divides space otherwise. It shares the density at each point among the atoms in proportion to their free, neutral densities, and usually gives smaller charges. Here it was applied to the smooth valence density of the first run.

```
* Integrated atomic properties
# Integrable properties 1 to 4
# Id   cp   ncp   Name  Z   mult     Volume            Pop             Lap          electrons
  1    1    1      B    5   --   7.95673346E+01  4.79962281E+00  4.12030230E+00  2.82963250E+00
  2    2    1      B    5   --   7.95673346E+01  4.79962281E+00  4.12030230E+00  2.82963250E+00
  3    3    1      B    5   --   7.95673346E+01  4.79962281E+00  4.12030230E+00  2.82963250E+00
  4    4    1      B    5   --   7.95673346E+01  4.79962281E+00  4.12030230E+00  2.82963250E+00
  5    5    2      O    8   --   5.79599242E+01  8.23489398E+00 -2.10065503E+00  6.27429848E+00
  6    6    2      O    8   --   5.79599242E+01  8.23489398E+00 -2.10065503E+00  6.27429848E+00
  7    7    3      O    8   --   6.30587958E+01  8.35898914E+00 -2.15934479E+00  6.33468709E+00
  8    8    4      O    8   --   6.42383688E+01  8.29770434E+00 -2.23810598E+00  6.32876630E+00
  9    9    3      O    8   --   6.30587958E+01  8.35898914E+00 -2.15934479E+00  6.33468709E+00
  10   10   4      O    8   --   6.42383688E+01  8.29770434E+00 -2.23810598E+00  6.32876630E+00
  11   11   3      O    8   --   6.30587958E+01  8.35898914E+00 -2.15934479E+00  6.33468709E+00
  12   12   3      O    8   --   6.30587958E+01  8.35898914E+00 -2.15934479E+00  6.33468709E+00
  13   13   2      O    8   --   5.79599242E+01  8.23489398E+00 -2.10065503E+00  6.27429848E+00
  14   14   4      O    8   --   6.42383688E+01  8.29770434E+00 -2.23810598E+00  6.32876630E+00
  15   15   2      O    8   --   5.79599242E+01  8.23489398E+00 -2.10065503E+00  6.27429848E+00
  16   16   4      O    8   --   6.42383688E+01  8.29770434E+00 -2.23810598E+00  6.32876630E+00
  17   17   5      Cu   29  --   1.32394068E+02  7.07371414E+01 -2.72215432E-02  1.07763666E+01
  18   18   6      Cu   29  --   1.26309978E+02  7.07256483E+01 -1.01901163E-01  1.07641099E+01
  19   19   7      Cu   29  --   1.43849377E+02  3.04567241E+01  4.44386596E-01  1.07503713E+01
  20   20   7      Cu   29  --   1.43849377E+02  3.04567241E+01  4.44386596E-01  1.07503713E+01
  21   21   6      Cu   29  --   1.26309978E+02  7.07256483E+01 -1.01901163E-01  1.07641099E+01
  22   22   5      Cu   29  --   1.32394068E+02  7.07371414E+01 -2.72215426E-02  1.07763666E+01
  23   23   7      Cu   29  --   1.43849377E+02  3.04567241E+01  4.44386596E-01  1.07503713E+01
  24   24   7      Cu   29  --   1.43849377E+02  3.04567241E+01  4.44386596E-01  1.07503713E+01
  25   25   8      Rb   37  --   2.44202119E+02  3.51159203E+01  1.99797826E+00  8.71200455E+00
  26   26   8      Rb   37  --   2.44202119E+02  3.51159203E+01  1.99797826E+00  8.71200455E+00
  27   27   8      Rb   37  --   2.44202119E+02  3.51159203E+01  1.99797826E+00  8.71200455E+00
  28   28   8      Rb   37  --   2.44202119E+02  3.51159203E+01  1.99797826E+00  8.71200455E+00
------------------------------------------------------------------------------------------------
  Sum                            3.12891177E+03  6.63980998E+02 -1.04855435E-09  2.07999994E+02
```

critic2 took 20.4 s, reading the grids included, with 16 threads (AMD EPYC).

| Element | Valence | Mean N | Hirshfeld charge (e) | Bader charge (e) |
| --- | --- | --- | --- | --- |
| Rb | 9 | 8.712 | +0.288 | +0.852 |
| Cu | 11 | 10.760 | +0.240 | +0.544 |
| B | 3 | 2.830 | +0.170 | +2.369 |
| O | 6 | 6.313 | -0.313 | -1.436 |

The nominal charges are oxidation states that were assumed with the composition, and not calculated, so they need not be this structure's. Against them the mean Bader charges are Rb +0.85 for +1 (85%), Cu +0.54 for +1 (54%), B +2.37 for +3 (79%) and O -1.44 for -2 (72%).

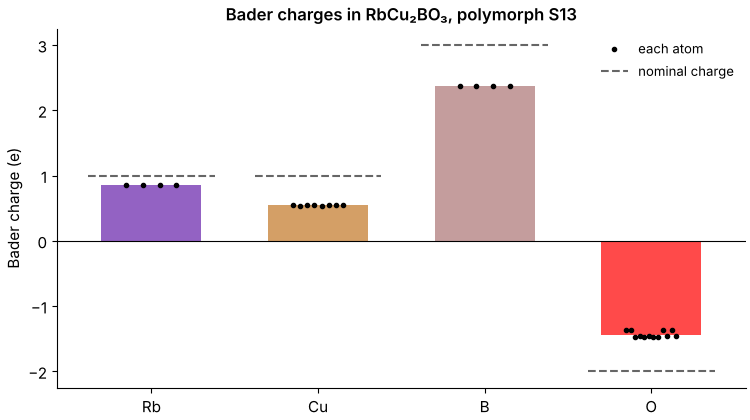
The Bader charge of each atom (dots) and each element's mean (bars), with the assumed nominal charges (dashed).

Neighbours are pairs with no third atom in the sphere that they span, and within 1.2 times either atom's nearest distance, with each distance scaled by the two covalent radii. A contact with under a fifth of the density of the densest one between the same elements is left out, as is one whose line dips twice. Along each pair's straight line the density of all electrons was interpolated, and its least value found. That lies close to the bond critical point of an unbent bond. It is low where closed shells touch, and higher where electrons are shared. Its place divides the distance into two radii.

| Pair | Distance (Å) | In the cell | Least density (e/Å³) | First radius (Å) | Second radius (Å) |
| --- | --- | --- | --- | --- | --- |
| B–O2 | 1.356 | 4 | 1.492 | 0.45 | 0.91 |
| B–O3 | 1.357 | 4 | 1.472 | 0.45 | 0.91 |
| B–O1 | 1.430 | 4 | 1.217 | 0.47 | 0.96 |
| Cu3–O3 | 1.795 | 4 | 0.896 | 0.88 | 0.92 |
| Cu1–O2 | 1.821 | 4 | 0.846 | 0.89 | 0.93 |
| Cu3–O1 | 1.845 | 4 | 0.791 | 0.90 | 0.94 |
| Cu2–O1 | 1.870 | 4 | 0.754 | 0.92 | 0.95 |
| Cu2–Cu3 | 2.447 | 4 | 0.298 | 1.22 | 1.22 |
| Cu1–Cu3 | 2.805 | 4 | 0.158 | 1.40 | 1.40 |
| Rb–O3 | 2.842 | 4 | 0.117 | 1.51 | 1.34 |
| Rb–O2 | 2.842 | 4 | 0.119 | 1.51 | 1.34 |
| Rb–O3 | 2.852 | 4 | 0.117 | 1.51 | 1.34 |
| Rb–O2 | 2.905 | 4 | 0.102 | 1.54 | 1.37 |
| Rb–O1 | 2.922 | 4 | 0.096 | 1.55 | 1.37 |
| Rb–O1 | 3.325 | 4 | 0.045 | 1.73 | 1.60 |
| Rb–Cu3 | 3.451 | 4 | 0.052 | 1.73 | 1.73 |
| Rb–Cu2 | 3.817 | 4 | 0.031 | 1.87 | 1.95 |

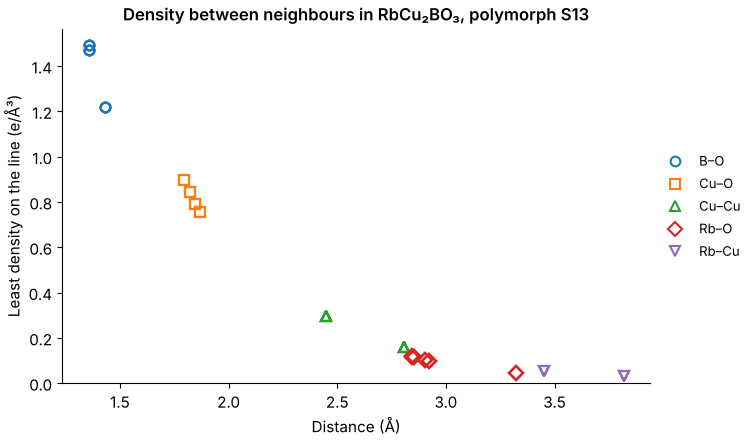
The least electron density on the straight line between each pair of neighbours, against their distance.

This is the density in e/Å³ along the densest contact of each pair of elements, against the share of the way from the first atom to the second.

| Share | B–O, 1.36 Å | Cu–O, 1.79 Å | Cu–Cu, 2.45 Å | Rb–O, 2.84 Å | Rb–Cu, 3.45 Å |
| --- | --- | --- | --- | --- | --- |
| 0.15 | 12.4 | 42.4 | 24.3 | 9.67 | 4.31 |
| 0.20 | 4.42 | 24.2 | 8.92 | 3.28 | 2.1 |
| 0.25 | 2.13 | 11.5 | 3.24 | 1.94 | 1.11 |
| 0.30 | 1.55 | 5.24 | 1.33 | 1.14 | 0.537 |
| 0.35 | 1.51 | 2.5 | 0.67 | 0.623 | 0.248 |
| 0.40 | 1.65 | 1.38 | 0.418 | 0.332 | 0.118 |
| 0.45 | 1.89 | 0.973 | 0.32 | 0.186 | 0.0659 |
| 0.50 | 2.21 | 0.899 | 0.298 | 0.126 | 0.0521 |
| 0.55 | 2.62 | 1.04 | 0.325 | 0.125 | 0.0596 |
| 0.60 | 3.17 | 1.35 | 0.428 | 0.179 | 0.0881 |
| 0.65 | 3.88 | 1.87 | 0.685 | 0.308 | 0.148 |
| 0.70 | 4.76 | 2.66 | 1.36 | 0.574 | 0.278 |
| 0.75 | 5.78 | 3.79 | 3.27 | 1.13 | 0.633 |
| 0.80 | 7.15 | 5.25 | 8.96 | 2.24 | 1.83 |
| 0.85 | 11.8 | 7.18 | 24.3 | 4.26 | 6.98 |

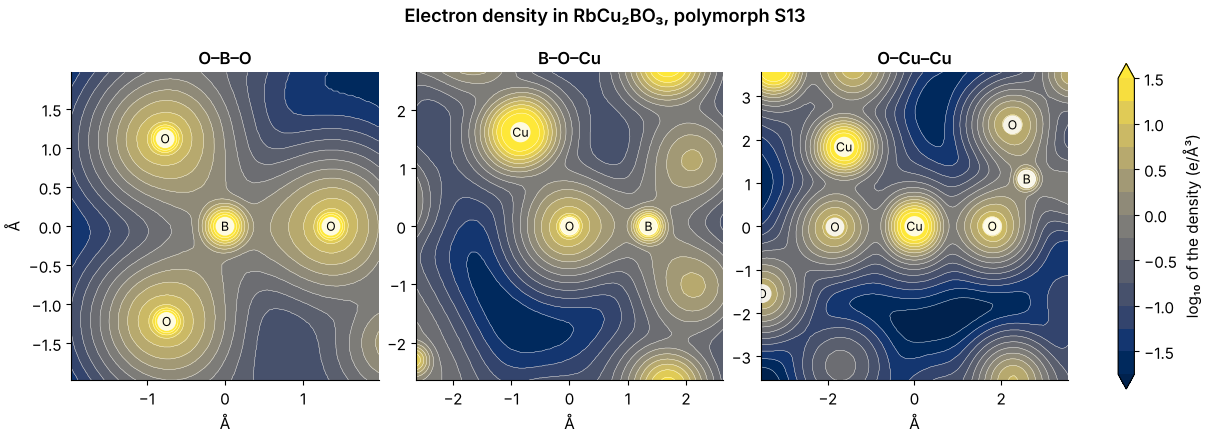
The density of all electrons in planes through O–B–O, B–O–Cu and O–Cu–Cu, with contours a quarter of a decade apart. Atoms within 0.35 Å of a plane are labelled.

The electron localisation function, ELF, is near 1 where electrons pair, 0.5 in a uniform gas, and near 0 between closed shells. It was found from the smooth valence orbitals on a grid of 40×48×60 points, so it is only qualitative near a nucleus, and means nothing inside the cores. These are its values along the same lines.

| Share | B–O | Cu–O | Cu–Cu | Rb–O | Rb–Cu |
| --- | --- | --- | --- | --- | --- |
| 0.25 | 0.48 | 0.02 | 0.17 | 0.89 | 0.89 |
| 0.30 | 0.68 | 0.05 | 0.21 | 0.88 | 0.82 |
| 0.35 | 0.80 | 0.09 | 0.17 | 0.81 | 0.63 |
| 0.40 | 0.85 | 0.13 | 0.14 | 0.56 | 0.25 |
| 0.45 | 0.88 | 0.17 | 0.15 | 0.20 | 0.05 |
| 0.50 | 0.88 | 0.29 | 0.16 | 0.05 | 0.03 |
| 0.55 | 0.88 | 0.53 | 0.15 | 0.05 | 0.07 |
| 0.60 | 0.86 | 0.76 | 0.15 | 0.24 | 0.15 |
| 0.65 | 0.82 | 0.84 | 0.19 | 0.60 | 0.21 |
| 0.70 | 0.75 | 0.84 | 0.22 | 0.79 | 0.21 |
| 0.75 | 0.65 | 0.80 | 0.18 | 0.86 | 0.23 |

| Pair | Mean ELF where the density is least |
| --- | --- |
| B–O | 0.75 |
| Cu–O | 0.24 |
| Cu–Cu | 0.16 |
| Rb–O | 0.03 |
| Rb–Cu | 0.03 |

Only the outer shell of B counts in this ELF, which raises it beside that element even where a bond is ionic. A high value there doesn't show covalent bonding.

Its maxima above 0.6 that lie over 0.45 Å from every nucleus mark bonding pairs, lone pairs, or the closed outer shell of an anion or a cation. One this close to a heavy atom can lie inside its core. In a void with almost no density the function is unreliable. Those over 0.5 Å beyond the nearest atom's covalent radius aren't listed. This is the highest beside each site.

| Nearest site | ELF | Fractional position | Distance (Å) | Next nearest | Its distance (Å) |
| --- | --- | --- | --- | --- | --- |
| O1 | 0.90 | 0.025 0.250 0.967 | 0.60 | B | 1.81 |
| Rb | 0.90 | 0.350 0.500 0.383 | 0.78 | O3 | 2.38 |
| O2 | 0.89 | 0.500 0.271 0.167 | 0.66 | B | 1.83 |
| O3 | 0.89 | 0.850 0.000 0.883 | 0.60 | B | 1.76 |

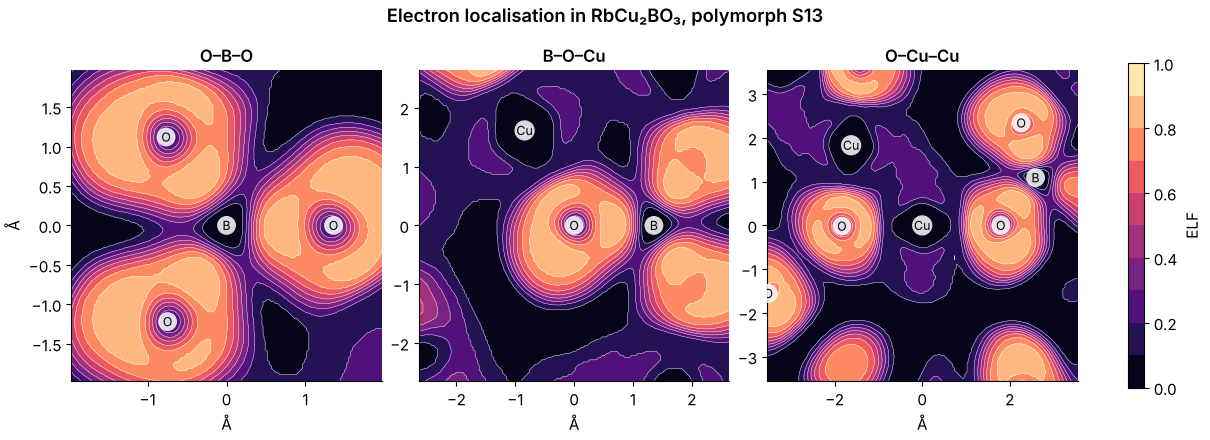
The electron localisation function of the valence electrons in planes through O–B–O, B–O–Cu and O–Cu–Cu. Atoms within 0.35 Å of a plane are labelled, and values inside their cores mean nothing. Any specks or ragged edges where the density is low are numerical noise.

VASP averages an electron's electrostatic energy in the smooth density over a small sphere round each nucleus. Between atoms of one element, a lower energy tends to bind the core electrons more tightly. It isn't a core level, which also feels exchange and correlation, and the true shape of the atom's own shells inside its sphere. So calculated core levels can split by more or less. These are VASP's values in eV, with the atoms in order of atomic number.

```
 average (electrostatic) potential at core
       1 -32.2006       2 -32.2006       3 -32.2006       4 -32.2006       5-123.1426
       6-123.1426       7-122.1641       8-122.2677       9-122.1641      10-122.2677
      11-122.1641      12-122.1641      13-123.1426      14-122.2677      15-123.1426
      16-122.2677      17 -62.1251      18 -62.4736      19 -62.3574      20 -62.3574
      21 -62.4736      22 -62.1251      23 -62.3574      24 -62.3574      25 -58.6100
      26 -58.6100      27 -58.6100      28 -58.6100
```

| Site | Energy at the core (eV) | Below the element's mean (eV) | Madelung potential of the Bader charges (V) | Of the nominal charges (V) |
| --- | --- | --- | --- | --- |
| Rb | -58.610 | 0.00 | -7.29 | -9.23 |
| Cu1 | -62.125 | -0.20 | -7.86 | -11.91 |
| Cu2 | -62.474 | +0.15 | -6.65 | -10.77 |
| Cu3 | -62.357 | +0.03 | -8.03 | -12.63 |
| B | -32.201 | 0.00 | -33.28 | -44.06 |
| O1 | -123.143 | +0.62 | +18.51 | +26.34 |
| O2 | -122.164 | -0.36 | +20.35 | +27.23 |
| O3 | -122.268 | -0.26 | +19.47 | +25.65 |

The Madelung potentials are Ewald sums over point charges at the other nuclei. A higher one binds electrons more tightly, but it leaves out the atom's own charge and the shapes of its neighbours, so it need not follow small shifts. Their energy, E = ½ Σ qV, is -12.66 eV per atom with the Bader charges and -23.13 with the nominal ones.

## Elastic constants of RbCu2BO3, polymorph S13

The elastic tensor says how hard the crystal is to deform in each way, and so whether it is mechanically stable, how stiff a polycrystal or a film of it would be, and how fast sound travels in it. It is found here by straining the cell a little, relaxing the atoms and reading the stress.

### The set-up

The calculations are in VASP, with the projector augmented-wave method, plane waves up to 600 eV and r²SCAN+rVV10. The cell has 28 atoms, and its k-mesh is 3×3×2, centred on Γ. There is no spin polarisation or spin–orbit coupling. Every distorted cell keeps that mesh and the same Fourier grids, of which the finer is 90×120×144, so that the errors of the grids cancel between cells. VASP calculates one fixed geometry at a time, which is called a point, and a quasi-Newton optimiser outside it moves the atoms between points, with a first guess at the curvatures that it corrects as it goes. The first point of a run starts from rough orbitals in PBE.

These settings move the minimum a little, so the cell was relaxed again, from where an earlier relaxation had ended, and then the atoms alone. The points' volumes were 463.66, 454.42, 462.99, 462.99, 462.99 and 462.99 Å³. The second is a deliberate change, which tests the stress against the energy. A soft crystal's stress depends strongly on where its atoms sit, so the limit on forces is 3 meV/Å, or 6 after eight points. VASP's input for the last of these points was:

```
ENCUT = 600
PREC = Normal
LASPH = True
GGA_COMPAT = False
LMAXMIX = 6
LREAL = False
ISIF = 2
ALGO = Normal
EDIFF = 1.4e-06
NELM = 100
NELMIN = 5
NBANDS = 130
ISMEAR = 0
SIGMA = 0.03
NGXF = 90
NGYF = 120
NGZF = 144
NGX = 40
NGY = 50
NGZ = 60
AMIX = 0.4
AMIX_MAG = 0.6
BMIX_MAG = 0.3
AMIN = 0.1
METAGGA = R2SCAN
LUSE_VDW = True
IVDW_NL = 2
BPARAM = 11.95
CPARAM = 0.0093
```

At the first point the electrons settled in these cycles, whose columns are the step, the energy in eV, its change, the change of the band energy, the number of evaluations, and the residuals of the orbitals and of the density:

```
DAV:   1    -0.288995576946E+03   -0.28900E+03   -0.52746E+00  2806   0.237E+01    0.982E+00
DAV:   2    -0.288945025399E+03    0.50552E-01   -0.31634E+00  2568   0.264E+01    0.671E+00
DAV:   3    -0.288760483238E+03    0.18454E+00   -0.77482E-01  2742   0.159E+01    0.166E+00
DAV:   4    -0.288792114063E+03   -0.31631E-01   -0.35780E-01  3424   0.353E+00    0.853E+00
DAV:   5    -0.288800048060E+03   -0.79340E-02   -0.70042E-02  3940   0.130E+00    0.108E+01
DAV:   6    -0.288801559498E+03   -0.15114E-02   -0.11083E-02  3560   0.115E+00    0.123E+01
DAV:   7    -0.288807076570E+03   -0.55171E-02   -0.17863E-02  3296   0.233E+00    0.145E+01
DAV:   8    -0.288825442774E+03   -0.18366E-01   -0.38299E-02  2920   0.270E+00    0.185E+01
DAV:   9    -0.288826340564E+03   -0.89779E-03   -0.20461E-02  3536   0.897E-01    0.198E+01
DAV:  10    -0.288826992227E+03   -0.65166E-03   -0.16288E-03  3056   0.260E-01    0.195E+01
DAV:  11    -0.288828651837E+03   -0.16596E-02   -0.52129E-04  3960   0.135E-01    0.208E+01
DAV:  12    -0.288827555094E+03    0.10967E-02   -0.10940E-04  3216   0.103E-01    0.204E+01
DAV:  13    -0.288822891144E+03    0.46639E-02   -0.73978E-04  2904   0.371E-01    0.187E+01
DAV:  14    -0.288809447767E+03    0.13443E-01   -0.12205E-02  3288   0.129E+00    0.106E+01
DAV:  15    -0.288802470131E+03    0.69776E-02   -0.18527E-02  3504   0.125E+00    0.346E+00
DAV:  16    -0.288802180830E+03    0.28930E-03   -0.79878E-03  3392   0.410E-01    0.232E+00
DAV:  17    -0.288801308960E+03    0.87187E-03   -0.20072E-03  3352   0.490E-01    0.377E-01
DAV:  18    -0.288801265754E+03    0.43206E-04   -0.10196E-03  3200   0.212E-01    0.155E-01
DAV:  19    -0.288801274259E+03   -0.85050E-05   -0.16508E-04  2976   0.741E-02    0.368E-01
DAV:  20    -0.288801270909E+03    0.33497E-05   -0.18218E-05  2536   0.664E-02    0.253E-01
DAV:  21    -0.288801275649E+03   -0.47403E-05   -0.35949E-05  3528   0.369E-02    0.986E-02
DAV:  22    -0.288801273571E+03    0.20784E-05   -0.55690E-06  1824   0.381E-02    0.684E-02
DAV:  23    -0.288801273196E+03    0.37492E-06   -0.36037E-06  1560   0.123E-02
```

For each point the next listing has VASP's last cycle, its energy in eV and its stress, and then the largest force. The stress is in kbar, in the order xx, yy, zz, xy, yz, zx, and is positive in compression. Below, stresses are multiplied by −0.1, to be in GPa and positive in tension, and are put in the order xx, yy, zz, yz, xz, xy.

```
point 1
DAV:  23    -0.288801273196E+03    0.37492E-06   -0.36037E-06  1560   0.123E-02
   1 F= -.28880127E+03 E0= -.28880127E+03  d E =-.469958E-18
  in kB      -4.55661    -4.84397    -4.62337     0.00000     0.00000     0.03161
  largest force 25.0 meV/Å
point 2
DAV:  26    -0.288791316286E+03    0.10425E-05   -0.89527E-06  2368   0.303E-02
   1 F= -.28879132E+03 E0= -.28879132E+03  d E =-.143472E-25
  in kB      -0.85135    -1.33502    -0.26823     0.00000     0.00000    -0.22745
  largest force 31.8 meV/Å
point 3
DAV:  17    -0.288801773115E+03   -0.12071E-05   -0.62534E-06  2104   0.157E-02
   1 F= -.28880177E+03 E0= -.28880177E+03  d E =-.180643E-14
  in kB      -4.47726    -4.50685    -4.34362     0.00000     0.00000     0.00623
  largest force 2.1 meV/Å
point 4
DAV:   5    -0.288801773322E+03    0.22519E-07   -0.39264E-07  1244   0.528E-03
   1 F= -.28880177E+03 E0= -.28880177E+03  d E =-.276438E-14
  in kB      -4.65757    -4.68617    -4.54371     0.00000     0.00000     0.00850
  largest force 2.7 meV/Å
point 5
DAV:   7    -0.288801776556E+03   -0.20129E-06   -0.33760E-06  1536   0.138E-02
   1 F= -.28880178E+03 E0= -.28880178E+03  d E =-.294709E-14
  in kB      -4.79859    -4.85548    -4.68779     0.00000     0.00000     0.02921
  largest force 2.7 meV/Å
point 6
DAV:   5    -0.288801776694E+03    0.11212E-07   -0.18315E-07  1088   0.280E-03
   1 F= -.28880178E+03 E0= -.28880178E+03  d E =-.341359E-14
  in kB      -4.74111    -4.79168    -4.62753     0.00000     0.00000     0.02545
  largest force 2.0 meV/Å
```

The last point's cell, and its atoms' positions in Å and forces in eV/Å, follow. The atoms are in the order 4 B, 12 O, 8 Cu and 4 Rb.

```
  volume of cell :      462.99
      direct lattice vectors                 reciprocal lattice vectors
     0.000000000 -6.215301616  0.000000000     0.000000000 -0.160893238 -0.000000000
    -7.954772672  0.000000000 -0.001241215    -0.125714967  0.000000000  0.027380817
    -2.039643918  0.000000000 -9.364722913     0.000016662 -0.000000000 -0.106787354

 POSITION                                       TOTAL-FORCE (eV/Angst)
 -----------------------------------------------------------------------------------
     -1.82605     -1.61313     -0.75583        -0.000015      0.000179     -0.000052
     -3.17116     -4.72078     -3.92715         0.000015      0.000179      0.000052
     -6.82325     -1.49452     -5.43881        -0.000015     -0.000179     -0.000052
     -8.16837     -4.60218     -8.61013         0.000015     -0.000179      0.000052
     -2.75889     -3.75926     -4.90241         0.000148     -0.000341      0.000390
     -4.27797     -0.65160     -9.14530        -0.000148     -0.000341     -0.000390
     -2.63929     -2.62911     -1.13648         0.000560     -0.000488      0.001225
     -9.43059     -4.78925     -8.14529         0.000557     -0.001056      0.000216
     -2.35792     -5.73676     -3.54650        -0.000560     -0.000488     -0.001225
     -5.56103     -1.68160     -5.90366        -0.000557     -0.001056     -0.000216
     -7.35512     -3.58619     -8.22948        -0.000560      0.000488     -0.001225
     -7.63650     -0.47854     -5.81947         0.000560      0.000488      0.001225
     -7.23553     -2.45605     -4.46356        -0.000148      0.000341     -0.000390
     -4.43339     -4.53370     -3.46231         0.000557      0.001056      0.000216
     -5.71645     -5.56370     -0.22066         0.000148      0.000341      0.000390
     -0.56382     -1.42605     -1.22068        -0.000557      0.001056     -0.000216
     -1.01982      0.00000     -4.68236        -0.000000     -0.000000      0.000000
     -1.01982     -3.10765     -4.68236        -0.000000     -0.000000      0.000000
     -2.06774     -4.35691     -6.50625         0.000725     -0.000556      0.001760
     -4.96912     -1.24926     -7.54146        -0.000725     -0.000556     -0.001760
     -3.97739      0.00000     -0.00062        -0.000000      0.000000      0.000000
     -3.97739     -3.10765     -0.00062        -0.000000      0.000000      0.000000
     -5.02530     -4.96605     -1.82450         0.000725      0.000556      0.001760
     -7.92668     -1.85839     -2.85972        -0.000725      0.000556     -0.001760
     -5.80843     -4.52190     -5.95068         0.000753     -0.000346      0.000893
     -9.18319     -1.41425     -8.09826        -0.000753     -0.000346     -0.000893
     -0.81123     -4.80105     -1.26770         0.000753      0.000346      0.000893
     -4.18598     -1.69340     -3.41528        -0.000753      0.000346     -0.000893
 -----------------------------------------------------------------------------------
    total drift:                                0.000000     -0.000000      0.000000
```

This is the unstrained structure of polymorph S13. Reduced by its symmetry, with the conventional cell in Å and degrees and one atom of each site, it is:

```
P21/c; a 7.955, b 6.215, c 11.075, α 90.0, β 122.3, γ 90.0
Rb 4e 0.797 0.772 0.865
Cu 2d 0.500 0.500 0.000
Cu 2b 0.500 0.000 0.000
Cu 4e 0.223 0.799 0.805
B 4e 0.710 0.240 0.419
O 4e 0.264 0.895 0.977
O 4e 0.578 0.077 0.379
O 4e 0.168 0.729 0.630
Rb has 7 O at 2.84–3.38 Å; Cu has 2 O at 1.79–1.87 Å; B has 3 O at 1.36–1.43 Å; Cu–Cu contacts of 2.45 Å.
```

Tensors and directions refer to the frame that has x along a and y along b. In it the conventional cell's vectors, in Å, are:

```
a = 7.9548 0.0000 0.0012
b = 0.0000 6.2153 0.0000
c = -5.9151 0.0000 9.3635
```

### The strained cells

Hooke's law in Voigt's notation is σ = C ε, where the indices 1 to 6 stand for xx, yy, zz, yz, xz and xy, and a shear is the engineering strain, twice the tensor's entry. The symmetry of this cell leaves 13 independent constants. Each strain gives six stresses, and 4 strains fix them all. Each is taken with both signs, and half the difference of the two stresses is used, which cancels the stress at rest and the term of second order. In each run the first point has the atoms carried along by the strain, and the later ones relax them at a fixed cell. The last geometry is calculated again, from its own orbitals, since the stress settles later than the energy. The forces' change between such repeats is their noise, and can take them a little over the limit.

Strain 1 is ε₁ = 1%.

```
point 1
DAV:  22    -0.288773356234E+03    0.83902E-06   -0.16647E-06  1296   0.123E-02
   1 F= -.28877336E+03 E0= -.28877336E+03  d E =-.957917E-21
  in kB     -23.73060   -10.48422   -11.66490     0.00000     0.00000     4.99651
  largest force 439.1 meV/Å
point 2
DAV:  12    -0.288795679609E+03    0.46675E-06   -0.20141E-06  1296   0.150E-02
   1 F= -.28879568E+03 E0= -.28879568E+03  d E =-.212492E-12
  in kB      -7.70313    -5.50690    -8.39756     0.00000     0.00000     0.72461
  largest force 13.0 meV/Å
point 3
DAV:   8    -0.288795948372E+03   -0.17207E-06   -0.37173E-06  1744   0.231E-02
   1 F= -.28879595E+03 E0= -.28879595E+03  d E =-.100614E-28
  in kB      -8.30361    -5.74208    -8.57843     0.00000     0.00000     1.05104
  largest force 7.1 meV/Å
point 4
DAV:   5    -0.288795962048E+03    0.18285E-06   -0.49002E-06  1848   0.288E-02
   1 F= -.28879596E+03 E0= -.28879596E+03  d E =-.385034E-27
  in kB      -8.51465    -5.91223    -8.71619     0.00000     0.00000     1.06785
  largest force 1.6 meV/Å
point 5
DAV:  14    -0.288795962806E+03   -0.17026E-08   -0.27651E-08  1082   0.816E-04
   1 F= -.28879596E+03 E0= -.28879596E+03  d E =-.203784E-25
  in kB      -8.46139    -5.86353    -8.64281     0.00000     0.00000     1.07745
  largest force 1.0 meV/Å
```

The last point's cell, positions and forces are:

```
  volume of cell :      467.62
      direct lattice vectors                 reciprocal lattice vectors
     0.000000000 -6.215301600  0.000000000     0.000000000 -0.160893238  0.000000000
    -8.034320400  0.000000000 -0.001241200    -0.124470264  0.000000000  0.027380817
    -2.060040300  0.000000000 -9.364722900     0.000016497  0.000000000 -0.106787355

 POSITION                                       TOTAL-FORCE (eV/Angst)
 -----------------------------------------------------------------------------------
     -1.86080     -1.61307     -0.74828        -0.000179      0.000565      0.000770
     -3.18638     -4.72072     -3.93470         0.000179      0.000565     -0.000770
     -6.90798     -1.49458     -5.43127        -0.000179     -0.000565      0.000770
     -8.23356     -4.60223     -8.61768         0.000179     -0.000565     -0.000770
     -2.76982     -3.76145     -4.91170        -0.000105      0.000273     -0.000489
     -4.33740     -0.65380     -9.13600         0.000105      0.000273      0.000489
     -2.67232     -2.63041     -1.12994         0.000690     -0.000172     -0.000308
     -9.49556     -4.79130     -8.15073         0.000761     -0.000215     -0.000010
     -2.37486     -5.73806     -3.55304        -0.000690     -0.000172      0.000308
     -5.64598     -1.68364     -5.89822        -0.000761     -0.000215      0.000010
     -7.42204     -3.58489     -8.23603        -0.000690      0.000172      0.000308
     -7.71950     -0.47724     -5.81292         0.000690      0.000172     -0.000308
     -7.32454     -2.45385     -4.45426         0.000105     -0.000273      0.000489
     -4.44838     -4.53166     -3.46774         0.000761      0.000215     -0.000010
     -5.75696     -5.56150     -0.22996        -0.000105     -0.000273     -0.000489
     -0.59880     -1.42401     -1.21524        -0.000761      0.000215      0.000010
     -1.03002      0.00000     -4.68236         0.000000      0.000000     -0.000000
     -1.03002     -3.10765     -4.68236         0.000000      0.000000     -0.000000
     -2.06553     -4.35953     -6.51264        -0.000771      0.000227      0.000495
     -5.04169     -1.25188     -7.53506         0.000771      0.000227     -0.000495
     -4.01716      0.00000     -0.00062         0.000000      0.000000     -0.000000
     -4.01716     -3.10765     -0.00062         0.000000      0.000000     -0.000000
     -5.05267     -4.96342     -1.83090        -0.000771     -0.000227      0.000495
     -8.02883     -1.85577     -2.85332         0.000771     -0.000227     -0.000495
     -5.88139     -4.52334     -5.93488         0.000609      0.000224      0.000447
     -9.26015     -1.41569     -8.11407        -0.000609      0.000224     -0.000447
     -0.83421     -4.79961     -1.25190         0.000609     -0.000224      0.000447
     -4.21297     -1.69196     -3.43108        -0.000609     -0.000224     -0.000447
 -----------------------------------------------------------------------------------
    total drift:                               -0.000000     -0.000000      0.000000
```

Strain 1 reversed is ε₁ = −1%.

```
point 1
DAV:  19    -0.288773600960E+03    0.17738E-06   -0.22146E-06  1416   0.106E-02
   1 F= -.28877360E+03 E0= -.28877360E+03  d E =-.223743E-24
  in kB      15.24399     1.09897     2.63781     0.00000     0.00000    -5.25004
  largest force 472.9 meV/Å
point 2
DAV:  12    -0.288796953762E+03    0.11385E-05   -0.10680E-05  2184   0.494E-02
   1 F= -.28879695E+03 E0= -.28879695E+03  d E =-.227256E-26
  in kB      -0.38740    -3.45722    -0.36882     0.00000     0.00000    -0.44580
  largest force 31.2 meV/Å
point 3
DAV:   9    -0.288797237943E+03    0.88496E-06   -0.93827E-06  2112   0.344E-02
   1 F= -.28879724E+03 E0= -.28879724E+03  d E =-.247059E-24
  in kB      -0.69165    -3.09189    -0.22253     0.00000     0.00000    -0.99372
  largest force 9.8 meV/Å
point 4
DAV:   8    -0.288797380004E+03   -0.13193E-06   -0.15164E-06  1280   0.179E-02
   1 F= -.28879738E+03 E0= -.28879738E+03  d E =-.581024E-23
  in kB      -1.02135    -3.62911    -0.56486     0.00000     0.00000    -0.85029
  largest force 2.5 meV/Å
point 5
DAV:  14    -0.288797380186E+03   -0.19645E-08   -0.23694E-08  1080   0.761E-04
   1 F= -.28879738E+03 E0= -.28879738E+03  d E =-.243797E-21
  in kB      -1.03483    -3.64381    -0.58620     0.00000     0.00000    -0.84623
  largest force 1.9 meV/Å
```

The last point's cell, positions and forces are:

```
  volume of cell :      458.36
      direct lattice vectors                 reciprocal lattice vectors
     0.000000000 -6.215301600  0.000000000     0.000000000 -0.160893238  0.000000000
    -7.875225000 -0.000000000 -0.001241200    -0.126984814  0.000000000  0.027380818
    -2.019247500 -0.000000000 -9.364722900     0.000016831  0.000000000 -0.106787355

 POSITION                                       TOTAL-FORCE (eV/Angst)
 -----------------------------------------------------------------------------------
     -1.79043     -1.61410     -0.76504         0.000672     -0.000358     -0.001314
     -3.15681     -4.72175     -3.91794        -0.000672     -0.000358      0.001314
     -6.73767     -1.49355     -5.44802         0.000672      0.000358     -0.001314
     -8.10404     -4.60120     -8.60092        -0.000672      0.000358      0.001314
     -2.74850     -3.75705     -4.89049         0.000285     -0.000049      0.001307
     -4.21799     -0.64940     -9.15722        -0.000285     -0.000049     -0.001307
     -2.60562     -2.62916     -1.14310        -0.000128      0.000140      0.000995
     -9.36662     -4.78577     -8.13801         0.000493      0.000290     -0.000960
     -2.34161     -5.73681     -3.53988         0.000128      0.000140     -0.000995
     -5.47509     -1.67812     -5.91093        -0.000493      0.000290      0.000960
     -7.28885     -3.58614     -8.22287         0.000128     -0.000140     -0.000995
     -7.55286     -0.47849     -5.82608        -0.000128     -0.000140      0.000995
     -7.14598     -2.45825     -4.47547        -0.000285      0.000049     -0.001307
     -4.41939     -4.53718     -3.45503         0.000493     -0.000290     -0.000960
     -5.67648     -5.56590     -0.20875         0.000285      0.000049      0.001307
     -0.52785     -1.42953     -1.22795        -0.000493     -0.000290      0.000960
     -1.00962     -0.00000     -4.68236         0.000000      0.000000     -0.000000
     -1.00962     -3.10765     -4.68236         0.000000      0.000000     -0.000000
     -2.07273     -4.35357     -6.49828        -0.000300     -0.000184     -0.000016
     -4.89375     -1.24592     -7.54942         0.000300     -0.000184      0.000016
     -3.93761     -0.00000     -0.00062         0.000000      0.000000     -0.000000
     -3.93761     -3.10765     -0.00062         0.000000      0.000000     -0.000000
     -5.00072     -4.96938     -1.81654        -0.000300      0.000184     -0.000016
     -7.82174     -1.86173     -2.86768         0.000300      0.000184      0.000016
     -5.73744     -4.52007     -5.96493        -0.000127     -0.000968     -0.001576
     -9.10427     -1.41242     -8.08401         0.000127     -0.000968      0.001576
     -0.79021     -4.80288     -1.28195        -0.000127      0.000968     -0.001576
     -4.15703     -1.69523     -3.40103         0.000127      0.000968      0.001576
 -----------------------------------------------------------------------------------
    total drift:                               -0.000000     -0.000000     -0.000000
```

Strain 2 is ε₂ = 1%.

```
point 1
DAV:  17    -0.288785262885E+03   -0.80016E-06   -0.45159E-06  1432   0.169E-02
   1 F= -.28878526E+03 E0= -.28878526E+03  d E =-.324096E-30
  in kB     -10.49270   -14.91859    -9.24603     0.00000     0.00000     0.29746
  largest force 305.9 meV/Å
point 2
DAV:  12    -0.288796092325E+03   -0.54788E-08   -0.26709E-06  1424   0.139E-02
   1 F= -.28879609E+03 E0= -.28879609E+03  d E =-.578477E-29
  in kB      -5.66752    -7.01042    -5.71141     0.00000     0.00000    -0.49973
  largest force 10.7 meV/Å
point 3
DAV:   8    -0.288796238953E+03   -0.29014E-06   -0.38374E-06  1624   0.249E-02
   1 F= -.28879624E+03 E0= -.28879624E+03  d E =-.142219E-28
  in kB      -5.63470    -7.35384    -5.81465     0.00000     0.00000    -0.37022
  largest force 5.1 meV/Å
point 4
DAV:   5    -0.288796240507E+03    0.19724E-06   -0.13562E-06  1264   0.140E-02
   1 F= -.28879624E+03 E0= -.28879624E+03  d E =-.188297E-28
  in kB      -5.79427    -7.54548    -5.97481     0.00000     0.00000    -0.38635
  largest force 2.2 meV/Å
point 5
DAV:  14    -0.288796240706E+03    0.30894E-07   -0.26965E-08  1100   0.907E-04
   1 F= -.28879624E+03 E0= -.28879624E+03  d E =-.269327E-28
  in kB      -5.72544    -7.47969    -5.89160     0.00000     0.00000    -0.37568
  largest force 1.6 meV/Å
```

The last point's cell, positions and forces are:

```
  volume of cell :      467.62
      direct lattice vectors                 reciprocal lattice vectors
     0.000000000 -6.277454600  0.000000000     0.000000000 -0.159300236  0.000000000
    -7.954772700 -0.000000000 -0.001241200    -0.125714967  0.000000000  0.027380817
    -2.039643900 -0.000000000 -9.364722900     0.000016662  0.000000000 -0.106787355

 POSITION                                       TOTAL-FORCE (eV/Angst)
 -----------------------------------------------------------------------------------
     -1.82907     -1.62484     -0.75001         0.000350      0.000318      0.000289
     -3.16814     -4.76357     -3.93297        -0.000350      0.000318     -0.000289
     -6.82628     -1.51389     -5.43300         0.000350     -0.000318      0.000289
     -8.16535     -4.65262     -8.61595        -0.000350     -0.000318     -0.000289
     -2.75108     -3.80274     -4.90729         0.000199     -0.000016     -0.000132
     -4.28578     -0.66401     -9.14041        -0.000199     -0.000016      0.000132
     -2.63326     -2.65040     -1.12470         0.000888     -0.000412      0.001209
     -9.42292     -4.85273     -8.14420         0.000043     -0.001456      0.000388
     -2.36395     -5.78913     -3.55828        -0.000888     -0.000412     -0.001209
     -5.56870     -1.71400     -5.90475        -0.000043     -0.001456     -0.000388
     -7.36115     -3.62705     -8.24126        -0.000888      0.000412     -0.001209
     -7.63047     -0.48833     -5.80768         0.000888      0.000412      0.001209
     -7.24334     -2.47472     -4.45867        -0.000199      0.000016      0.000132
     -4.42571     -4.56346     -3.46122         0.000043      0.001456      0.000388
     -5.70864     -5.61345     -0.22555         0.000199      0.000016     -0.000132
     -0.57150     -1.42473     -1.22177        -0.000043      0.001456     -0.000388
     -1.01982     -0.00000     -4.68236         0.000000     -0.000000      0.000000
     -1.01982     -3.13873     -4.68236         0.000000     -0.000000      0.000000
     -2.05645     -4.40548     -6.50781        -0.000807     -0.000063      0.000808
     -4.98040     -1.26675     -7.53989         0.000807     -0.000063     -0.000808
     -3.97739     -0.00000     -0.00062         0.000000     -0.000000      0.000000
     -3.97739     -3.13873     -0.00062         0.000000     -0.000000      0.000000
     -5.01401     -5.01070     -1.82607        -0.000807      0.000063      0.000808
     -7.93797     -1.87197     -2.85815         0.000807      0.000063     -0.000808
     -5.82622     -4.56160     -5.94318         0.000564      0.000823      0.000604
     -9.16541     -1.42287     -8.10576        -0.000564      0.000823     -0.000604
     -0.82901     -4.85458     -1.26020         0.000564     -0.000823      0.000604
     -4.16820     -1.71585     -3.42278        -0.000564     -0.000823     -0.000604
 -----------------------------------------------------------------------------------
    total drift:                                0.000000     -0.000000      0.000000
```

Strain 2 reversed is ε₂ = −1%.

```
point 1
DAV:  17    -0.288787318454E+03   -0.54843E-06   -0.91313E-06  2192   0.333E-02
   1 F= -.28878732E+03 E0= -.28878732E+03  d E =-.364929E-19
  in kB       1.14002     5.80408     0.04180     0.00000     0.00000    -0.22782
  largest force 318.2 meV/Å
point 2
DAV:  12    -0.288798156710E+03    0.11346E-06   -0.12940E-05  2536   0.283E-02
   1 F= -.28879816E+03 E0= -.28879816E+03  d E =-.152450E-17
  in kB      -3.69030    -1.85807    -3.13259     0.00000     0.00000     0.63808
  largest force 20.2 meV/Å
point 3
DAV:   9    -0.288798337905E+03    0.21086E-06   -0.51146E-06  1808   0.232E-02
   1 F= -.28879834E+03 E0= -.28879834E+03  d E =-.313526E-20
  in kB      -3.66017    -1.73402    -3.43567     0.00000     0.00000     0.35530
  largest force 10.7 meV/Å
point 4
DAV:   7    -0.288798442904E+03    0.31822E-06   -0.10551E-05  2504   0.278E-02
   1 F= -.28879844E+03 E0= -.28879844E+03  d E =-.157053E-19
  in kB      -3.82159    -1.83999    -3.34187     0.00000     0.00000     0.38555
  largest force 1.2 meV/Å
point 5
DAV:  14    -0.288798443533E+03   -0.42019E-08   -0.44918E-08  1076   0.108E-03
   1 F= -.28879844E+03 E0= -.28879844E+03  d E =-.211751E-19
  in kB      -3.71714    -1.73022    -3.23955     0.00000     0.00000     0.39302
  largest force 1.9 meV/Å
point 6
DAV:  14    -0.288798443588E+03   -0.18117E-08   -0.10029E-08  1076   0.494E-04
   1 F= -.28879844E+03 E0= -.28879844E+03  d E =-.239160E-19
  in kB      -3.71431    -1.72750    -3.23636     0.00000     0.00000     0.39334
  largest force 1.6 meV/Å
```

The last point's cell, positions and forces are:

```
  volume of cell :      458.36
      direct lattice vectors                 reciprocal lattice vectors
    -0.000000000 -6.153148600  0.000000000     0.000000000 -0.162518422  0.000000000
    -7.954772700  0.000000000 -0.001241200    -0.125714967  0.000000000  0.027380817
    -2.039643900  0.000000000 -9.364722900     0.000016662 -0.000000000 -0.106787355

 POSITION                                       TOTAL-FORCE (eV/Angst)
 -----------------------------------------------------------------------------------
     -1.82287     -1.60212     -0.76264        -0.000303      0.000261      0.000189
     -3.17434     -4.67869     -3.92034         0.000303      0.000261     -0.000189
     -6.82008     -1.47446     -5.44562        -0.000303     -0.000261      0.000189
     -8.17155     -4.55103     -8.60333         0.000303     -0.000261     -0.000189
     -2.76685     -3.71622     -4.89629        -0.000171      0.000485      0.000175
     -4.27000     -0.63965     -9.15142         0.000171      0.000485     -0.000175
     -2.64503     -2.60878     -1.14826         0.000188     -0.000135     -0.000528
     -9.43817     -4.72498     -8.14515        -0.000492      0.000518     -0.000313
     -2.35218     -5.68535     -3.53473        -0.000188     -0.000135      0.000528
     -5.55345     -1.64841     -5.90380         0.000492      0.000518      0.000313
     -7.34938     -3.54437     -8.21771        -0.000188      0.000135      0.000528
     -7.64224     -0.46780     -5.83124         0.000188      0.000135     -0.000528
     -7.22756     -2.43693     -4.46967         0.000171     -0.000485     -0.000175
     -4.44096     -4.50474     -3.46216        -0.000492     -0.000518     -0.000313
     -5.72442     -5.51350     -0.21455        -0.000171     -0.000485      0.000175
     -0.55624     -1.42817     -1.22082         0.000492     -0.000518      0.000313
     -1.01982      0.00000     -4.68236         0.000000     -0.000000     -0.000000
     -1.01982     -3.07657     -4.68236         0.000000     -0.000000     -0.000000
     -2.08043     -4.30895     -6.50372        -0.000160      0.000028      0.000114
     -4.95642     -1.23238     -7.54398         0.000160      0.000028     -0.000114
     -3.97739      0.00000     -0.00062        -0.000000     -0.000000     -0.000000
     -3.97739     -3.07657     -0.00062        -0.000000     -0.000000     -0.000000
     -5.03800     -4.92077     -1.82198        -0.000160     -0.000028      0.000114
     -7.91398     -1.84420     -2.86224         0.000160     -0.000028     -0.000114
     -5.79167     -4.48134     -5.95691         0.001304     -0.000079     -0.000993
     -9.19995     -1.40477     -8.09204        -0.001304     -0.000079      0.000993
     -0.79446     -4.74838     -1.27392         0.001304      0.000079     -0.000993
     -4.20274     -1.67181     -3.40906        -0.001304      0.000079      0.000993
 -----------------------------------------------------------------------------------
    total drift:                                0.000000     -0.000000     -0.000000
```

Strain 3 is ε₃ = 1%, ε₄ = 1.5%.

```
point 1
DAV:  19    -0.288762383702E+03   -0.71044E-06   -0.10782E-05  3152   0.188E-02
   1 F= -.28876238E+03 E0= -.28876238E+03  d E =-.338422E-11
  in kB     -11.59846    -9.21224   -20.45009     0.47980    -7.01773     5.11076
  largest force 423.0 meV/Å
point 2
DAV:  11    -0.288785140698E+03    0.10929E-05   -0.50217E-06  2424   0.239E-02
   1 F= -.28878514E+03 E0= -.28878514E+03  d E =-.588672E-18
  in kB      -8.62844    -5.90283   -12.40266     0.52926    -1.58276     1.52534
  largest force 17.9 meV/Å
point 3
DAV:   7    -0.288785175539E+03    0.30207E-06   -0.12080E-05  3400   0.321E-02
   1 F= -.28878518E+03 E0= -.28878518E+03  d E =-.115338E-16
  in kB      -8.57459    -6.15496   -12.48388     0.63582    -1.70478     1.54102
  largest force 8.2 meV/Å
point 4
DAV:   7    -0.288785246489E+03   -0.32946E-06   -0.63653E-06  2560   0.295E-02
   1 F= -.28878525E+03 E0= -.28878525E+03  d E =-.142176E-16
  in kB      -8.54443    -6.11735   -12.75877     0.69447    -1.82042     1.66282
  largest force 7.3 meV/Å
point 5
DAV:  14    -0.288785178381E+03   -0.17611E-07   -0.15227E-07  1464   0.224E-03
   1 F= -.28878518E+03 E0= -.28878518E+03  d E =-.259151E-17
  in kB      -8.63572    -6.00888   -13.16961     0.72597    -1.87978     1.79879
  largest force 12.3 meV/Å
point 6
DAV:  14    -0.288785285066E+03   -0.13366E-07   -0.10582E-07  1464   0.173E-03
   1 F= -.28878529E+03 E0= -.28878529E+03  d E =-.753466E-17
  in kB      -8.62503    -6.03415   -12.89907     0.67226    -1.79655     1.74643
  largest force 2.0 meV/Å
point 7
DAV:  14    -0.288785285087E+03   -0.11896E-08   -0.10046E-08  1392   0.524E-04
   1 F= -.28878529E+03 E0= -.28878529E+03  d E =-.752848E-17
  in kB      -8.63143    -6.04024   -12.90525     0.67236    -1.79677     1.74643
  largest force 1.8 meV/Å
```

The last point's cell, positions and forces are:

```
  volume of cell :      467.59
      direct lattice vectors                 reciprocal lattice vectors
     0.000000000 -6.215301600 -0.046614800    -0.000000000 -0.160902199  0.001194818
    -7.954772700 -0.000009300 -0.001253600    -0.125714967 -0.000203334  0.027111230
    -2.039643900 -0.070235400 -9.458370100     0.000016662  0.000793020 -0.105735943

 POSITION                                       TOTAL-FORCE (eV/Angst)
 -----------------------------------------------------------------------------------
     -1.83369     -1.62153     -0.78409        -0.000039      0.000121      0.000513
     -3.15799     -4.75368     -4.00087         0.000383      0.000330     -0.000011
     -6.83643     -1.53187     -5.50537        -0.000383     -0.000330      0.000011
     -8.16072     -4.66402     -8.72215         0.000039     -0.000121     -0.000513
     -2.75292     -3.80566     -4.99512         0.000319     -0.000767     -0.001616
     -4.27981     -0.74518     -9.24699        -0.000103     -0.001518     -0.000343
     -2.65041     -2.63204     -1.17205         0.000162     -0.000052     -0.000296
     -9.41831     -4.85457     -8.24370         0.000263     -0.000095      0.001236
     -2.34050     -5.76612     -3.61929         0.001244     -0.000014      0.000012
     -5.58011     -1.72450     -5.98587        -0.000783     -0.000007     -0.001016
     -7.34400     -3.65350     -8.33418        -0.000162      0.000052      0.000296
     -7.65392     -0.51942     -5.88694        -0.001244      0.000014     -0.000012
     -7.24150     -2.47989     -4.51111        -0.000319      0.000767      0.001616
     -4.41430     -4.56105     -3.52037         0.000783      0.000007      0.001016
     -5.71461     -5.54037     -0.25924         0.000103      0.001518      0.000343
     -0.57611     -1.43097     -1.26254        -0.000263      0.000095     -0.001236
     -1.01982     -0.03512     -4.72919        -0.000000      0.000000     -0.000000
     -1.01982     -3.14277     -4.75249        -0.000000      0.000000     -0.000000
     -2.04652     -4.41207     -6.59674        -0.001190      0.000356      0.000102
     -4.98270     -1.31735     -7.63300         0.000939      0.000226     -0.000340
     -3.97739     -0.00000     -0.00063        -0.000000      0.000000     -0.000000
     -3.97739     -3.10766     -0.02393        -0.000000      0.000000     -0.000000
     -5.01172     -4.96820     -1.87324        -0.000939     -0.000226      0.000340
     -7.94789     -1.87348     -2.90950         0.001190     -0.000356     -0.000102
     -5.81288     -4.56435     -6.02514         0.000341      0.000438     -0.000881
     -9.18268     -1.47696     -8.20389         0.000150      0.000038      0.000822
     -0.81174     -4.80859     -1.30235        -0.000150     -0.000038     -0.000822
     -4.18154     -1.72119     -3.48109        -0.000341     -0.000438      0.000881
 -----------------------------------------------------------------------------------
    total drift:                                0.000000     -0.000000      0.000000
```

Strain 3 reversed is ε₃ = −1%, ε₄ = −1.5%.

```
point 1
DAV:  16    -0.288761084729E+03    0.23156E-06   -0.41212E-06  2184   0.245E-02
   1 F= -.28876108E+03 E0= -.28876108E+03  d E =-.264819E-19
  in kB       2.76245     0.17249    12.57977    -0.56056     7.50929    -5.51282
  largest force 471.3 meV/Å
point 2
DAV:  11    -0.288785936153E+03   -0.65671E-06   -0.54118E-06  2672   0.193E-02
   1 F= -.28878594E+03 E0= -.28878594E+03  d E =-.240637E-24
  in kB      -3.43390    -6.00799     0.63238    -0.67953     1.80552    -1.26476
  largest force 38.8 meV/Å
point 3
DAV:  10    -0.288785530008E+03    0.82060E-06   -0.77108E-06  2984   0.328E-02
   1 F= -.28878553E+03 E0= -.28878553E+03  d E =-.161258E-21
  in kB      -1.60503    -3.59860     2.44876    -0.60665     1.56359    -0.85263
  largest force 19.9 meV/Å
point 4
DAV:   9    -0.288786036261E+03   -0.78409E-07   -0.21988E-06  1816   0.111E-02
   1 F= -.28878604E+03 E0= -.28878604E+03  d E =-.791355E-19
  in kB      -1.33838    -3.55752     2.98767    -0.61523     1.59159    -1.07286
  largest force 12.5 meV/Å
point 5
DAV:  14    -0.288786093476E+03   -0.11474E-07   -0.10596E-07  1428   0.174E-03
   1 F= -.28878609E+03 E0= -.28878609E+03  d E =-.844054E-18
  in kB      -1.34293    -3.61833     3.08171    -0.64967     1.59274    -1.12144
  largest force 13.7 meV/Å
point 6
DAV:  14    -0.288786173131E+03   -0.14461E-07   -0.11532E-07  1428   0.178E-03
   1 F= -.28878617E+03 E0= -.28878617E+03  d E =-.343290E-20
  in kB      -1.07890    -3.49379     3.34158    -0.70242     1.71442    -1.26197
  largest force 2.1 meV/Å
point 7
DAV:  14    -0.288786173203E+03   -0.17462E-08   -0.14983E-08  1404   0.655E-04
   1 F= -.28878617E+03 E0= -.28878617E+03  d E =-.395789E-20
  in kB      -1.07946    -3.49382     3.34076    -0.70235     1.71428    -1.26234
  largest force 2.2 meV/Å
```

The last point's cell, positions and forces are:

```
  volume of cell :      458.33
      direct lattice vectors                 reciprocal lattice vectors
    -0.000000000 -6.215301600  0.046614800     0.000000000 -0.160902380 -0.001218957
    -7.954772700  0.000009300 -0.001228800    -0.125714967  0.000207442  0.027658962
    -2.039643900  0.070235400 -9.271075700     0.000016662 -0.000809042 -0.107872144

 POSITION                                       TOTAL-FORCE (eV/Angst)
 -----------------------------------------------------------------------------------
     -1.81644     -1.60508     -0.72831         0.000543     -0.000440     -0.001276
     -3.18686     -4.68893     -3.85289         0.001663     -0.000884      0.000042
     -6.80755     -1.45613     -5.37280        -0.001663      0.000884     -0.000042
     -8.17798     -4.53998     -8.49738        -0.000543      0.000440      0.001276
     -2.76575     -3.71223     -4.80660        -0.000063     -0.000752      0.000001
     -4.27500     -0.55644     -9.04660         0.000068     -0.000638     -0.000230
     -2.62620     -2.62742     -1.09911        -0.002146      0.000313      0.000369
     -9.44492     -4.72243     -8.04603         0.000449     -0.000071      0.000117
     -2.37983     -5.71167     -3.47789         0.000602      0.001098      0.000504
     -5.54035     -1.63909     -5.82385        -0.000821     -0.000276     -0.000707
     -7.36821     -3.51764     -8.12658         0.002146     -0.000313     -0.000369
     -7.61458     -0.43338     -5.74780        -0.000602     -0.001098     -0.000504
     -7.22866     -2.43282     -4.41909         0.000063      0.000752     -0.000001
     -4.45407     -4.50597     -3.40184         0.000821      0.000276      0.000707
     -5.71941     -5.58862     -0.17909        -0.000068      0.000638      0.000230
     -0.54950     -1.42263     -1.17966        -0.000449      0.000071     -0.000117
     -1.01982      0.03512     -4.63554        -0.000000     -0.000000     -0.000000
     -1.01982     -3.07253     -4.61223        -0.000000     -0.000000     -0.000000
     -2.09434     -4.30016     -6.41537         0.000889     -0.000074      0.000662
     -4.95203     -1.18018     -7.45153        -0.000683     -0.000637     -0.000926
     -3.97739      0.00000     -0.00061        -0.000000     -0.000000     -0.000000
     -3.97739     -3.10765      0.02269        -0.000000     -0.000000     -0.000000
     -5.04239     -4.96487     -1.77416         0.000683      0.000637      0.000926
     -7.90007     -1.84490     -2.81032        -0.000889      0.000074     -0.000662
     -5.80186     -4.47803     -5.87881        -0.001329     -0.000208      0.001332
     -9.18323     -1.35081     -7.99041        -0.000090     -0.000008     -0.001364
     -0.81119     -4.79424     -1.23528         0.000090      0.000008      0.001364
     -4.19256     -1.66703     -3.34688         0.001329      0.000208     -0.001332
 -----------------------------------------------------------------------------------
    total drift:                               -0.000000     -0.000000     -0.000000
```

Strain 4 is ε₅ = 1.5%, ε₆ = 1.5%.

```
point 1
DAV:  21    -0.288759341605E+03   -0.27224E-06   -0.13075E-05  3560   0.255E-02
   1 F= -.28875934E+03 E0= -.28875934E+03  d E =-.290378E-18
  in kB       3.02285    -4.49847     3.42541    -8.88159     0.59161   -10.35780
  largest force 505.1 meV/Å
point 2
DAV:  14    -0.288792012631E+03    0.13777E-05   -0.13832E-05  3480   0.372E-02
   1 F= -.28879201E+03 E0= -.28879201E+03  d E =-.304639E-14
  in kB      -3.21694    -4.90357    -2.29747    -1.26881     0.68732    -2.55917
  largest force 25.3 meV/Å
point 3
DAV:   9    -0.288792185708E+03    0.44609E-06   -0.65038E-06  2432   0.220E-02
   1 F= -.28879219E+03 E0= -.28879219E+03  d E =-.894496E-12
  in kB      -3.28749    -4.99502    -2.33742    -1.26832     0.64882    -3.00601
  largest force 8.3 meV/Å
point 4
DAV:   8    -0.288792282192E+03   -0.44371E-06   -0.84487E-06  2920   0.239E-02
   1 F= -.28879228E+03 E0= -.28879228E+03  d E =-.536500E-11
  in kB      -3.67746    -5.28216    -2.58377    -1.20611     0.62465    -2.94385
  largest force 6.4 meV/Å
point 5
DAV:  14    -0.288791157073E+03    0.10058E-06   -0.45602E-07  1600   0.625E-03
   1 F= -.28879116E+03 E0= -.28879116E+03  d E =-.105781E-10
  in kB      -4.54366    -5.85379    -3.05788    -0.91326     0.55254    -2.42570
  largest force 28.6 meV/Å
point 6
DAV:  14    -0.288792303543E+03    0.40387E-06   -0.48458E-07  1568   0.875E-03
   1 F= -.28879230E+03 E0= -.28879230E+03  d E =-.220056E-30
  in kB      -3.72495    -5.29383    -2.57806    -1.12814     0.62610    -2.80816
  largest force 1.6 meV/Å
point 7
DAV:  14    -0.288792303591E+03    0.28740E-09   -0.23456E-08  1416   0.869E-04
   1 F= -.28879230E+03 E0= -.28879230E+03  d E =-.271766E-30
  in kB      -3.80150    -5.37145    -2.65155    -1.13451     0.62423    -2.80782
  largest force 1.7 meV/Å
```

The last point's cell, positions and forces are:

```
  volume of cell :      462.94
      direct lattice vectors                 reciprocal lattice vectors
    -0.046614800 -6.215301600 -0.000000000     0.001206835 -0.160902289 -0.000009052
    -7.954782000 -0.059660800 -0.060902000    -0.125934491  0.000944509  0.028325326
    -2.109879300 -0.015297300 -9.380020200     0.000817659 -0.000006132 -0.106793487

 POSITION                                       TOTAL-FORCE (eV/Angst)
 -----------------------------------------------------------------------------------
     -1.83220     -1.64981     -0.77477        -0.000223     -0.000180     -0.000125
     -3.24602     -4.72754     -3.93650         0.000333     -0.000199     -0.000408
     -6.86526     -1.56272     -5.50442        -0.000333      0.000199      0.000408
     -8.27908     -4.64045     -8.66615         0.000223      0.000180      0.000125
     -2.82096     -3.75306     -4.89146         0.000651     -0.000543      0.000350
     -4.34897     -0.69129     -9.19046         0.000156      0.000698      0.000514
     -2.65950     -2.65214     -1.16290         0.001086      0.001132      0.000648
     -9.55152     -4.80729     -8.22052         0.001214     -0.000731     -0.000165
     -2.43859     -5.74717     -3.55300         0.000435     -0.001020      0.000808
     -5.59396     -1.74305     -5.94735        -0.000737     -0.000767      0.000560
     -7.45178     -3.63812     -8.27802        -0.001086     -0.001132     -0.000648
     -7.67269     -0.54309     -5.88792        -0.000435      0.001020     -0.000808
     -7.29032     -2.53720     -4.54947        -0.000651      0.000543     -0.000350
     -4.51732     -4.54721     -3.49358         0.000737      0.000767     -0.000560
     -5.76230     -5.59897     -0.25047        -0.000156     -0.000698     -0.000514
     -0.55976     -1.48297     -1.22041        -0.001214      0.000731      0.000165
     -1.05494     -0.00765     -4.69001         0.000000      0.000000      0.000000
     -1.07825     -3.11530     -4.69001         0.000000      0.000000      0.000000
     -2.16738     -4.33036     -6.51300        -0.000265      0.001501      0.000098
     -5.02165     -1.30063     -7.58719        -0.000251      0.000060     -0.001049
     -3.97739     -0.02983     -0.03045         0.000000      0.000000      0.000000
     -4.00070     -3.13748     -0.03045         0.000000      0.000000      0.000000
     -5.08962     -4.98963     -1.85373         0.000251     -0.000060      0.001049
     -7.94390     -1.95990     -2.92793         0.000265     -0.001501     -0.000098
     -5.87337     -4.58751     -6.00388        -0.000804      0.000422      0.000351
     -9.26717     -1.45293     -8.15970         0.000442     -0.001066     -0.000212
     -0.84410     -4.83733     -1.28122        -0.000442      0.001066      0.000212
     -4.23790     -1.70275     -3.43704         0.000804     -0.000422     -0.000351
 -----------------------------------------------------------------------------------
    total drift:                                0.000000      0.000000      0.000000
```

Strain 4 reversed is ε₅ = −1.5%, ε₆ = −1.5%.

```
point 1
DAV:  21    -0.288759803824E+03    0.22461E-06   -0.72323E-06  2704   0.174E-02
   1 F= -.28875980E+03 E0= -.28875980E+03  d E =-.216070E-22
  in kB     -12.26321    -5.27834   -12.47174     8.90662    -0.44390    10.19537
  largest force 535.5 meV/Å
point 2
DAV:  14    -0.288791010433E+03    0.10638E-05   -0.48358E-06  2432   0.245E-02
   1 F= -.28879101E+03 E0= -.28879101E+03  d E =-.299195E-11
  in kB      -5.51269    -3.47815    -6.92807     1.04969    -0.54004     2.86346
  largest force 54.9 meV/Å
point 3
DAV:   9    -0.288791542244E+03   -0.19937E-06   -0.50891E-06  2304   0.172E-02
   1 F= -.28879154E+03 E0= -.28879154E+03  d E =-.738075E-30
  in kB      -5.96109    -4.14397    -6.83669     1.26677    -0.72228     3.14643
  largest force 9.5 meV/Å
point 4
DAV:   7    -0.288791610217E+03   -0.22581E-07   -0.80826E-06  2896   0.256E-02
   1 F= -.28879161E+03 E0= -.28879161E+03  d E =-.489818E-30
  in kB      -6.23524    -4.27003    -7.13675     1.23666    -0.73779     3.26052
  largest force 3.5 meV/Å
point 5
DAV:  14    -0.288791568208E+03   -0.13286E-07   -0.10321E-07  1440   0.173E-03
   1 F= -.28879157E+03 E0= -.28879157E+03  d E =-.308771E-30
  in kB      -6.21436    -4.13160    -7.15013     1.15451    -0.73294     3.25371
  largest force 8.3 meV/Å
point 6
DAV:  14    -0.288791613422E+03   -0.77598E-08   -0.84934E-08  1428   0.148E-03
   1 F= -.28879161E+03 E0= -.28879161E+03  d E =-.519524E-30
  in kB      -6.15593    -4.17596    -7.08573     1.19599    -0.72866     3.22738
  largest force 1.0 meV/Å
point 7
DAV:  14    -0.288791613496E+03    0.11023E-08   -0.97380E-09  1392   0.523E-04
   1 F= -.28879161E+03 E0= -.28879161E+03  d E =-.520417E-30
  in kB      -6.14835    -4.16893    -7.07993     1.19606    -0.72863     3.22832
  largest force 1.0 meV/Å
```

The last point's cell, positions and forces are:

```
  volume of cell :      462.94
      direct lattice vectors                 reciprocal lattice vectors
     0.046614800 -6.215301600  0.000000000    -0.001206835 -0.160902289 -0.000009051
    -7.954763400  0.059660800  0.058419600    -0.125523732 -0.000941429  0.026439389
    -1.969408500  0.015297300 -9.349425600    -0.000784331 -0.000005882 -0.106793237

 POSITION                                       TOTAL-FORCE (eV/Angst)
 -----------------------------------------------------------------------------------
     -1.81759     -1.58245     -0.73788         0.000702      0.000170     -0.000075
     -3.09781     -4.71720     -3.91673        -0.000201     -0.000036      0.000014
     -6.77975     -1.42314     -5.37427         0.000201      0.000036     -0.000014
     -8.05997     -4.55789     -8.55313        -0.000702     -0.000170      0.000075
     -2.69715     -3.76661     -4.90947        -0.000122     -0.000002     -0.000375
     -4.20663     -0.61480     -9.10465         0.000235     -0.000116     -0.000030
     -2.61622     -2.61282     -1.10905        -0.000686      0.000665     -0.000126
     -9.31246     -4.76227     -8.07033         0.000749      0.000263     -0.000301
     -2.27883     -5.73013     -3.54057        -0.000057      0.000584     -0.000595
     -5.52626     -1.61508     -5.86029        -0.000553     -0.000345      0.000221
     -7.26133     -3.52752     -8.18195         0.000686     -0.000665      0.000126
     -7.59873     -0.41021     -5.75044         0.000057     -0.000584      0.000595
     -7.18040     -2.37374     -4.38154         0.000122      0.000002      0.000375
     -4.35130     -4.52526     -3.43072         0.000553      0.000345     -0.000221
     -5.67092     -5.52554     -0.18635        -0.000235      0.000116      0.000030
     -0.56509     -1.37807     -1.22068        -0.000749     -0.000263      0.000301
     -0.98470      0.00765     -4.67471        -0.000000      0.000000     -0.000000
     -0.96140     -3.10000     -4.67471        -0.000000      0.000000     -0.000000
     -1.97265     -4.37901     -6.49895        -0.000628     -0.000144      0.000732
     -4.91355     -1.19733     -7.49715         0.000229      0.000161     -0.000431
     -3.97738      0.02983      0.02921        -0.000000      0.000000     -0.000000
     -3.95407     -3.07782      0.02921        -0.000000      0.000000     -0.000000
     -4.96401     -4.94301     -1.79385        -0.000229     -0.000161      0.000431
     -7.90490     -1.76134     -2.79205         0.000628      0.000144     -0.000732
     -5.74189     -4.45401     -5.89968         0.000048      0.000278     -0.000152
     -9.09980     -1.36992     -8.03609        -0.000803      0.000418     -0.000286
     -0.77775     -4.77042     -1.25491         0.000803     -0.000418      0.000286
     -4.13567     -1.68633     -3.39132        -0.000048     -0.000278      0.000152
 -----------------------------------------------------------------------------------
    total drift:                                0.000000     -0.000000     -0.000000
```

### From the stresses to their changes

With a finite basis, VASP's normal stresses carry an offset, which its energies don't, and which falls as one over the volume. It can be read from any strain that changes the volume, provided that both its cells settled and stayed in the same state. Between the two signs, Simpson's rule gives the work per volume as (σ₊ + 4σ₀ + σ₋)·ε/3, and the excess of that over the rise in energy per volume, divided by the change in relative volume, is the offset.

| strain | work (MPa) | rise in energy (MPa) | change in relative volume | offset (GPa) |
| --- | --- | --- | --- | --- |
| 1 | 9.49 | 0.49 | 0.020 | 0.450 |
| 2 | 9.46 | 0.76 | 0.020 | 0.435 |
| 3 | 9.40 | 0.31 | 0.020 | 0.455 |

Their median, 0.450 GPa, times the unstrained volume over the cell's own, is taken off every normal stress from here on. The values span 0.020 GPa. That leaves the unstrained cell with a stress of 0.024 0.029 0.013 0.000 -0.003 0.000 GPa.

Strain 1. Less the offset, the relaxed stress is 0.401 0.141 0.419 0.000 -0.108 0.000 GPa, and the opposite strain's -0.351 -0.090 -0.396 0.000 0.085 0.000. Half their difference is 0.376 0.115 0.407 0.000 -0.096 0.000 GPa. From the first points, with the atoms clamped, it is 1.953 0.584 0.720 0.000 -0.512 0.000 GPa. The atoms relaxed away from where the strain put them. Taking half the difference between the two signs, the root mean square and the largest shift of each element are, in mÅ: B 18.9 and 18.9; O 21.9 and 30.6; Cu 18.0 and 25.5; Rb 20.5 and 20.5.

Strain 2. Less the offset, the relaxed stress is 0.127 0.303 0.144 0.000 0.038 0.000 GPa, and the opposite strain's -0.083 -0.282 -0.131 0.000 -0.039 0.000. Half their difference is 0.105 0.292 0.137 0.000 0.038 0.000 GPa. From the first points, with the atoms clamped, it is 0.586 1.041 0.469 0.000 -0.026 0.000 GPa. The atoms relaxed away from where the strain put them. Taking half the difference between the two signs, the root mean square and the largest shift of each element are, in mÅ: B 8.5 and 8.5; O 14.6 and 17.7; Cu 9.2 and 13.0; Rb 19.3 and 19.3.

Strain 3. Less the offset, the relaxed stress is 0.418 0.159 0.845 0.180 -0.175 -0.067 GPa, and the opposite strain's -0.346 -0.105 -0.788 -0.171 0.126 0.070. Half their difference is 0.382 0.132 0.817 0.176 -0.150 -0.069 GPa. From the first points, with the atoms clamped, it is 0.723 0.474 1.656 0.726 -0.531 -0.052 GPa. The atoms relaxed away from where the strain put them. Taking half the difference between the two signs, the root mean square and the largest shift of each element are, in mÅ: B 13.5 and 14.7; O 21.6 and 26.2; Cu 16.5 and 25.9; Rb 18.4 and 21.0.

Strain 4. Less the offset, the relaxed stress is -0.070 0.087 -0.185 -0.062 0.281 0.113 GPa, and the opposite strain's 0.165 -0.033 0.258 0.073 -0.323 -0.120. Half their difference is -0.117 0.060 -0.221 -0.068 0.302 0.117 GPa. From the first points, with the atoms clamped, it is -0.764 -0.039 -0.795 -0.052 1.028 0.889 GPa. The atoms relaxed away from where the strain put them. Taking half the difference between the two signs, the root mean square and the largest shift of each element are, in mÅ: B 24.0 and 25.0; O 31.9 and 53.4; Cu 24.1 and 43.7; Rb 29.4 and 30.8.

### Checks

The energies give a second estimate of each strain's stiffness, ε·Cε/|ε|², which owes nothing to the stresses. It can be much noisier, since the number of plane waves changes in steps with the cell, and so is only a check against gross errors. The sag is the work done on a cell, by the trapezoid rule, less its rise in energy, as a mean over the two signs. It is near zero if the response is linear, and large if the atoms or electrons fell into another state.

| strain | stiffness from the stresses (GPa) | from the energies (GPa) | mean sag (meV/atom) | largest shift of an atom (mÅ) | largest stress that the fit misses (GPa) |
| --- | --- | --- | --- | --- | --- |
| 1 | 37.6 | 35.3 | 0.012 | 31.4 | 0.013 |
| 2 | 29.2 | 30.7 | -0.008 | 20.1 | 0.005 |
| 3 | 33.2 | 34.2 | -0.016 | 28.6 | 0.013 |
| 4 | 13.9 | 15.1 | -0.027 | 58.0 | 0.008 |

To test the k-mesh, strain 1's relaxed cells were calculated again on a 4×4×3 mesh, without relaxing further. Less the offset, the stress came out, in GPa, as:

```
strain 1          0.4008 0.1418 0.4194 0.0000 -0.1077 0.0000
strain 1 reversed -0.3500 -0.0888 -0.3949 0.0000 0.0851 0.0000
```

Divided by the strain's smallest component, 1%, the change in half their difference moves a constant by at most 0.05 GPa.

To test the strain's size, strain 4 was repeated at half of it.

For ε₅ = 0.75%, ε₆ = 0.75%, the points were:

```
point 1
DAV:  26    -0.288791128783E+03   -0.60659E-06   -0.53211E-06  2432   0.163E-02
   1 F= -.28879113E+03 E0= -.28879113E+03  d E =-.991246E-26
  in kB      -0.86420    -4.60122    -0.60531    -4.44243     0.27706    -5.14385
  largest force 256.3 meV/Å
point 2
DAV:  13    -0.288799157128E+03    0.19234E-06   -0.15994E-06  1656   0.127E-02
   1 F= -.28879916E+03 E0= -.28879916E+03  d E =-.442226E-29
  in kB      -4.00949    -4.91945    -3.35714    -0.64302     0.31679    -1.34080
  largest force 14.5 meV/Å
point 3
DAV:   8    -0.288799226002E+03   -0.30192E-06   -0.39440E-06  2016   0.208E-02
   1 F= -.28879923E+03 E0= -.28879923E+03  d E =-.563039E-29
  in kB      -4.12723    -5.02669    -3.55431    -0.59990     0.31997    -1.49263
  largest force 2.6 meV/Å
point 4
DAV:   5    -0.288799226057E+03   -0.17946E-07   -0.31250E-07  1464   0.375E-03
   1 F= -.28879923E+03 E0= -.28879923E+03  d E =-.595342E-29
  in kB      -4.11238    -5.01365    -3.52922    -0.59835     0.31878    -1.49707
  largest force 3.4 meV/Å
```

For ε₅ = −0.75%, ε₆ = −0.75%, the points were:

```
point 1
DAV:  20    -0.288791167716E+03    0.15311E-06   -0.38006E-06  2008   0.157E-02
   1 F= -.28879117E+03 E0= -.28879117E+03  d E =-.255794E-15
  in kB      -8.52816    -4.98195    -8.56708     4.44781    -0.23685     5.16245
  largest force 263.7 meV/Å
point 2
DAV:  13    -0.288799048182E+03   -0.14625E-06   -0.10384E-05  3104   0.391E-02
   1 F= -.28879905E+03 E0= -.28879905E+03  d E =-.342257E-29
  in kB      -5.06660    -4.09498    -5.61768     0.58987    -0.29068     1.47225
  largest force 23.4 meV/Å
point 3
DAV:   9    -0.288799128577E+03   -0.17574E-06   -0.28406E-06  1888   0.146E-02
   1 F= -.28879913E+03 E0= -.28879913E+03  d E =-.754235E-29
  in kB      -5.36737    -4.49657    -5.71602     0.75446    -0.35730     1.63624
  largest force 5.0 meV/Å
point 4
DAV:   7    -0.288799171496E+03   -0.68838E-07   -0.40489E-06  2152   0.265E-02
   1 F= -.28879917E+03 E0= -.28879917E+03  d E =-.695765E-29
  in kB      -5.38988    -4.46616    -5.78950     0.71764    -0.35567     1.62521
  largest force 5.0 meV/Å
point 5
DAV:  14    -0.288798656969E+03    0.17608E-07   -0.31874E-07  1560   0.358E-03
   1 F= -.28879866E+03 E0= -.28879866E+03  d E =-.170881E-29
  in kB      -5.31635    -4.05882    -5.89912     0.45924    -0.35219     1.49973
  largest force 22.3 meV/Å
point 6
DAV:  14    -0.288799170451E+03   -0.13712E-07   -0.25184E-07  1544   0.302E-03
   1 F= -.28879917E+03 E0= -.28879917E+03  d E =-.625691E-29
  in kB      -5.34072    -4.39444    -5.78377     0.64844    -0.35207     1.56982
  largest force 1.0 meV/Å
point 7
DAV:  14    -0.288799170556E+03   -0.28194E-08   -0.24945E-08  1416   0.862E-04
   1 F= -.28879917E+03 E0= -.28879917E+03  d E =-.631975E-29
  in kB      -5.34807    -4.40333    -5.79183     0.64920    -0.35153     1.57023
  largest force 1.9 meV/Å
```

Less the offset, the relaxed stress is -0.039 0.052 -0.097 -0.032 0.150 0.060 GPa, and the opposite strain's 0.085 -0.009 0.129 0.035 -0.157 -0.065. Half their difference is -0.062 0.031 -0.113 -0.034 0.153 0.062 GPa. Doubled, that is -0.124 0.061 -0.226 -0.067 0.307 0.125 GPa, against the whole strain's -0.117 0.060 -0.221 -0.068 0.302 0.117. The difference has a part of 0.0034 GPa that is common to the three normal stresses, and at most 0.0082 GPa besides. The first is read as noise in the pressure, which any strain would have, and over a normal strain of 1% it is 0.34 GPa in a constant. The second holds noise as well as any curvature, and over the whole strain's smallest component, 1.5%, it is 0.55 GPa.

### The tensor

A least-squares fit of a tensor with the crystal's symmetry to all these stresses has 7 to spare. It leaves at most 1.26 GPa unexplained in a constant, and a standard deviation of 0.91 GPa. With the atoms relaxed it is, in GPa:

```
    37.6     11.0     39.5      0.0     -8.4      0.0
    11.0     29.2     13.5      0.0      4.0      0.0
    39.5     13.5     81.7      0.0    -14.8      0.0
     0.0      0.0      0.0     11.7      0.0     -4.5
    -8.4      4.0    -14.8      0.0     20.1      0.0
     0.0      0.0      0.0     -4.5      0.0      7.8
```

With the atoms clamped it is:

```
   195.3     58.5     72.1      0.0    -51.0      0.0
    58.5    104.1     47.1      0.0     -2.6      0.0
    72.1     47.1    165.6      0.0    -53.0      0.0
     0.0      0.0      0.0     48.4      0.0     -3.5
   -51.0     -2.6    -53.0      0.0     68.5      0.0
     0.0      0.0      0.0     -3.5      0.0     59.3
```

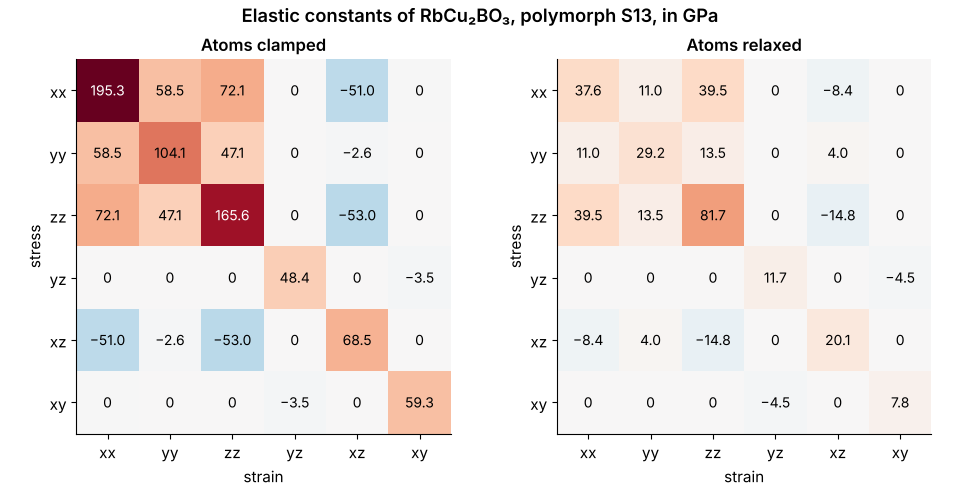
The elastic constants of polymorph S13 in GPa, with the atoms carried along by the strain (left) and after they relax (right). The atoms' own relaxation lowers the six diagonal constants by 51 to 87%.

The error bar of a constant is taken as the root of the summed squares of the fit's scatter, the change with the mesh and the change with the size of the strain, which is √(0.91² + 0.05² + 0.55²) = 1.06 GPa. A constant with an index of 1, 2 or 3 also has the noise in the pressure, which makes √(1.06² + 0.34²) = 1.12 GPa. It covers those alone, as far as the runs here test them. It leaves out the cutoff, the Fourier grids, the limit on forces, the stress left in the unstrained cell, the functional's error and the effect of temperature.

A crystal is mechanically stable if every strain costs energy, which needs all six eigenvalues to be positive in Kelvin's form, where each shear's row and column is multiplied by √2. They are 9.6, 13.6, 19.3, 29.4, 40.5 and 115.3 GPa. It is mechanically stable, since the tensor's least eigenvalue is 9.6 GPa, for a strain in the proportions ε₄ = 0.66, ε₆ = 1. This tests uniform strains only. The atoms relax within each strained cell's own size and symmetry, so an unstable vibration need not show.

### A polycrystal's moduli

The compliance is the tensor's inverse. In 1/TPa it is:

```
   57.39   -11.57   -24.34     0.00     8.21     0.00
  -11.57    42.91    -4.49     0.00   -16.57     0.00
  -24.34    -4.49    26.64     0.00    10.41     0.00
    0.00     0.00     0.00   110.58     0.00    64.71
    8.21   -16.57    10.41     0.00    64.06     0.00
    0.00     0.00     0.00    64.71     0.00   166.59
```

Voigt's bound gives every grain the same strain. With A = C₁₁ + C₂₂ + C₃₃ = 148.5, B = C₁₂ + C₁₃ + C₂₃ = 64.0 and D = C₄₄ + C₅₅ + C₆₆ = 39.6 GPa, the bulk modulus is (A + 2B)/9 = 30.7 GPa and the shear modulus (A − B + 3D)/15 = 13.6 GPa. Reuss's bound gives every grain the same stress. The same sums of the compliance are A′ = 126.94, B′ = -40.40 and D′ = 341.23 per TPa, so the bulk modulus is 1/(A′ + 2B′) = 21.7 GPa and the shear modulus 15/(4A′ − 4B′ + 3D′) = 8.9 GPa.

Hill's means of the two bounds are K = 26.2 GPa and G = 11.2 GPa. Young's modulus is then 9KG/(3K + G) = 29.4 GPa, and Poisson's ratio (3K − 2G)/(6K + 2G) = 0.313. The universal index of anisotropy comes from the ratios of the bounds, as 5 × 13.553/8.860 + 30.709/21.669 − 6 = 3.07, where an isotropic solid has 0. The bounds are so far apart that the means are only a rough guide.

Pugh's ratio K/G is 2.34. The larger it is, the more easily the crystal shears for its resistance to compression.

### How it depends on direction

Written with four indices, C_ijkl is the entry of Voigt's matrix, and S_ijkl is that of the compliance above, halved for each of its two pairs of indices that is a shear. Along a unit vector n, Young's modulus is 1/(S_ijkl n_i n_j n_k n_l), and the linear compressibility, by which a pressure shortens that direction, is S_ijkk n_i n_j. The shear modulus and Poisson's ratio also depend on a second direction at right angles, so the table has their ranges. The squares of the three sound speeds are the eigenvalues of C_ijkl n_j n_l over the density. The directions are those of the conventional cell.

| direction | Young's modulus (GPa) | linear compressibility (1/TPa) | shear modulus (GPa) | Poisson's ratio | sound speeds (km/s) |
| --- | --- | --- | --- | --- | --- |
| [1 0 0] | 17.4 | 21.49 | 6.0 to 15.6 | 0.20 to 0.42 | 1.41, 2.07, 3.24 |
| [0 1 0] | 23.3 | 26.86 | 4.8 to 14.7 | -0.02 to 0.40 | 1.11, 1.94, 2.74 |
| [0 0 1] | 79.5 | 3.64 | 8.2 to 14.7 | -0.08 to 0.79 | 1.55, 1.94, 5.09 |
| [1 1 0] | 16.1 | 23.52 | 7.8 to 12.5 | 0.10 to 0.52 | 1.52, 2.05, 2.95 |
| [1 0 1] | 34.1 | -0.70 | 7.1 to 13.5 | 0.28 to 0.74 | 1.57, 2.11, 4.32 |
| [1 0 −1] | 40.4 | 13.13 | 8.2 to 11.2 | 0.07 to 0.40 | 1.43, 1.84, 4.68 |
| [0 1 1] | 44.4 | 9.20 | 7.0 to 17.4 | 0.07 to 0.52 | 1.45, 2.06, 4.59 |
| [1 1 1] | 22.7 | 7.46 | 10.3 to 10.8 | 0.09 to 0.74 | 1.68, 2.02, 3.85 |
| [1 1 −1] | 34.6 | 14.79 | 7.5 to 12.8 | 0.08 to 0.41 | 1.38, 1.93, 4.46 |

Over all directions, given as Cartesian unit vectors, Young's modulus runs from 15.1 GPa along (0.71, 0.66, 0.25) to 80.1 GPa along (-0.56, 0.00, 0.83), and the linear compressibility runs from -2.24 per TPa along (-0.04, 0.00, 1.00) to 26.86 per TPa along (0.00, 1.00, 0.00). The shear modulus runs from 4.8 to 18.7 GPa, and Poisson's ratio from -0.08 to 1.02. It lengthens along one direction under pressure. For some directions of pull it widens sideways, with a negative Poisson's ratio.

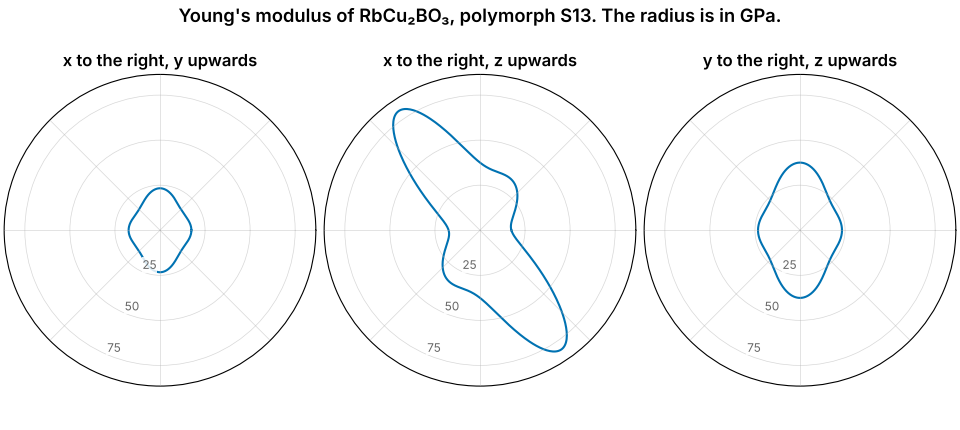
Young's modulus of polymorph S13 along each direction in the three Cartesian planes. An isotropic solid would give three equal circles. Over all directions, in these planes or not, it runs from 15.1 to 80.1 GPa.

### Sound and the Debye temperature

With the standard atomic masses, the cell's 1085.47 u in 462.99 Å³ make a density ρ of 3.893 g/cm³. In a polycrystal the longitudinal speed is √((K + 4G/3)/ρ) = 3.250 km/s and the transverse √(G/ρ) = 1.697 km/s. With these as v_l and v_t, Debye's mean speed is v = [(2/v_t³ + 1/v_l³)/3]^(−1/3) = 1.898 km/s. Averaging the single crystal's own 1/v³ over directions gives 1.775 km/s instead. With 28 atoms in the cell, Debye's wave number is k_D = (6π² N/V)^(1/3) = 1.5300 per Å, and the Debye temperature is ħ k_D v/k_B = 222 K. It governs the lattice's heat capacity at low temperatures, and ignores the optical branches.

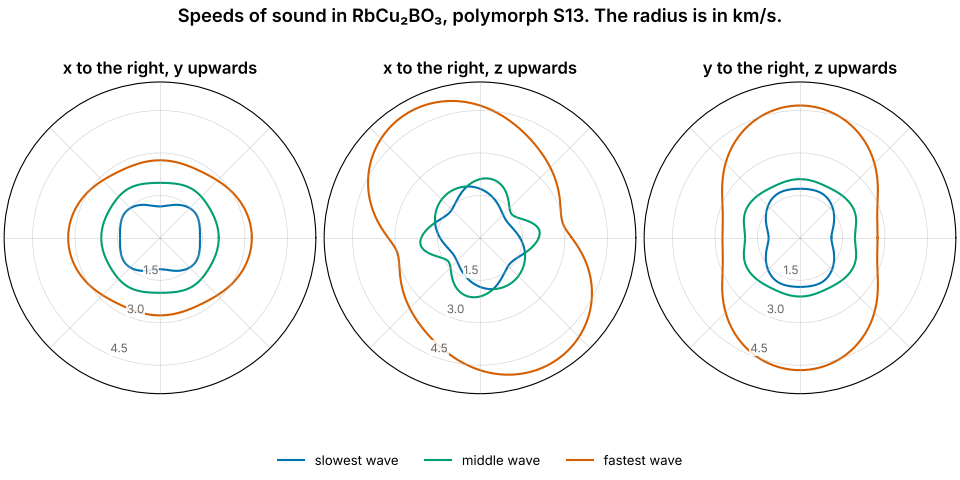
The phase speeds of the three sound waves of polymorph S13 along each direction in the three Cartesian planes. In these planes the slowest falls to 1.11 km/s, and the fastest reaches 5.10 km/s.

For error bars, the working above was repeated on 1,000 tensors. In each, every independent constant was shifted by a Gaussian draw with a standard deviation of 1.06 GPa. The noise in the pressure, 0.34 GPa, was drawn once for all the constants whose indices are both at most 3, and separately for each that has one such index. Half the range that holds the middle 68% of the results gives K = 26.2 ± 0.6 GPa, G = 11.2 ± 0.6 GPa, a Young's modulus of 29.4 ± 1.4 GPa, a Poisson's ratio of 0.313 ± 0.010, a longitudinal speed of 3.25 ± 0.04 km/s, a transverse speed of 1.70 ± 0.05 km/s and a Debye temperature of 222 ± 6 K. These leave out the uncertainty of Hill's mean itself, which the bounds put within ±4.5 GPa for K and ±2.3 GPa for G.

### Films

A film that is held to a substrate has an equal strain e in its plane and no stress on its faces. Its energy per volume is M e², where M is the plane's biaxial modulus, and its strain along the normal is proportional to e. The tensor gives these for the low-index planes:

| plane | biaxial modulus (GPa) | normal strain over e | energy at a misfit of 2% (meV/atom) |
| --- | --- | --- | --- |
| (1 0 0) | 49.7 | -1.14 | 2.1 |
| (0 1 0) | 88.8 | -0.84 | 3.7 |
| (0 0 1) | 26.5 | -0.70 | 1.1 |
| (1 1 0) | 55.0 | -1.22 | 2.3 |
| (1 0 1) | 33.5 | -0.78 | 1.4 |
| (1 0 −1) | 37.3 | -1.18 | 1.5 |
| (0 1 1) | 44.7 | -0.87 | 1.8 |
| (1 1 1) | 39.8 | -0.96 | 1.6 |
| (1 1 −1) | 52.3 | -1.16 | 2.2 |

### How far to trust it

These are the constants of a perfect crystal at 0 K without vibrations. Warming usually softens a crystal, and pores soften a polycrystal much more. No error bar here covers the functional's own error.

## Compression and biaxial strain of RbCu2BO3, polymorph S13

The elastic constants hold for small strains. These calculations go further, to see how the crystal stiffens under pressure, which of its bonds give way, and what it would cost to hold it to a substrate. They also follow its gap.

### The set-up

The settings and the unstrained structure are those of the elastic constants: VASP with plane waves up to 600 eV and r²SCAN+rVV10, in a cell of 28 atoms with a 3×3×2 k-mesh. There is no spin polarisation or spin–orbit coupling. Normal stresses first have the finite basis's offset taken off, which the strained cells put at 0.450 GPa, with tension positive, times the unstrained volume over the cell's own. The unstrained cell keeps a stress of 0.024 0.029 0.013 0.000 -0.003 0.000 GPa, with tension positive and in the order xx, yy, zz, yz, xz, xy. All pressures, stresses and energies here are counted from the unstrained cell's. A gap is the least over the k-mesh and the two k-points at which an earlier k-mesh had its band edges, so an edge that moved elsewhere, or to another k-point that was equivalent before the strain, would be missed. The k-points are in the calculated cell's reciprocal vectors. A relaxation starts from a guess in the open learned potential PET-OMat, as far as that stays near the start, and DFT takes it to forces under 10 meV/Å, or 20 after eight points. One that doesn't get there may end by repeating its best geometry. For each point the listings have VASP's last cycle, its energy in eV and its stress, and then the largest force. The stress is in kbar, in the order xx, yy, zz, xy, yz, zx, and is positive in compression, so a tenth of the mean of the first three is a pressure in GPa. The unstrained cell's last point was:

```
DAV:   5    -0.288801776694E+03    0.11212E-07   -0.18315E-07  1088   0.280E-03
   1 F= -.28880178E+03 E0= -.28880178E+03  d E =-.341359E-14
  in kB      -4.74111    -4.79168    -4.62753     0.00000     0.00000     0.02545
```

The levels, in eV, are:

```
on the mesh  k = 0.0000 0.0000 0.0000  highest filled 1.6330  lowest empty 3.8006
at an edge   k = 0.0000 0.0000 0.0000  highest filled 1.6329  lowest empty 3.8005
```

The gap is 3.8005 − 1.6330 = 2.1675 eV.

### Under pressure

At each pressure the cell and the atoms relax to the least enthalpy, E + PV. The cell keeps its atoms and whatever symmetry it has, so a transition that needs a larger or less symmetric one would not show. Space groups are those found within 0.01 Å.

At a target of -1.00 GPa the points were:

```
point 1
DAV:  26    -0.288801776097E+03   -0.97083E-06   -0.90261E-06  2144   0.146E-02
   1 F= -.28880178E+03 E0= -.28880178E+03  d E =-.341101E-17
  in kB      -4.95232    -4.99702    -4.84456     0.00000     0.00000     0.02522
  largest force 1.3 meV/Å
point 2
DAV:  19    -0.288775422192E+03   -0.70096E-06   -0.15776E-06  1280   0.108E-02
   1 F= -.28877542E+03 E0= -.28877542E+03  d E =-.205839E-18
  in kB     -12.11590   -10.74045   -13.04648     0.00000     0.00000     1.00141
  largest force 19.9 meV/Å
point 3
DAV:  18    -0.288725245224E+03    0.60871E-07   -0.28494E-06  1424   0.937E-03
   1 F= -.28872525E+03 E0= -.28872525E+03  d E =-.498296E-21
  in kB     -14.69323   -14.36726   -15.65182     0.00000     0.00000     0.32414
  largest force 26.3 meV/Å
point 4
DAV:  16    -0.288705547808E+03   -0.10651E-05   -0.12671E-05  2280   0.187E-02
   1 F= -.28870555E+03 E0= -.28870555E+03  d E =-.599980E-19
  in kB     -14.42276   -14.71821   -15.19408     0.00000     0.00000    -0.06783
  largest force 13.1 meV/Å
point 5
DAV:  18    -0.288676664063E+03    0.40809E-06   -0.30120E-06  1352   0.141E-02
   1 F= -.28867666E+03 E0= -.28867666E+03  d E =-.426726E-15
  in kB     -13.59328   -14.84635   -14.46380    -0.00000     0.00000    -0.06289
  largest force 42.1 meV/Å
point 6
DAV:  16    -0.288691050322E+03   -0.41216E-06   -0.99653E-07  1280   0.875E-03
   1 F= -.28869105E+03 E0= -.28869105E+03  d E =-.441364E-17
  in kB     -13.73671   -14.28828   -13.95917    -0.00000     0.00000    -0.15552
  largest force 16.0 meV/Å
point 7
DAV:  11    -0.288688571028E+03   -0.25898E-06   -0.10739E-05  2312   0.156E-02
   1 F= -.28868857E+03 E0= -.28868857E+03  d E =-.936723E-17
  in kB     -14.15762   -14.40056   -14.05205    -0.00000     0.00000    -0.01231
  largest force 5.4 meV/Å
```

The last point's cell, positions and forces are:

```
  volume of cell :      492.57
      direct lattice vectors                 reciprocal lattice vectors
    -0.000000000 -6.435552659  0.000000000     0.000000000 -0.155386810  0.000000000
    -8.275400034  0.000000000 -0.001516801    -0.120845162  0.000000000  0.027727276
    -2.122196832  0.000000000 -9.249275823     0.000019818 -0.000000000 -0.108121120

 POSITION                                       TOTAL-FORCE (eV/Angst)
 -----------------------------------------------------------------------------------
     -1.97068     -1.65069     -0.67652         0.000042      0.002220      0.002304
     -3.22812     -4.86847     -3.94887        -0.000042      0.002220     -0.002304
     -7.16947     -1.56709     -5.30192         0.000042     -0.002220      0.002304
     -8.42692     -4.78486     -8.57427        -0.000042     -0.002220     -0.002304
     -2.76994     -3.90770     -4.90690        -0.000871      0.000700      0.001488
     -4.55105     -0.68992     -8.96777         0.000871      0.000700     -0.001488
     -2.73824     -2.70743     -1.04560        -0.002778     -0.001932     -0.000640
     -9.67853     -5.02247     -8.09910        -0.001381     -0.000367     -0.000485
     -2.46056     -5.92520     -3.57980         0.002778     -0.001932      0.000640
     -5.91786     -1.80470     -5.77708         0.001381     -0.000367      0.000485
     -7.65936     -3.72813     -8.20520         0.002778      0.001932      0.000640
     -7.93704     -0.51035     -5.67099        -0.002778      0.001932     -0.000640
     -7.62765     -2.52785     -4.34389         0.000871     -0.000700     -0.001488
     -4.47973     -4.63086     -3.47371        -0.001381      0.000367     -0.000485
     -5.84655     -5.74563     -0.28302        -0.000871     -0.000700      0.001488
     -0.71906     -1.41308     -1.15169         0.001381      0.000367      0.000485
     -1.06110      0.00000     -4.62464         0.000000      0.000000     -0.000000
     -1.06110     -3.21778     -4.62464         0.000000      0.000000      0.000000
     -2.02351     -4.52999     -6.48117        -0.001764     -0.000832     -0.005064
     -5.29749     -1.31221     -7.39350         0.001764     -0.000832      0.005064
     -4.13770      0.00000     -0.00076         0.000000      0.000000      0.000000
     -4.13770     -3.21778     -0.00076         0.000000      0.000000      0.000000
     -5.10011     -5.12334     -1.85729        -0.001764      0.000832     -0.005064
     -8.37409     -1.90557     -2.76962         0.001764      0.000832      0.005064
     -6.18236     -4.66376     -5.79688         0.000892      0.000326      0.000130
     -9.41404     -1.44598     -8.07931        -0.000892      0.000326     -0.000130
     -0.98356     -4.98957     -1.17148         0.000892     -0.000326      0.000130
     -4.21524     -1.77179     -3.45391        -0.000892     -0.000326     -0.000130
 -----------------------------------------------------------------------------------
    total drift:                                0.000000     -0.000000      0.000000
```

The levels, in eV, are:

```
on the mesh  k = 0.0000 0.0000 0.0000  highest filled 1.2962  lowest empty 3.3907
at an edge   k = 0.0000 0.0000 0.0000  highest filled 1.2963  lowest empty 3.3907
```

The gap is 3.3907 − 1.2963 = 2.0944 eV.

At a target of 1.00 GPa the points were:

```
point 1
DAV:  17    -0.288749994111E+03    0.11173E-06   -0.12507E-05  2336   0.403E-02
   1 F= -.28874999E+03 E0= -.28874999E+03  d E =-.172539E-16
  in kB       3.35170     4.63429     3.26299     0.00000     0.00000    -0.27322
  largest force 45.8 meV/Å
point 2
DAV:  12    -0.288756522360E+03   -0.65440E-07   -0.55196E-06  2024   0.160E-02
   1 F= -.28875652E+03 E0= -.28875652E+03  d E =-.155678E-19
  in kB       3.96571     4.51456     4.45980     0.00000     0.00000     0.18250
  largest force 47.8 meV/Å
point 3
DAV:  12    -0.288754107843E+03   -0.27123E-06   -0.41306E-06  1656   0.119E-02
   1 F= -.28875411E+03 E0= -.28875411E+03  d E =-.454712E-19
  in kB       5.05004     4.97789     5.14064     0.00000     0.00000    -0.04155
  largest force 13.9 meV/Å
point 4
DAV:  11    -0.288752204712E+03    0.85639E-06   -0.52992E-06  1816   0.145E-02
   1 F= -.28875220E+03 E0= -.28875220E+03  d E =-.122747E-19
  in kB       5.27313     5.16248     5.39050     0.00000     0.00000    -0.00713
  largest force 2.6 meV/Å
```

The last point's cell, positions and forces are:

```
  volume of cell :      444.62
      direct lattice vectors                 reciprocal lattice vectors
     0.000000000 -6.076441464  0.000000000    -0.000000000 -0.164570005  0.000000000
    -7.806863086  0.000000000  0.010409491    -0.128056210  0.000000000  0.027157849
    -1.987166539  0.000000000 -9.369998875    -0.000142263 -0.000000000 -0.106693428

 POSITION                                       TOTAL-FORCE (eV/Angst)
 -----------------------------------------------------------------------------------
     -1.75562     -1.59305     -0.78262        -0.000319      0.001017      0.000829
     -3.14140     -4.63127     -3.89717         0.000319      0.001017     -0.000829
     -6.65263     -1.44517     -5.46242        -0.000319     -0.001017      0.000829
     -8.03841     -4.48339     -8.57697         0.000319     -0.001017     -0.000829
     -2.74648     -3.66556     -4.87264        -0.001366      0.000555     -0.000541
     -4.13770     -0.62734     -9.17715         0.001366      0.000555      0.000541
     -2.59122     -2.58651     -1.17068        -0.002058     -0.001228     -0.000955
     -9.30943     -4.63819     -8.12764        -0.001119     -0.000941     -0.000403
     -2.30579     -5.62473     -3.50912         0.002058     -0.001228      0.000955
     -5.38162     -1.59997     -5.91174         0.001119     -0.000941      0.000403
     -7.20281     -3.48994     -8.18891         0.002058      0.001228      0.000955
     -7.48824     -0.45171     -5.85047        -0.002058      0.001228     -0.000955
     -7.04755     -2.41088     -4.48695         0.001366     -0.000555      0.000541
     -4.41241     -4.47647     -3.44785        -0.001119      0.000941     -0.000403
     -5.65633     -5.44910     -0.18244        -0.001366     -0.000555     -0.000541
     -0.48460     -1.43825     -1.23195         0.001119      0.000941      0.000403
     -0.99358      0.00000     -4.68500        -0.000000     -0.000000     -0.000000
     -0.99358     -3.03822     -4.68500        -0.000000     -0.000000      0.000000
     -2.08525     -4.24867     -6.49071        -0.001652      0.000912     -0.000783
     -4.79893     -1.21044     -7.55909         0.001652      0.000912      0.000783
     -3.90343      0.00000      0.00520        -0.000000     -0.000000     -0.000000
     -3.90343     -3.03822      0.00520        -0.000000     -0.000000     -0.000000
     -4.99510     -4.86600     -1.80050        -0.001652     -0.000912     -0.000783
     -7.70878     -1.82778     -2.86888         0.001652     -0.000912      0.000783
     -5.63338     -4.42514     -5.98709        -0.000085     -0.000771      0.001000
     -9.05766     -1.38692     -8.05230         0.000085     -0.000771     -0.001000
     -0.73637     -4.68952     -1.30729        -0.000085      0.000771      0.001000
     -4.16065     -1.65130     -3.37250         0.000085      0.000771     -0.001000
 -----------------------------------------------------------------------------------
    total drift:                                0.000000     -0.000000      0.000000
```

The levels, in eV, are:

```
on the mesh  k = 0.0000 0.0000 0.0000  highest filled 1.8700  lowest empty 4.0897
at an edge   k = 0.0000 0.0000 0.0000  highest filled 1.8699  lowest empty 4.0897
```

The gap is 4.0897 − 1.8700 = 2.2197 eV.

At a target of 3.00 GPa the points were:

```
point 1
DAV:  22    -0.288489232853E+03    0.12493E-05   -0.37810E-06  1792   0.144E-02
   1 F= -.28848923E+03 E0= -.28848923E+03  d E =-.115017E-14
  in kB      20.55718    22.26988    19.15155     0.00000     0.00000    -0.66002
  largest force 56.6 meV/Å
point 2
DAV:  14    -0.288458350068E+03   -0.16385E-06   -0.20199E-06  1296   0.154E-02
   1 F= -.28845835E+03 E0= -.28845835E+03  d E =-.164257E-14
  in kB      23.76679    24.31006    23.55195     0.00000     0.00000     0.29096
  largest force 56.5 meV/Å
point 3
DAV:  11    -0.288453943851E+03    0.44315E-06   -0.57462E-06  2008   0.208E-02
   1 F= -.28845394E+03 E0= -.28845394E+03  d E =-.157132E-13
  in kB      24.80298    24.46783    24.71123     0.00000     0.00000    -0.10461
  largest force 17.7 meV/Å
point 4
DAV:  12    -0.288441384154E+03   -0.15280E-06   -0.29134E-06  1448   0.124E-02
   1 F= -.28844138E+03 E0= -.28844138E+03  d E =-.266672E-14
  in kB      25.87269    25.58624    26.04139     0.00000     0.00000     0.00128
  largest force 8.1 meV/Å
point 5
DAV:  13    -0.288450329090E+03   -0.12643E-06   -0.39345E-06  1590   0.110E-02
   1 F= -.28845033E+03 E0= -.28845033E+03  d E =-.887964E-14
  in kB      25.33031    25.15704    25.41738     0.00000     0.00000     0.02366
  largest force 5.5 meV/Å
point 6
DAV:   9    -0.288448873845E+03   -0.21122E-06   -0.19290E-06  1286   0.103E-02
   1 F= -.28844887E+03 E0= -.28844887E+03  d E =-.673181E-14
  in kB      24.60028    24.74614    24.99970     0.00000     0.00000     0.19231
  largest force 26.9 meV/Å
point 7
DAV:   7    -0.288450277306E+03    0.21048E-06   -0.55150E-06  1868   0.313E-02
   1 F= -.28845028E+03 E0= -.28845028E+03  d E =-.105387E-13
  in kB      25.02355    25.01289    25.20575     0.00000     0.00000     0.06681
  largest force 7.0 meV/Å
```

The last point's cell, positions and forces are:

```
  volume of cell :      419.40
      direct lattice vectors                 reciprocal lattice vectors
     0.000000000 -5.878311667 -0.000000000     0.000000000 -0.170116873  0.000000000
    -7.656242069 -0.000000000  0.037645486    -0.130480396 -0.000000000  0.026842644
    -1.915147801 -0.000000000 -9.309412407    -0.000527638  0.000000000 -0.107309619

 POSITION                                       TOTAL-FORCE (eV/Angst)
 -----------------------------------------------------------------------------------
     -1.67783     -1.56432     -0.79818        -0.001064     -0.002537     -0.001047
     -3.10787     -4.50347     -3.83771         0.001064     -0.002537      0.001047
     -6.46352     -1.37484     -5.43406        -0.001064      0.002537     -0.001047
     -7.89356     -4.31399     -8.47359         0.001064      0.002537      0.001047
     -2.72578     -3.52746     -4.80235        -0.000289     -0.000761     -0.000706
     -3.97506     -0.58830     -9.14295         0.000289     -0.000761      0.000706
     -2.53489     -2.53455     -1.19346         0.002568      0.004713      0.004487
     -9.17669     -4.42801     -8.05151         0.003693     -0.002213     -0.000305
     -2.25080     -5.47371     -3.44242        -0.002568      0.004713     -0.004487
     -5.18039     -1.48885     -5.85614        -0.003693     -0.002213      0.000305
     -7.03650     -3.34376     -8.07831        -0.002568     -0.004713     -0.004487
     -7.32059     -0.40460     -5.82934         0.002568     -0.004713      0.004487
     -6.84561     -2.35086     -4.46942         0.000289      0.000761      0.000706
     -4.39100     -4.38946     -3.41562         0.003693      0.002213     -0.000305
     -5.59633     -5.29001     -0.12882        -0.000289      0.000761     -0.000706
     -0.39470     -1.45030     -1.22026        -0.003693      0.002213      0.000305
     -0.95757     -0.00000     -4.65471         0.000000      0.000000      0.000000
     -0.95757     -2.93916     -4.65471         0.000000      0.000000      0.000000
     -2.09701     -4.09620     -6.43336        -0.000293      0.000178      0.001318
     -4.60383     -1.15704     -7.51193         0.000293      0.000178     -0.001318
     -3.82812     -0.00000      0.01882         0.000000      0.000000      0.000000
     -3.82812     -2.93916      0.01882         0.000000      0.000000      0.000000
     -4.96756     -4.72127     -1.75983        -0.000293     -0.000178      0.001318
     -7.47438     -1.78212     -2.83840         0.000293     -0.000178     -0.001318
     -5.44005     -4.27989     -5.98710         0.001094      0.000887      0.000362
     -8.91703     -1.34074     -7.92055        -0.001094      0.000887     -0.000362
     -0.65436     -4.53757     -1.35121         0.001094     -0.000887      0.000362
     -4.13134     -1.59842     -3.28467        -0.001094     -0.000887     -0.000362
 -----------------------------------------------------------------------------------
    total drift:                                0.000000      0.000000      0.000000
```

The levels, in eV, are:

```
on the mesh  k = 0.0000 0.0000 0.0000  highest filled 2.2424  lowest empty 4.5338
at an edge   k = 0.0000 0.0000 0.0000  highest filled 2.2423  lowest empty 4.5337
```

The gap is 4.5337 − 2.2424 = 2.2913 eV.

At a target of 5.00 GPa the points were:

```
point 1
DAV:  24    -0.288108192748E+03    0.41544E-06   -0.25328E-06  1408   0.135E-02
   1 F= -.28810819E+03 E0= -.28810819E+03  d E =-.906240E-11
  in kB      38.89429    40.59904    37.23854     0.00000     0.00000    -0.88251
  largest force 61.2 meV/Å
point 2
DAV:  13    -0.288019983538E+03   -0.85531E-06   -0.12350E-05  1928   0.331E-02
   1 F= -.28801998E+03 E0= -.28801998E+03  d E =-.525749E-19
  in kB      43.80179    43.82491    43.27424     0.00000     0.00000     0.09486
  largest force 48.6 meV/Å
point 3
DAV:  12    -0.288008929515E+03    0.11434E-05   -0.38690E-06  1560   0.151E-02
   1 F= -.28800893E+03 E0= -.28800893E+03  d E =-.675316E-19
  in kB      45.10350    44.79976    45.05439     0.00000     0.00000    -0.04321
  largest force 18.6 meV/Å
point 4
DAV:   8    -0.288007406383E+03   -0.50614E-06   -0.11669E-05  1984   0.382E-02
   1 F= -.28800741E+03 E0= -.28800741E+03  d E =-.487393E-19
  in kB      45.01827    44.79577    45.07354     0.00000     0.00000     0.00843
  largest force 3.3 meV/Å
```

The last point's cell, positions and forces are:

```
  volume of cell :      401.41
      direct lattice vectors                 reciprocal lattice vectors
     0.000000000 -5.742631277  0.000000000     0.000000000 -0.174136202  0.000000000
    -7.570112367 -0.000000000  0.065099530    -0.131869591  0.000000000  0.026611207
    -1.860130909 -0.000000000 -9.217721795    -0.000931320 -0.000000000 -0.108298736

 POSITION                                       TOTAL-FORCE (eV/Angst)
 -----------------------------------------------------------------------------------
     -1.62617     -1.54735     -0.79400        -0.000449      0.000213      0.000826
     -3.08895     -4.41867     -3.78231         0.000449      0.000213     -0.000826
     -6.34129     -1.32396     -5.37031        -0.000449     -0.000213      0.000826
     -7.80407     -4.19528     -8.35862         0.000449     -0.000213     -0.000826
     -2.70579     -3.42950     -4.72803        -0.000320     -0.000032      0.001773
     -3.86947     -0.55819     -9.06600         0.000320     -0.000032     -0.001773
     -2.48920     -2.51053     -1.18819        -0.000648     -0.003123     -0.000682
     -9.09508     -4.28625     -7.95938        -0.002447     -0.000372      0.000200
     -2.22592     -5.38185     -3.38812         0.000648     -0.003123      0.000682
     -5.05029     -1.41493     -5.76955         0.002447     -0.000372     -0.000200
     -6.94104     -3.23210     -7.96443         0.000648      0.003123      0.000682
     -7.20432     -0.36078     -5.76451        -0.000648      0.003123     -0.000682
     -6.72446     -2.31313     -4.42459         0.000320      0.000032     -0.001773
     -4.37996     -4.32770     -3.38307        -0.002447      0.000372      0.000200
     -5.56078     -5.18444     -0.08662        -0.000320      0.000032      0.001773
     -0.33516     -1.45638     -1.19324         0.002447      0.000372     -0.000200
     -0.93007     -0.00000     -4.60886        -0.000000      0.000000     -0.000000
     -0.93007     -2.87132     -4.60886        -0.000000      0.000000     -0.000000
     -2.10252     -3.99487     -6.36631         0.001631      0.000114     -0.001144
     -4.47273     -1.12356     -7.42772        -0.001631      0.000114      0.001144
     -3.78506     -0.00000      0.03255        -0.000000      0.000000     -0.000000
     -3.78506     -2.87132      0.03255        -0.000000      0.000000     -0.000000
     -4.95751     -4.61907     -1.72490         0.001631     -0.000114     -0.001144
     -7.32772     -1.74776     -2.78631        -0.001631     -0.000114      0.001144
     -5.31881     -4.17141     -5.95989        -0.000913     -0.000823     -0.000575
     -8.82655     -1.30009     -7.76905         0.000913     -0.000823      0.000575
     -0.60369     -4.44254     -1.38358        -0.000913      0.000823     -0.000575
     -4.11143     -1.57122     -3.19274         0.000913      0.000823      0.000575
 -----------------------------------------------------------------------------------
    total drift:                               -0.000000      0.000000     -0.000000
```

The levels, in eV, are:

```
on the mesh  k = 0.0000 0.0000 0.0000  highest filled 2.5428  lowest empty 4.8887
at an edge   k = 0.0000 0.0000 0.0000  highest filled 2.5428  lowest empty 4.8886
```

The gap is 4.8886 − 2.5428 = 2.3458 eV.

At a target of 7.00 GPa the points were:

```
point 1
DAV:  22    -0.287619445443E+03    0.13053E-05   -0.20704E-06  1288   0.113E-02
   1 F= -.28761945E+03 E0= -.28761945E+03  d E =-.295240E-11
  in kB      55.94701    58.87588    55.41021     0.00000     0.00000    -0.59214
  largest force 77.8 meV/Å
point 2
DAV:  16    -0.287459648134E+03    0.52525E-06   -0.14947E-06  1256   0.135E-02
   1 F= -.28745965E+03 E0= -.28745965E+03  d E =-.112320E-18
  in kB      63.46782    64.12034    63.61543     0.00000     0.00000     0.30898
  largest force 33.7 meV/Å
point 3
DAV:  10    -0.287462028363E+03    0.46026E-06   -0.60421E-06  1976   0.160E-02
   1 F= -.28746203E+03 E0= -.28746203E+03  d E =-.114883E-18
  in kB      64.83068    64.47378    64.68366     0.00000     0.00000    -0.14969
  largest force 15.0 meV/Å
point 4
DAV:   9    -0.287454048837E+03   -0.68131E-06   -0.18230E-06  1328   0.202E-02
   1 F= -.28745405E+03 E0= -.28745405E+03  d E =-.578960E-19
  in kB      65.30030    65.14079    65.41406     0.00000     0.00000     0.01592
  largest force 8.3 meV/Å
point 5
DAV:  12    -0.287452727237E+03   -0.53261E-06   -0.33016E-06  1440   0.137E-02
   1 F= -.28745273E+03 E0= -.28745273E+03  d E =-.527667E-19
  in kB      62.55616    63.02849    63.48346     0.00000     0.00000     0.52504
  largest force 58.4 meV/Å
point 6
DAV:  12    -0.287461174547E+03    0.19703E-07   -0.31336E-06  1520   0.242E-02
   1 F= -.28746117E+03 E0= -.28746117E+03  d E =-.108361E-18
  in kB      64.17310    64.24681    64.38318     0.00000     0.00000     0.08365
  largest force 8.6 meV/Å
```

The last point's cell, positions and forces are:

```
  volume of cell :      386.71
      direct lattice vectors                 reciprocal lattice vectors
     0.000000000 -5.633848156 -0.000000000    -0.000000000 -0.177498572  0.000000000
    -7.512995464  0.000000000  0.089901044    -0.132785983 -0.000000000  0.026468122
    -1.816787970  0.000000000 -9.114510651    -0.001309736  0.000000000 -0.109454092

 POSITION                                       TOTAL-FORCE (eV/Angst)
 -----------------------------------------------------------------------------------
     -1.58420     -1.54334     -0.78243        -0.000945     -0.002433     -0.001143
     -3.08069     -4.36026     -3.72988         0.000945     -0.002433      0.001143
     -6.24910     -1.27359     -5.29473        -0.000945      0.002433     -0.001143
     -7.74558     -4.09051     -8.24218         0.000945      0.002433      0.001143
     -2.68854     -3.35275     -4.64815        -0.001121     -0.001059     -0.001944
     -3.79314     -0.53583     -8.97867         0.001121     -0.001059      0.001944
     -2.44679     -2.50718     -1.17168         0.000722      0.008285      0.002142
     -9.04418     -4.16388     -7.86666         0.001875     -0.001633      0.001103
     -2.21810     -5.32410     -3.34062        -0.000722      0.008285     -0.002142
     -4.95049     -1.34696     -5.67025        -0.001875     -0.001633     -0.001103
     -6.88299     -3.12667     -7.85293        -0.000722     -0.008285     -0.002142
     -7.11168     -0.30975     -5.68398         0.000722     -0.008285      0.002142
     -6.64125     -2.28110     -4.37646         0.001121      0.001059      0.001944
     -4.37929     -4.28689     -3.35436         0.001875      0.001633      0.001103
     -5.53664     -5.09802     -0.04594        -0.001121      0.001059     -0.001944
     -0.28560     -1.46997     -1.15795        -0.001875      0.001633     -0.001103
     -0.90839      0.00000     -4.55726         0.000000     -0.000000      0.000000
     -0.90839     -2.81692     -4.55726         0.000000     -0.000000      0.000000
     -2.10976     -3.90957     -6.29625         0.001448      0.000011     -0.000033
     -4.37192     -1.09264     -7.33057        -0.001448      0.000011      0.000033
     -3.75650      0.00000      0.04495         0.000000     -0.000000      0.000000
     -3.75650     -2.81692      0.04495         0.000000     -0.000000      0.000000
     -4.95786     -4.54121     -1.69404         0.001448     -0.000011     -0.000033
     -7.22003     -1.72428     -2.72836        -0.001448     -0.000011      0.000033
     -5.22857     -4.07151     -5.92868        -0.000073      0.000274      0.001532
     -8.76610     -1.25459     -7.60824         0.000073      0.000274     -0.001532
     -0.56368     -4.37926     -1.41637        -0.000073     -0.000274      0.001532
     -4.10121     -1.56234     -3.09593         0.000073     -0.000274     -0.001532
 -----------------------------------------------------------------------------------
    total drift:                                0.000000      0.000000      0.000000
```

The levels, in eV, are:

```
on the mesh  k = 0.0000 0.0000 0.0000  highest filled 2.8095  lowest empty 5.2042
at an edge   k = 0.0000 0.0000 0.0000  highest filled 2.8097  lowest empty 5.2043
```

The gap is 5.2042 − 2.8097 = 2.3945 eV.

Together, the points are:

| pressure (GPa) | volume (Å³/atom) | energy (meV/atom) | a, b, c (Å) | space group | gap (eV) | B–O (Å) | Cu–O (Å) | Rb–O (Å) |
| --- | --- | --- | --- | --- | --- | --- | --- | --- |
| -0.975 | 17.592 | 4.04 | 8.2754, 6.4356, 11.1078 | P21/c | 2.094 | 1.3830 | 1.8335 | 3.1089 |
| 0.000 | 16.535 | 0.00 | 7.9548, 6.2153, 11.0754 | P21/c | 2.167 | 1.3814 | 1.8324 | 3.0088 |
| 1.018 | 15.879 | 1.77 | 7.8069, 6.0764, 11.0391 | P21/c | 2.220 | 1.3801 | 1.8308 | 2.9506 |
| 3.027 | 14.979 | 12.55 | 7.6563, 5.8783, 10.9694 | P21/c | 2.291 | 1.3779 | 1.8275 | 2.8736 |
| 5.037 | 14.336 | 28.37 | 7.5704, 5.7426, 10.8984 | P21/c | 2.346 | 1.3758 | 1.8242 | 2.8216 |
| 6.988 | 13.811 | 47.88 | 7.5135, 5.6338, 10.8244 | P21/c | 2.394 | 1.3743 | 1.8214 | 2.7816 |

By 6.99 GPa the crystal's lengths have changed by -5.82% on average, and its mean bond lengths by -0.51% for B–O, -0.60% for Cu–O and -7.55% for Rb–O. The columns of bonds follow the same pairs of atoms at every pressure, those that at rest are within 1.2 times an atom's nearest distance and under 1 Å longer than the sum of the covalent radii, or else under 1.1 times that sum, counting only a cation's distances to anions.

The Birch–Murnaghan equation of third order is P = (3K/2)(x⁷ − x⁵)[1 + (3/4)(K′ − 4)(x² − 1)], with x = (V₀/V)^(1/3). With V₀ held at 16.535 Å³/atom, a fit to 6 points gives K = 21.5 ± 0.9 GPa and K′ = 6.82 ± 0.63, where the error bars are the standard errors of the fit. It returns the pressures -1.078 0.000 1.000 2.969 4.953 7.058 GPa, and misses none by more than 0.102. The same equation fitted to the energies, with V₀ free, gives V₀ = 16.516 Å³/atom, K = 22.1 GPa and K′ = 6.63. A single crystal under pressure has the same stress everywhere, so K should equal Reuss's bound from the elastic tensor, which is 21.7 GPa.

The parabola through the three points nearest to zero pressure gives the gap a slope of +63.4 ± 9.6 meV/GPa. Against the logarithm of the volume the slope, which is the gap's deformation potential, is -1.25 ± 0.03 eV. The error bar is the largest change as further points join the fit.

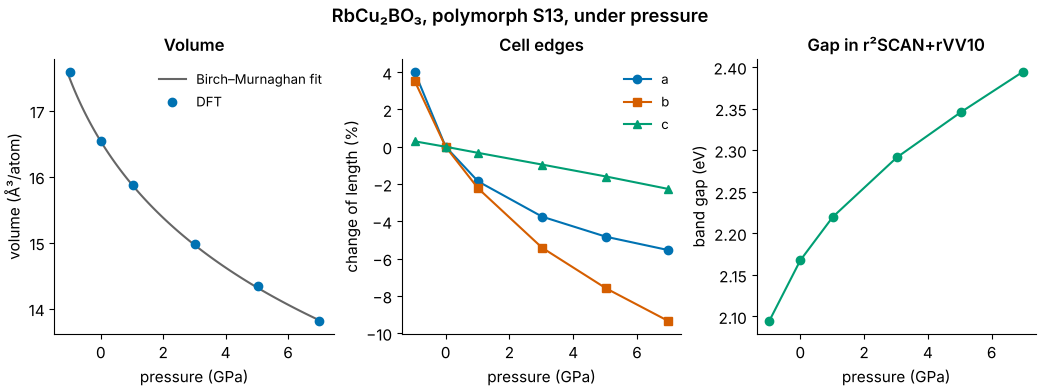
The volume of polymorph S13 against pressure (left), and the change in its cell's edges (middle) and its gap in DFT (right). That is the conventional P21/c cell of these runs, whose a, b and c at rest are 7.95, 6.22 and 11.08 Å. At 6.99 GPa the volume is 16.5% smaller than at rest.

### As a strained film

The (0 0 1) planes are the lattice's most widely spaced, with the normal (0.00, 0.00, 1.00), and are the one orientation tried for a film. That plane is stretched or squeezed equally in all directions, as a substrate would hold it, with a positive misfit for a stretch, while the atoms, the thickness and the tilt of the cell's third axis relax. The cell is bulk crystal, with no surface or interface.

At a misfit of -3.0% the points were:

```
point 1
DAV:  17    -0.288716609623E+03   -0.16367E-06   -0.38391E-06  1648   0.148E-02
   1 F= -.28871661E+03 E0= -.28871661E+03  d E =-.254448E-14
  in kB       1.25249     4.05244    -7.38068     0.00000     0.00000    -0.39434
  largest force 59.6 meV/Å
point 2
DAV:  14    -0.288724008137E+03    0.89497E-06   -0.86049E-06  2088   0.317E-02
   1 F= -.28872401E+03 E0= -.28872401E+03  d E =-.191379E-14
  in kB       3.53068     7.08099    -5.57744     0.00000     0.00000     0.69510
  largest force 61.5 meV/Å
point 3
DAV:  12    -0.288727244062E+03   -0.24292E-06   -0.37680E-06  1768   0.186E-02
   1 F= -.28872724E+03 E0= -.28872724E+03  d E =-.146035E-30
  in kB       4.47410     6.80549    -4.74716     0.00000     0.00000    -0.09724
  largest force 16.5 meV/Å
point 4
DAV:   8    -0.288727223316E+03   -0.80690E-06   -0.74376E-06  1864   0.237E-02
   1 F= -.28872722E+03 E0= -.28872722E+03  d E =-.585768E-30
  in kB       4.14664     6.45202    -4.77028     0.00000     0.00000    -0.01228
  largest force 5.7 meV/Å
```

The last point's cell, positions and forces are:

```
  volume of cell :      445.02
      direct lattice vectors                 reciprocal lattice vectors
     0.000000000 -6.028842600  0.000000000     0.000000000 -0.165869316  0.000000000
    -7.715884412 -0.000000000 -0.031631119    -0.129714658  0.000000000  0.027292909
    -2.014623181 -0.000000000 -9.574873841     0.000428519  0.000000000 -0.104530182

 POSITION                                       TOTAL-FORCE (eV/Angst)
 -----------------------------------------------------------------------------------
     -1.73703     -1.58891     -0.83743         0.000099      0.000970      0.001339
     -3.12822     -4.60333     -3.96582        -0.000099      0.000970     -0.001339
     -6.60228     -1.42551     -5.64068         0.000099     -0.000970      0.001339
     -7.99348     -4.43994     -8.76908        -0.000099     -0.000970     -0.001339
     -2.75648     -3.65953     -4.97380        -0.000163      0.000614     -0.000858
     -4.12340     -0.64511     -9.40433         0.000163      0.000614      0.000858
     -2.59633     -2.55455     -1.24456         0.003061     -0.004658      0.001193
     -9.26350     -4.58074     -8.31012        -0.002698     -0.003899     -0.000081
     -2.26893     -5.56897     -3.55869        -0.003061     -0.004658     -0.001193
     -5.33226     -1.56631     -6.09964         0.002698     -0.003899      0.000081
     -7.13418     -3.47429     -8.36195        -0.003061      0.004658     -0.001193
     -7.46158     -0.45987     -6.04781         0.003061      0.004658      0.001193
     -6.97403     -2.36931     -4.63271         0.000163     -0.000614      0.000858
     -4.39825     -4.46253     -3.50687        -0.002698      0.003899     -0.000081
     -5.60711     -5.38373     -0.20218        -0.000163     -0.000614     -0.000858
     -0.46701     -1.44811     -1.29638         0.002698      0.003899      0.000081
     -1.00731     -0.00000     -4.78744        -0.000000      0.000000      0.000000
     -1.00731     -3.01442     -4.78744        -0.000000      0.000000      0.000000
     -2.09682     -4.21972     -6.60658         0.004085     -0.000382     -0.000578
     -4.78305     -1.20529     -7.77154        -0.004085     -0.000382      0.000578
     -3.85794     -0.00000     -0.01582        -0.000000      0.000000      0.000000
     -3.85794     -3.01442     -0.01582        -0.000000      0.000000      0.000000
     -4.94745     -4.82355     -1.83496         0.004085      0.000382     -0.000578
     -7.63368     -1.80913     -2.99992        -0.004085      0.000382      0.000578
     -5.57832     -4.39396     -6.12691        -0.001080     -0.000585      0.000342
     -9.01744     -1.37954     -8.28285         0.001080     -0.000585     -0.000342
     -0.71306     -4.64931     -1.32366        -0.001080      0.000585      0.000342
     -4.15219     -1.63489     -3.47960         0.001080      0.000585     -0.000342
 -----------------------------------------------------------------------------------
    total drift:                               -0.000000      0.000000     -0.000000
```

The levels, in eV, are:

```
on the mesh  k = 0.0000 0.0000 0.0000  highest filled 1.8883  lowest empty 4.0709
at an edge   k = 0.0000 0.0000 0.0000  highest filled 1.8885  lowest empty 4.0709
```

The gap is 4.0709 − 1.8885 = 2.1824 eV.

At a misfit of -1.5% the points were:

```
point 1
DAV:  22    -0.288784281688E+03   -0.40371E-06   -0.59189E-06  1888   0.200E-02
   1 F= -.28878428E+03 E0= -.28878428E+03  d E =-.956685E-20
  in kB      -2.06744    -0.80924    -5.53544     0.00000     0.00000    -0.24207
  largest force 33.3 meV/Å
point 2
DAV:  12    -0.288785995655E+03   -0.91619E-06   -0.14344E-06  1360   0.149E-02
   1 F= -.28878600E+03 E0= -.28878600E+03  d E =-.419053E-21
  in kB      -1.07913     0.22279    -5.14446     0.00000     0.00000     0.02186
  largest force 21.1 meV/Å
point 3
DAV:   8    -0.288786650157E+03    0.26263E-07   -0.44270E-06  1880   0.212E-02
   1 F= -.28878665E+03 E0= -.28878665E+03  d E =-.150604E-20
  in kB      -1.03711     0.05185    -4.75018     0.00000     0.00000    -0.01707
  largest force 4.3 meV/Å
```

The last point's cell, positions and forces are:

```
  volume of cell :      454.08
      direct lattice vectors                 reciprocal lattice vectors
     0.000000000 -6.122072100  0.000000000     0.000000000 -0.163343388  0.000000000
    -7.835399826  0.000000000 -0.019402956    -0.127693702  0.000000000  0.027377643
    -2.030623185  0.000000000 -9.471150989     0.000261598  0.000000000 -0.105639875

 POSITION                                       TOTAL-FORCE (eV/Angst)
 -----------------------------------------------------------------------------------
     -1.77980     -1.60173     -0.79962         0.000265      0.001304      0.000930
     -3.15322     -4.66277     -3.94565        -0.000265      0.001304     -0.000930
     -6.71281     -1.45930     -5.54490         0.000265     -0.001304      0.000930
     -8.08623     -4.52034     -8.69093        -0.000265     -0.001304     -0.000930
     -2.76082     -3.70813     -4.93573        -0.000296     -0.000461     -0.000580
     -4.20282     -0.64710     -9.28070         0.000296     -0.000461      0.000580
     -2.61544     -2.59424     -1.19184        -0.001834     -0.003782     -0.000977
     -9.35291     -4.68414     -8.22962        -0.002655     -0.001354      0.000574
     -2.31757     -5.65528     -3.55344         0.001834     -0.003782      0.000977
     -5.44613     -1.62311     -6.00621         0.002655     -0.001354     -0.000574
     -7.25058     -3.52783     -8.29871         0.001834      0.003782      0.000977
     -7.54845     -0.46679     -5.93712        -0.001834      0.003782     -0.000977
     -7.10521     -2.41394     -4.55483         0.000296      0.000461      0.000580
     -4.41989     -4.49896     -3.48435        -0.002655      0.001354      0.000574
     -5.66321     -5.47498     -0.20985        -0.000296      0.000461     -0.000580
     -0.51312     -1.43793     -1.26093         0.002655      0.001354     -0.000574
     -1.01531      0.00000     -4.73558        -0.000000     -0.000000      0.000000
     -1.01531     -3.06104     -4.73558        -0.000000     -0.000000      0.000000
     -2.08772     -4.28753     -6.55481        -0.000499     -0.000843     -0.000361
     -4.87592     -1.22650     -7.66161         0.000499     -0.000843      0.000361
     -3.91770      0.00000     -0.00970        -0.000000     -0.000000      0.000000
     -3.91770     -3.06104     -0.00970        -0.000000     -0.000000      0.000000
     -4.99011     -4.89558     -1.82894        -0.000499      0.000843     -0.000361
     -7.77831     -1.83454     -2.93574         0.000499      0.000843      0.000361
     -5.68972     -4.45771     -6.04355        -0.000008      0.000492     -0.002137
     -9.10931     -1.39667     -8.19228         0.000008      0.000492      0.002137
     -0.75671     -4.72540     -1.29827        -0.000008     -0.000492     -0.002137
     -4.17630     -1.66436     -3.44700         0.000008     -0.000492      0.002137
 -----------------------------------------------------------------------------------
    total drift:                                0.000000     -0.000000      0.000000
```

The levels, in eV, are:

```
on the mesh  k = 0.0000 0.0000 0.0000  highest filled 1.7553  lowest empty 3.9319
at an edge   k = 0.0000 0.0000 0.0000  highest filled 1.7552  lowest empty 3.9319
```

The gap is 3.9319 − 1.7553 = 2.1766 eV.

At a misfit of +1.5% the points were:

```
point 1
DAV:  21    -0.288780118704E+03   -0.14585E-07   -0.52714E-06  2032   0.219E-02
   1 F= -.28878012E+03 E0= -.28878012E+03  d E =-.101804E-19
  in kB      -6.04124    -6.91445    -3.52210     0.00000     0.00000     0.39391
  largest force 32.1 meV/Å
point 2
DAV:  15    -0.288782631801E+03   -0.11488E-06   -0.81090E-06  2376   0.162E-02
   1 F= -.28878263E+03 E0= -.28878263E+03  d E =-.649066E-13
  in kB      -8.14600    -9.38168    -4.71462     0.00000     0.00000     0.27738
  largest force 40.0 meV/Å
point 3
DAV:   9    -0.288783563966E+03   -0.74652E-06   -0.58798E-06  2064   0.183E-02
   1 F= -.28878356E+03 E0= -.28878356E+03  d E =-.687543E-11
  in kB      -7.37565    -8.45599    -4.63797     0.00000     0.00000     0.03957
  largest force 6.4 meV/Å
```

The last point's cell, positions and forces are:

```
  volume of cell :      471.42
      direct lattice vectors                 reciprocal lattice vectors
     0.000000000 -6.308531100  0.000000000     0.000000000 -0.158515506  0.000000000
    -8.073959209 -0.000000000  0.022989459    -0.123777171  0.000000000  0.027324252
    -2.041887102 -0.000000000 -9.249622388    -0.000307642 -0.000000000 -0.108044609

 POSITION                                       TOTAL-FORCE (eV/Angst)
 -----------------------------------------------------------------------------------
     -1.87216     -1.62451     -0.70611        -0.000047      0.001588      0.002115
     -3.18576     -4.77878     -3.90720         0.000047      0.001588     -0.002115
     -6.93008     -1.52975     -5.31943        -0.000047     -0.001588      0.002115
     -8.24369     -4.68402     -8.52052         0.000047     -0.001588     -0.002115
     -2.75234     -3.81107     -4.86699         0.000204      0.000446      0.000552
     -4.34748     -0.65681     -8.99595        -0.000204      0.000446     -0.000552
     -2.66190     -2.66412     -1.07308        -0.001277     -0.004487     -0.004407
     -9.49997     -4.89481     -8.05016        -0.002862     -0.002493      0.000269
     -2.39603     -5.81838     -3.54024         0.001277     -0.004487      0.004407
     -5.67380     -1.74055     -5.78979         0.002862     -0.002493     -0.000269
     -7.45395     -3.64441     -8.15356         0.001277      0.004487      0.004407
     -7.71982     -0.49015     -5.68639        -0.001277      0.004487     -0.004407
     -7.36351     -2.49746     -4.35965        -0.000204     -0.000446     -0.000552
     -4.44204     -4.56798     -3.43684        -0.002862      0.002493      0.000269
     -5.76837     -5.65172     -0.23068         0.000204     -0.000446      0.000552
     -0.61588     -1.41372     -1.17647         0.002862      0.002493     -0.000269
     -1.02094     -0.00000     -4.62481        -0.000000      0.000000      0.000000
     -1.02094     -3.15427     -4.62481        -0.000000      0.000000      0.000000
     -2.04179     -4.42818     -6.45423        -0.000071      0.001606      0.002337
     -5.05803     -1.27392     -7.40871         0.000071      0.001606     -0.002337
     -4.03698     -0.00000      0.01149        -0.000000      0.000000      0.000000
     -4.03698     -3.15427      0.01149        -0.000000      0.000000      0.000000
     -5.05782     -5.03462     -1.81792        -0.000071     -0.001606      0.002337
     -8.07406     -1.88035     -2.77240         0.000071     -0.001606     -0.002337
     -5.93382     -4.58459     -5.84436        -0.000568     -0.000130      0.001732
     -9.23995     -1.43032     -7.99559         0.000568     -0.000130     -0.001732
     -0.87590     -4.87821     -1.23104        -0.000568      0.000130      0.001732
     -4.18202     -1.72394     -3.38228         0.000568      0.000130     -0.001732
 -----------------------------------------------------------------------------------
    total drift:                                0.000000     -0.000000      0.000000
```

The levels, in eV, are:

```
on the mesh  k = 0.0000 0.0000 0.0000  highest filled 1.5230  lowest empty 3.6805
at an edge   k = 0.0000 0.0000 0.0000  highest filled 1.5229  lowest empty 3.6805
```

The gap is 3.6805 − 1.5230 = 2.1575 eV.

At a misfit of +3.0% the points were:

```
point 1
DAV:  20    -0.288729982189E+03   -0.43877E-06   -0.85935E-06  2360   0.192E-02
   1 F= -.28872998E+03 E0= -.28872998E+03  d E =-.120904E-29
  in kB      -6.01557    -7.29988    -2.32500     0.00000     0.00000     0.53376
  largest force 65.1 meV/Å
point 2
DAV:  16    -0.288734593090E+03    0.10674E-05   -0.53785E-06  1888   0.167E-02
   1 F= -.28873459E+03 E0= -.28873459E+03  d E =-.113596E-24
  in kB     -11.76888   -13.97720    -5.89839     0.00000     0.00000     0.87325
  largest force 155.1 meV/Å
point 3
DAV:  19    -0.288742661880E+03   -0.37228E-06   -0.34118E-06  1480   0.135E-02
   1 F= -.28874266E+03 E0= -.28874266E+03  d E =-.480647E-19
  in kB      -7.77939   -10.26484    -4.36807     0.00000     0.00000    -0.06021
  largest force 31.2 meV/Å
point 4
DAV:   9    -0.288742768010E+03   -0.69645E-06   -0.17596E-06  1376   0.128E-02
   1 F= -.28874277E+03 E0= -.28874277E+03  d E =-.162922E-17
  in kB      -8.21234   -10.58430    -4.35227     0.00000     0.00000    -0.00148
  largest force 7.5 meV/Å
```

The last point's cell, positions and forces are:

```
  volume of cell :      479.97
      direct lattice vectors                 reciprocal lattice vectors
    -0.000000000 -6.401760600  0.000000000     0.000000000 -0.156207028  0.000000000
    -8.192701080 -0.000000000  0.052763843    -0.121884802  0.000000000  0.027182420
    -2.037985376 -0.000000000 -9.138238930    -0.000703758  0.000000000 -0.109273325

 POSITION                                       TOTAL-FORCE (eV/Angst)
 -----------------------------------------------------------------------------------
     -1.92381     -1.63580     -0.65040         0.001351      0.001774      0.000481
     -3.19153     -4.83668     -3.89234        -0.001351      0.001774     -0.000481
     -7.03915     -1.56508     -5.19314         0.001351     -0.001774      0.000481
     -8.30688     -4.76596     -8.43507        -0.001351     -0.001774     -0.000481
     -2.73716     -3.86853     -4.84140         0.000305      0.001043     -0.001054
     -4.41617     -0.66765     -8.83958        -0.000305      0.001043      0.001054
     -2.68971     -2.69650     -1.00892        -0.001612     -0.002740     -0.006769
     -9.55593     -5.00252     -7.95807        -0.002356      0.001931      0.001276
     -2.42563     -5.89738     -3.53382         0.001612     -0.002740      0.006769
     -5.79010     -1.80164     -5.67015         0.002356      0.001931     -0.001276
     -7.54097     -3.70526     -8.07656         0.001612      0.002740      0.006769
     -7.80506     -0.50438     -5.55166        -0.001612      0.002740     -0.006769
     -7.49353     -2.53323     -4.24408        -0.000305     -0.001043      0.001054
     -4.44059     -4.60012     -3.41533        -0.002356     -0.001931      0.001276
     -5.81451     -5.73411     -0.24590         0.000305     -0.001043     -0.001054
     -0.67476     -1.39924     -1.12741         0.002356     -0.001931     -0.001276
     -1.01899     -0.00000     -4.56912        -0.000000      0.000000     -0.000000
     -1.01899     -3.20088     -4.56912        -0.000000      0.000000     -0.000000
     -1.99582     -4.50227     -6.40835        -0.000862     -0.000243     -0.001625
     -5.15750     -1.30139     -7.27263         0.000862     -0.000243      0.001625
     -4.09635     -0.00000      0.02638        -0.000000      0.000000     -0.000000
     -4.09635     -3.20088      0.02638        -0.000000      0.000000     -0.000000
     -5.07318     -5.10037     -1.81284        -0.000862      0.000243     -0.001625
     -8.23486     -1.89949     -2.67713         0.000862      0.000243      0.001625
     -6.06684     -4.64697     -5.72774         0.000504     -0.001168      0.002414
     -9.27919     -1.44609     -7.90047        -0.000504     -0.001168     -0.002414
     -0.95150     -4.95567     -1.18500         0.000504      0.001168      0.002414
     -4.16384     -1.75479     -3.35773        -0.000504      0.001168     -0.002414
 -----------------------------------------------------------------------------------
    total drift:                                0.000000     -0.000000      0.000000
```

The levels, in eV, are:

```
on the mesh  k = 0.0000 0.0000 0.0000  highest filled 1.4221  lowest empty 3.5662
at an edge   k = 0.0000 0.0000 0.0000  highest filled 1.4223  lowest empty 3.5663
```

The gap is 3.5662 − 1.4223 = 2.1439 eV.

The stress that the unstrained cell keeps does work on any strain, which would favour one sign. So the strain energy is the energy less V₀ σ₀:ε, where ε is the whole strain of the relaxed cell. Together, the points are:

| misfit (%) | energy (meV/atom) | strain energy (meV/atom) | from the elastic tensor (meV/atom) | mean tension in the plane (GPa) | strain along the normal (%) | space group | gap (eV) |
| --- | --- | --- | --- | --- | --- | --- | --- |
| -3.0 | 2.66 | 2.80 | 2.46 | -1.025 | 2.16 | P21/c | 2.182 |
| -1.5 | 0.54 | 0.61 | 0.62 | -0.436 | 1.09 | P21/c | 2.177 |
| 0.0 | 0.00 | 0.00 | 0.00 | 0.000 | 0.00 | P21/c | 2.167 |
| 1.5 | 0.65 | 0.58 | 0.62 | 0.323 | -1.17 | P21/c | 2.158 |
| 3.0 | 2.11 | 1.97 | 2.46 | 0.479 | -2.28 | P21/c | 2.144 |

The elastic tensor gives this plane a biaxial modulus M of 26.5 GPa, an energy of M e² per volume, and a strain along the normal of -0.70 e. The strain energies depart from that as the response stops being linear.

A strain can split a band edge or change which band it is, so the gap's slope is given for each side, from the unstrained point and the nearest other. For each 1% by which the misfit rises it is -6 ± 1 meV when squeezed and -7 ± 1 meV when stretched. The error bar is the change when the further point is used instead.

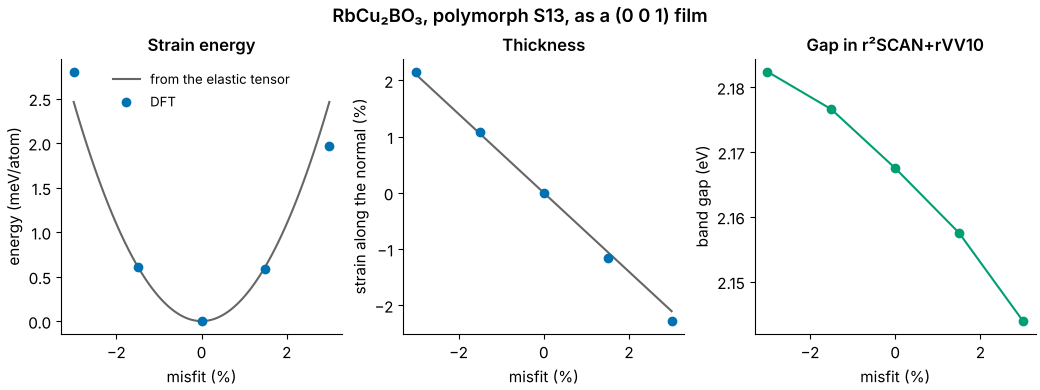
The strain energy of polymorph S13 when its (0 0 1) plane is stretched or squeezed equally in all directions (left), and its strain along the normal (middle) and its gap in DFT (right). The grey lines are what the elastic tensor predicts.

### How far to trust it

The error bars are those of the fits, and leave out the functional's error and the effect of temperature. These runs follow this polymorph alone, in its own cell and symmetry, so they would miss most transitions. These gaps are those of r²SCAN+rVV10, which are usually too small, so their changes mean more than their sizes.

## Vibrations at the zone centre, in DFT: polymorph S13 of RbCu2BO3

### The relaxed cell

Frequencies are curvatures of the energy at its minimum, and a low one moves a lot with a small error in the structure. So the cell and the atoms were relaxed again with the settings that give the forces: r²SCAN+rVV10 in our DFT code, with projector-augmented waves up to 500 eV and a mesh of 4×3×3 k-points through Γ. All the runs here are without spin polarisation or spin–orbit coupling. Our DFT code's steps follow, between which the energy can also shift slightly as the basis follows the cell. The aim was forces under 0.004 eV/Å and stresses under 0.01 GPa.

| Step | Energy above the lowest (meV/atom) | Largest force component (eV/Å) | Pressure (GPa) |
| --- | --- | --- | --- |
| 1 | 0.136 | 0.0793 | -0.126 |
| 2 | 0.038 | 0.0471 | -0.016 |
| 3 | 0.008 | 0.0158 | -0.010 |
| 4 | 0.003 | 0.0085 | 0.000 |
| 5 | 0.001 | 0.0059 | 0.003 |
| 6 | 0.000 | 0.0016 | 0.001 |
| 7 | 0.040 | 0.0016 | 0.001 |

The volume went from 16.559 to 16.461 Å³ per atom. The total energy at rest is -2628.6958 eV per atom, which compares only with runs of the same build and settings. The space group is P2_1/c and the point group 2/m. The gap on this mesh is 2.18 eV. The primitive cell that it returned, averaged over that symmetry, has these vectors, as rows in Å. They fix the Cartesian axes x, y and z of every tensor below:

```
 0.0000  -6.2089   0.0000
-7.9267   0.0000   0.0015
-2.0293   0.0000  -9.3648
```

The conventional cell, to whose axes a, b and c the modes' labels refer, is:

```
 7.9267   0.0000  -0.0015
 0.0000   6.2089   0.0000
-5.8974   0.0000   9.3663
```

| Atom | Fractional coordinates in the primitive cell |
| --- | --- |
| B1 | 0.75964 0.70811 0.58096 |
| B2 | 0.25964 0.79189 0.91904 |
| B3 | 0.74036 0.20811 0.08096 |
| B4 | 0.24036 0.29189 0.41904 |
| O1 | 0.10478 0.71343 0.02306 |
| O2 | 0.60478 0.78657 0.47694 |
| O3 | 0.92348 0.80052 0.62145 |
| O4 | 0.27024 0.46396 0.36910 |
| O5 | 0.42348 0.69948 0.87855 |
| O6 | 0.77024 0.03604 0.13090 |
| O7 | 0.07652 0.19948 0.37855 |
| O8 | 0.57652 0.30052 0.12145 |
| O9 | 0.89522 0.28657 0.97694 |
| O10 | 0.22976 0.96396 0.86910 |
| O11 | 0.39522 0.21343 0.52306 |
| O12 | 0.72976 0.53604 0.63090 |
| Cu1 | 0.50000 0.50000 0.00000 |
| Cu2 | 0.00000 0.50000 0.00000 |
| Cu3 | 0.20061 0.58321 0.19447 |
| Cu4 | 0.70061 0.91679 0.30553 |
| Cu5 | 0.50000 0.00000 0.50000 |
| Cu6 | 0.00000 0.00000 0.50000 |
| Cu7 | 0.29939 0.08321 0.69447 |
| Cu8 | 0.79939 0.41679 0.80553 |
| Rb1 | 0.22729 0.06680 0.13575 |
| Rb2 | 0.72729 0.43320 0.36425 |
| Rb3 | 0.27271 0.56680 0.63575 |
| Rb4 | 0.77271 0.93320 0.86425 |

### Displaced cells and force constants

Each atom that symmetry doesn't relate to an earlier one was moved by 0.015 Å, in as many directions as its site's symmetry needs, and in both senses unless symmetry turns one into the other. That takes 42 cells, where there would be 168 without symmetry. Our DFT code returned these energies in eV (at zero smearing) and forces along x, y and z in eV/Å, with the shifts in Å:

```
at rest; energy -73603.483532
B1 0.00128 0.00028 -0.00094
B2 -0.00128 0.00028 0.00094
B3 0.00128 -0.00028 -0.00094
B4 -0.00128 -0.00028 0.00094
O1 0.00107 0.00005 -0.00054
O2 -0.00107 0.00005 0.00054
O3 0.00017 -0.00069 -0.00162
O4 0.00013 0.00059 -0.00159
O5 -0.00017 -0.00069 0.00162
O6 -0.00013 0.00059 0.00159
O7 -0.00017 0.00069 0.00162
O8 0.00017 0.00069 -0.00162
O9 -0.00107 -0.00005 0.00054
O10 0.00013 -0.00059 -0.00159
O11 0.00107 -0.00005 -0.00054
O12 -0.00013 -0.00059 0.00159
Cu1 0.00000 0.00000 0.00000
Cu2 0.00000 0.00000 0.00000
Cu3 -0.00008 0.00041 0.00075
Cu4 0.00008 0.00041 -0.00075
Cu5 0.00000 0.00000 0.00000
Cu6 0.00000 0.00000 0.00000
Cu7 -0.00008 -0.00041 0.00075
Cu8 0.00008 -0.00041 -0.00075
Rb1 -0.00011 -0.00006 0.00012
Rb2 0.00011 -0.00006 -0.00012
Rb3 -0.00011 0.00006 0.00012
Rb4 0.00011 0.00006 -0.00012

B1 moved by 0.00000 -0.01500 0.00000; energy -73603.479495
B1 0.19064 0.53975 0.13473
B2 0.00153 -0.00284 -0.00167
B3 0.00393 -0.00087 -0.00250
B4 -0.00446 -0.00598 -0.00216
O1 0.00027 0.00102 0.00109
O2 0.01647 -0.15470 -0.07230
O3 -0.16251 -0.28095 -0.08895
O4 0.00220 0.00313 -0.00167
O5 -0.00232 0.00113 0.00006
O6 -0.00313 -0.00108 0.00695
O7 0.00510 0.00539 -0.00097
O8 -0.00089 0.00151 -0.00091
O9 -0.00185 0.00003 -0.00019
O10 -0.00039 0.00162 0.00019
O11 -0.00035 0.00356 -0.00096
O12 -0.04993 -0.07749 0.02298
Cu1 0.00044 -0.00021 0.00007
Cu2 0.00052 0.00012 -0.00024
Cu3 -0.00005 0.00026 0.00036
Cu4 0.00996 0.00987 -0.01168
Cu5 0.01646 -0.00661 0.00085
Cu6 -0.02232 -0.01116 0.01724
Cu7 -0.00129 -0.00200 0.00130
Cu8 0.00447 -0.00275 0.00022
Rb1 0.00008 -0.00066 -0.00012
Rb2 -0.00151 0.00294 0.00000
Rb3 0.00014 -0.02541 0.00157
Rb4 -0.00121 0.00238 -0.00329

B1 moved by 0.00000 0.01500 0.00000; energy -73603.479555
B1 -0.16216 -0.52886 -0.14025
B2 -0.00413 0.00344 0.00353
B3 -0.00138 0.00027 0.00065
B4 0.00193 0.00543 0.00403
O1 0.00188 -0.00094 -0.00217
O2 -0.02313 0.16315 0.08434
O3 0.14414 0.26210 0.07726
O4 -0.00200 -0.00196 -0.00156
O5 0.00198 -0.00249 0.00326
O6 0.00288 0.00219 -0.00372
O7 -0.00553 -0.00404 0.00432
O8 0.00124 -0.00012 -0.00237
O9 -0.00030 -0.00016 0.00120
O10 0.00063 -0.00281 -0.00339
O11 0.00244 -0.00362 -0.00014
O12 0.04709 0.07486 -0.01863
Cu1 -0.00041 0.00021 -0.00008
Cu2 -0.00052 -0.00011 0.00026
Cu3 -0.00011 0.00058 0.00116
Cu4 -0.00977 -0.00885 0.01011
Cu5 -0.01648 0.00658 -0.00080
Cu6 0.02222 0.01108 -0.01733
Cu7 0.00116 0.00118 0.00021
Cu8 -0.00440 0.00207 -0.00157
Rb1 -0.00031 0.00053 0.00038
Rb2 0.00170 -0.00310 -0.00029
Rb3 -0.00010 0.02563 -0.00144
Rb4 0.00144 -0.00224 0.00302

B1 moved by -0.01500 0.00000 0.00000; energy -73603.478218
B1 0.70200 0.18003 -0.10234
B2 0.00513 -0.00255 -0.00368
B3 -0.01050 -0.00294 0.00716
B4 -0.01137 -0.00348 0.00202
O1 -0.00312 -0.00051 0.00101
O2 -0.07886 0.02809 0.02644
O3 -0.20501 -0.16488 -0.05916
O4 0.00563 0.00142 -0.00292
O5 -0.00711 0.00301 0.00220
O6 0.01005 0.00079 -0.00462
O7 0.00922 0.00414 0.00043
O8 0.00512 0.00117 -0.00486
O9 0.00610 0.00209 -0.01055
O10 -0.00300 0.00097 0.00291
O11 0.00704 0.00050 -0.00219
O12 -0.35305 -0.04443 0.10048
Cu1 0.00098 -0.00135 0.00055
Cu2 0.00141 0.00081 0.00142
Cu3 0.00071 0.00032 0.00178
Cu4 -0.00979 0.00028 0.01387
Cu5 -0.01573 0.01375 0.00695
Cu6 -0.02884 -0.01650 0.01042
Cu7 -0.00118 -0.00182 -0.00018
Cu8 -0.01798 0.00538 0.02867
Rb1 -0.00165 0.00028 0.00300
Rb2 -0.00875 -0.00160 -0.01004
Rb3 0.00644 -0.00357 -0.00134
Rb4 -0.00386 0.00062 -0.00742

B1 moved by 0.01500 0.00000 0.00000; energy -73603.478095
B1 -0.73180 -0.17289 0.12158
B2 -0.00772 0.00312 0.00559
B3 0.01313 0.00236 -0.00906
B4 0.00885 0.00291 -0.00016
O1 0.00529 0.00062 -0.00211
O2 0.07706 -0.02714 -0.02413
O3 0.19868 0.14964 0.05088
O4 -0.00538 -0.00026 -0.00028
O5 0.00676 -0.00438 0.00104
O6 -0.01038 0.00035 0.00787
O7 -0.00969 -0.00274 0.00288
O8 -0.00481 0.00021 0.00158
O9 -0.00828 -0.00231 0.01153
O10 0.00326 -0.00214 -0.00613
O11 -0.00499 -0.00060 0.00113
O12 0.39135 0.04966 -0.11478
Cu1 -0.00098 0.00133 -0.00050
Cu2 -0.00141 -0.00080 -0.00139
Cu3 -0.00089 0.00051 -0.00027
Cu4 0.01012 0.00067 -0.01538
Cu5 0.01574 -0.01358 -0.00695
Cu6 0.02874 0.01609 -0.01025
Cu7 0.00103 0.00100 0.00168
Cu8 0.01854 -0.00587 -0.03031
Rb1 0.00144 -0.00041 -0.00276
Rb2 0.00912 0.00149 0.00999
Rb3 -0.00682 0.00366 0.00161
Rb4 0.00405 -0.00049 0.00709

B1 moved by -0.00318 0.00000 -0.01466; energy -73603.480727
B1 0.04831 0.16958 0.37143
B2 -0.00449 0.00224 -0.00001
B3 0.00669 0.00069 -0.00478
B4 -0.00233 -0.00398 -0.00115
O1 0.00184 -0.00077 0.00167
O2 -0.00159 -0.07095 -0.13732
O3 -0.09187 -0.10884 -0.12169
O4 0.00132 0.00206 -0.00083
O5 0.00097 -0.00363 0.00463
O6 -0.00370 0.00004 0.00738
O7 0.00376 0.00207 -0.00009
O8 -0.00215 0.00113 0.00035
O9 -0.00345 -0.00231 0.00308
O10 0.00191 -0.00001 -0.00238
O11 -0.00227 0.00164 -0.00101
O12 0.02998 0.00806 -0.09074
Cu1 0.00156 -0.00006 -0.00196
Cu2 0.00019 -0.00016 -0.00083
Cu3 0.00016 0.00006 -0.00051
Cu4 0.00826 0.00128 -0.01931
Cu5 0.01625 -0.00127 0.00300
Cu6 -0.00838 0.00361 0.00827
Cu7 -0.00092 -0.00099 0.00180
Cu8 0.01297 0.00154 -0.01301
Rb1 0.00040 -0.00060 -0.00124
Rb2 -0.00836 0.00002 -0.00380
Rb3 0.00106 -0.00037 0.00576
Rb4 -0.00612 -0.00008 -0.00672

B1 moved by 0.00318 0.00000 0.01466; energy -73603.480666
B1 -0.03684 -0.17350 -0.38378
B2 0.00185 -0.00164 0.00189
B3 -0.00415 -0.00127 0.00292
B4 -0.00018 0.00343 0.00300
O1 0.00033 0.00085 -0.00274
O2 -0.00499 0.08013 0.14517
O3 0.08932 0.10328 0.12004
O4 -0.00110 -0.00091 -0.00232
O5 -0.00130 0.00219 -0.00134
O6 0.00347 0.00112 -0.00411
O7 -0.00420 -0.00070 0.00346
O8 0.00250 0.00024 -0.00361
O9 0.00132 0.00220 -0.00210
O10 -0.00162 -0.00117 -0.00084
O11 0.00434 -0.00172 -0.00009
O12 -0.03212 -0.00952 0.09591
Cu1 -0.00154 0.00005 0.00194
Cu2 -0.00018 0.00017 0.00085
Cu3 -0.00031 0.00077 0.00199
Cu4 -0.00822 -0.00046 0.01778
Cu5 -0.01603 0.00129 -0.00290
Cu6 0.00856 -0.00364 -0.00855
Cu7 0.00077 0.00015 -0.00025
Cu8 -0.01274 -0.00237 0.01171
Rb1 -0.00063 0.00048 0.00147
Rb2 0.00880 -0.00013 0.00361
Rb3 -0.00129 0.00047 -0.00545
Rb4 0.00618 0.00020 0.00634

O1 moved by 0.00000 -0.01500 0.00000; energy -73603.481493
B1 0.00070 0.00126 -0.00166
B2 -0.03123 -0.16253 0.08953
B3 0.00073 0.00330 -0.00254
B4 0.00096 -0.00019 -0.00188
O1 0.06167 0.27316 -0.12388
O2 -0.00066 -0.00041 0.00138
O3 0.00036 -0.00029 -0.00216
O4 -0.00065 0.00952 0.00284
O5 0.01301 -0.05699 0.05495
O6 0.00115 -0.00074 0.00292
O7 -0.00108 0.00077 0.00264
O8 0.00109 -0.00148 -0.00169
O9 -0.00343 0.00350 0.00050
O10 -0.02690 0.00391 0.02614
O11 -0.00018 0.00016 0.00162
O12 0.00088 -0.00165 0.00134
Cu1 -0.00252 -0.00332 0.00630
Cu2 -0.03738 -0.03139 -0.00343
Cu3 0.01865 -0.03440 -0.04293
Cu4 0.00019 0.00046 -0.00189
Cu5 0.00000 0.00006 -0.00039
Cu6 0.00008 -0.00016 -0.00023
Cu7 0.00197 0.00127 -0.00308
Cu8 -0.00190 -0.00049 -0.00138
Rb1 0.00106 -0.00149 0.00136
Rb2 0.00066 0.00052 -0.00122
Rb3 -0.00123 -0.00096 -0.00146
Rb4 0.00400 -0.00141 -0.00171

O1 moved by 0.00000 0.01500 0.00000; energy -73603.481533
B1 0.00183 -0.00069 -0.00024
B2 0.02410 0.15532 -0.07710
B3 0.00184 -0.00388 0.00065
B4 -0.00344 -0.00038 0.00369
O1 -0.05641 -0.26528 0.11052
O2 -0.00149 0.00051 -0.00028
O3 0.00000 -0.00109 -0.00107
O4 0.00090 -0.00825 -0.00608
O5 -0.01281 0.05428 -0.04987
O6 -0.00142 0.00190 0.00025
O7 0.00069 0.00060 0.00064
O8 -0.00073 0.00288 -0.00158
O9 0.00153 -0.00368 0.00067
O10 0.02713 -0.00466 -0.02935
O11 0.00232 -0.00026 -0.00267
O12 -0.00110 0.00047 0.00184
Cu1 0.00247 0.00329 -0.00622
Cu2 0.03814 0.03151 0.00337
Cu3 -0.01865 0.03579 0.04415
Cu4 -0.00003 0.00037 0.00039
Cu5 0.00000 -0.00007 0.00038
Cu6 -0.00007 0.00016 0.00022
Cu7 -0.00211 -0.00206 0.00458
Cu8 0.00203 -0.00035 -0.00014
Rb1 -0.00128 0.00135 -0.00110
Rb2 -0.00044 -0.00066 0.00097
Rb3 0.00099 0.00108 0.00169
Rb4 -0.00396 0.00180 0.00169

O1 moved by -0.01500 0.00000 0.00000; energy -73603.481500
B1 -0.00292 -0.00052 0.00076
B2 -0.07911 -0.01998 0.02012
B3 0.00730 0.00109 -0.00557
B4 0.00589 -0.00106 -0.00306
O1 0.26816 0.05714 -0.12123
O2 0.00097 -0.00037 -0.00020
O3 0.00292 0.00062 -0.00140
O4 0.00151 0.00292 0.00523
O5 0.02379 0.01064 -0.00828
O6 -0.00577 0.00158 0.00260
O7 -0.00261 0.00040 0.00235
O8 -0.00348 0.00121 -0.00011
O9 -0.00180 -0.00238 0.00550
O10 -0.05172 -0.03345 0.06760
O11 -0.00172 0.00119 0.00373
O12 0.00261 -0.00071 -0.00132
Cu1 -0.00298 0.00542 -0.00041
Cu2 -0.12831 -0.04508 -0.02219
Cu3 -0.03452 0.02286 0.06201
Cu4 -0.00039 0.00010 -0.00041
Cu5 -0.00017 0.00011 -0.00036
Cu6 -0.00012 -0.00028 -0.00027
Cu7 0.00215 0.00009 -0.00753
Cu8 -0.00125 -0.00216 -0.00218
Rb1 0.00441 0.00069 0.00314
Rb2 0.00066 -0.00020 -0.00071
Rb3 -0.00038 -0.00005 0.00096
Rb4 -0.00312 0.00017 0.00123

O1 moved by 0.01500 0.00000 0.00000; energy -73603.481482
B1 0.00550 0.00109 -0.00261
B2 0.07683 0.01954 -0.01709
B3 -0.00473 -0.00170 0.00380
B4 -0.00849 0.00049 0.00493
O1 -0.27608 -0.06104 0.11777
O2 -0.00313 0.00047 0.00127
O3 -0.00257 -0.00201 -0.00189
O4 -0.00129 -0.00183 -0.00865
O5 -0.02443 -0.01135 0.01110
O6 0.00555 -0.00038 0.00055
O7 0.00226 0.00098 0.00092
O8 0.00381 0.00019 -0.00317
O9 -0.00008 0.00258 -0.00439
O10 0.05124 0.03173 -0.06947
O11 0.00388 -0.00131 -0.00478
O12 -0.00287 -0.00044 0.00451
Cu1 0.00304 -0.00544 0.00032
Cu2 0.13943 0.04978 0.02359
Cu3 0.03396 -0.02212 -0.06152
Cu4 0.00054 0.00072 -0.00108
Cu5 0.00017 -0.00011 0.00036
Cu6 0.00010 0.00027 0.00027
Cu7 -0.00232 -0.00091 0.00910
Cu8 0.00143 0.00133 0.00067
Rb1 -0.00474 -0.00084 -0.00291
Rb2 -0.00044 0.00006 0.00047
Rb3 0.00018 0.00019 -0.00068
Rb4 0.00326 0.00008 -0.00139

O1 moved by -0.00318 0.00000 -0.01466; energy -73603.481322
B1 0.00190 0.00170 0.00129
B2 0.00500 0.06855 -0.13863
B3 0.00094 0.00043 -0.00204
B4 -0.01058 -0.00113 0.00503
O1 -0.05829 -0.09554 0.31497
O2 -0.00136 -0.00084 -0.00145
O3 -0.00042 -0.00152 -0.00429
O4 0.01394 -0.00307 -0.00702
O5 -0.00754 0.05693 -0.01223
O6 -0.00153 0.00112 0.00330
O7 0.00318 0.00163 -0.00011
O8 -0.00016 -0.00028 -0.00030
O9 0.00365 -0.00061 0.00978
O10 0.04617 0.02165 -0.02028
O11 0.00466 -0.00190 -0.00637
O12 -0.00049 -0.00042 0.00071
Cu1 0.00629 -0.00079 -0.00445
Cu2 -0.03960 -0.00877 -0.02180
Cu3 0.03529 -0.03428 -0.12144
Cu4 -0.00003 0.00026 -0.00032
Cu5 -0.00018 -0.00008 0.00072
Cu6 -0.00123 0.00002 0.00125
Cu7 -0.00134 -0.00005 0.00821
Cu8 -0.00120 -0.00198 -0.00317
Rb1 0.00092 0.00070 -0.00204
Rb2 -0.00071 -0.00028 0.00122
Rb3 0.00150 0.00012 0.00345
Rb4 0.00118 -0.00159 -0.00401

O1 moved by 0.00318 0.00000 0.01466; energy -73603.481327
B1 0.00062 -0.00115 -0.00316
B2 -0.01145 -0.07609 0.14670
B3 0.00165 -0.00097 0.00015
B4 0.00795 0.00056 -0.00314
O1 0.06025 0.10838 -0.31315
O2 -0.00080 0.00095 0.00253
O3 0.00078 0.00016 0.00106
O4 -0.01337 0.00405 0.00344
O5 0.00725 -0.05944 0.01529
O6 0.00128 0.00004 -0.00012
O7 -0.00352 -0.00025 0.00337
O8 0.00053 0.00162 -0.00296
O9 -0.00566 0.00061 -0.00870
O10 -0.04654 -0.02303 0.01667
O11 -0.00247 0.00177 0.00525
O12 0.00027 -0.00075 0.00243
Cu1 -0.00640 0.00085 0.00442
Cu2 0.03960 0.00864 0.02120
Cu3 -0.03112 0.03193 0.11554
Cu4 0.00019 0.00057 -0.00118
Cu5 0.00018 0.00008 -0.00072
Cu6 0.00123 -0.00002 -0.00125
Cu7 0.00120 -0.00075 -0.00670
Cu8 0.00135 0.00114 0.00164
Rb1 -0.00118 -0.00085 0.00228
Rb2 0.00092 0.00015 -0.00146
Rb3 -0.00174 0.00003 -0.00320
Rb4 -0.00100 0.00177 0.00378

O3 moved by 0.00000 -0.01500 0.00000; energy -73603.480725
B1 -0.14681 -0.26265 -0.07141
B2 -0.00497 0.00209 0.00473
B3 0.00079 0.00053 -0.00129
B4 0.00214 0.00442 0.00159
O1 0.00240 0.00046 -0.00169
O2 -0.01184 -0.05495 -0.05569
O3 0.24971 0.37199 0.09093
O4 -0.00190 -0.00122 -0.00011
O5 0.00153 -0.00337 0.00112
O6 0.00076 0.00114 0.00155
O7 -0.00807 0.00550 0.00600
O8 0.00044 -0.00004 -0.00153
O9 -0.00136 0.00003 0.00156
O10 0.00144 -0.00209 -0.00528
O11 0.00058 -0.00222 0.00055
O12 -0.05366 -0.01238 0.00410
Cu1 -0.00065 0.00038 -0.00003
Cu2 -0.00051 -0.00030 -0.00013
Cu3 -0.00002 0.00044 0.00039
Cu4 -0.00495 -0.00418 0.00332
Cu5 -0.00587 -0.00035 -0.00129
Cu6 -0.03124 -0.03357 0.02769
Cu7 -0.00093 -0.00081 0.00004
Cu8 0.00209 -0.00175 -0.00598
Rb1 -0.00012 0.00024 -0.00009
Rb2 0.00206 -0.00089 0.00085
Rb3 0.00784 -0.00427 -0.00191
Rb4 0.00114 -0.00219 0.00201

O3 moved by 0.00000 0.01500 0.00000; energy -73603.480613
B1 0.16799 0.28044 0.07776
B2 0.00241 -0.00154 -0.00282
B3 0.00176 -0.00109 -0.00059
B4 -0.00474 -0.00501 0.00025
O1 -0.00023 -0.00034 0.00060
O2 0.01018 0.05632 0.05863
O3 -0.26953 -0.39158 -0.10426
O4 0.00218 0.00240 -0.00305
O5 -0.00188 0.00198 0.00212
O6 -0.00100 0.00003 0.00164
O7 0.00757 -0.00396 -0.00254
O8 -0.00007 0.00141 -0.00174
O9 -0.00079 -0.00013 -0.00049
O10 -0.00123 0.00090 0.00205
O11 0.00160 0.00213 -0.00161
O12 0.05404 0.01085 -0.00077
Cu1 0.00064 -0.00037 0.00004
Cu2 0.00051 0.00029 0.00013
Cu3 -0.00013 0.00039 0.00110
Cu4 0.00520 0.00506 -0.00489
Cu5 0.00593 0.00035 0.00129
Cu6 0.03122 0.03390 -0.02787
Cu7 0.00080 0.00001 0.00146
Cu8 -0.00194 0.00094 0.00450
Rb1 -0.00010 -0.00038 0.00034
Rb2 -0.00185 0.00077 -0.00110
Rb3 -0.00758 0.00394 0.00211
Rb4 -0.00093 0.00230 -0.00231

O3 moved by -0.01500 0.00000 0.00000; energy -73603.480617
B1 -0.19711 -0.14580 -0.04720
B2 -0.00825 0.00243 0.00360
B3 0.00624 0.00079 -0.00440
B4 0.00823 0.00507 0.00300
O1 0.00383 0.00023 -0.00174
O2 0.02289 -0.01319 -0.01257
O3 0.38811 0.25290 -0.03876
O4 -0.00603 -0.00053 -0.00173
O5 0.00434 -0.00240 0.00277
O6 -0.00386 0.00061 0.00320
O7 -0.00545 -0.00726 0.00694
O8 -0.00195 0.00043 -0.00019
O9 -0.00351 -0.00094 0.00449
O10 0.00326 -0.00233 -0.00558
O11 -0.00257 -0.00096 -0.00011
O12 -0.07783 -0.05794 0.00918
Cu1 -0.00009 0.00057 -0.00053
Cu2 -0.00077 -0.00035 -0.00054
Cu3 -0.00037 0.00046 0.00030
Cu4 -0.00066 -0.00049 0.00101
Cu5 -0.00323 0.00062 -0.00034
Cu6 -0.12015 -0.03519 0.09113
Cu7 -0.00092 -0.00156 0.00052
Cu8 0.00372 -0.00316 -0.01192
Rb1 0.00030 0.00000 -0.00106
Rb2 0.00338 -0.00011 0.00260
Rb3 -0.00775 0.00624 0.00131
Rb4 -0.00379 0.00186 -0.00337

O3 moved by 0.01500 0.00000 0.00000; energy -73603.480609
B1 0.20659 0.16059 0.05077
B2 0.00562 -0.00187 -0.00173
B3 -0.00369 -0.00134 0.00252
B4 -0.01068 -0.00556 -0.00105
O1 -0.00166 -0.00012 0.00068
O2 -0.02532 0.01260 0.01299
O3 -0.39031 -0.26614 0.02414
O4 0.00619 0.00168 -0.00145
O5 -0.00468 0.00101 0.00051
O6 0.00363 0.00057 -0.00002
O7 0.00481 0.00839 -0.00330
O8 0.00231 0.00094 -0.00307
O9 0.00136 0.00083 -0.00342
O10 -0.00299 0.00114 0.00234
O11 0.00471 0.00086 -0.00098
O12 0.07954 0.05854 -0.00633
Cu1 0.00010 -0.00058 0.00053
Cu2 0.00078 0.00035 0.00054
Cu3 0.00023 0.00037 0.00118
Cu4 0.00074 0.00123 -0.00247
Cu5 0.00317 -0.00063 0.00032
Cu6 0.11437 0.03228 -0.08443
Cu7 0.00076 0.00075 0.00100
Cu8 -0.00356 0.00241 0.01049
Rb1 -0.00053 -0.00012 0.00130
Rb2 -0.00315 -0.00004 -0.00288
Rb3 0.00777 -0.00649 -0.00106
Rb4 0.00391 -0.00165 0.00290

O3 moved by -0.00318 0.00000 -0.01466; energy -73603.482083
B1 -0.09397 -0.11123 -0.12144
B2 -0.00219 0.00232 0.00438
B3 -0.00081 -0.00077 0.00100
B4 -0.00050 -0.00175 -0.00014
O1 0.00191 -0.00045 -0.00355
O2 -0.00550 -0.05330 -0.01392
O3 0.05242 0.14738 0.18822
O4 0.00034 0.00118 -0.00272
O5 0.00190 -0.00056 0.00102
O6 0.00116 0.00085 -0.00345
O7 0.00365 0.00319 0.00950
O8 0.00113 0.00053 -0.00267
O9 -0.00091 0.00074 -0.00050
O10 -0.00106 -0.00297 -0.00269
O11 0.00181 -0.00019 0.00056
O12 -0.00732 -0.00602 0.02849
Cu1 -0.00117 0.00034 0.00102
Cu2 -0.00063 -0.00013 0.00030
Cu3 -0.00089 0.00090 0.00251
Cu4 -0.00196 -0.00351 0.00067
Cu5 -0.00492 0.00006 -0.00148
Cu6 0.05940 0.02000 -0.07615
Cu7 0.00078 -0.00003 -0.00144
Cu8 0.00086 -0.00163 -0.00299
Rb1 0.00001 0.00019 0.00198
Rb2 0.00155 0.00003 0.00111
Rb3 -0.00153 0.00197 -0.00259
Rb4 -0.00354 0.00287 -0.00503

O3 moved by 0.00318 0.00000 0.01466; energy -73603.482047
B1 0.09901 0.11583 0.11776
B2 -0.00039 -0.00172 -0.00247
B3 0.00339 0.00020 -0.00287
B4 -0.00211 0.00117 0.00203
O1 0.00027 0.00054 0.00241
O2 0.00324 0.05459 0.01491
O3 -0.05104 -0.15298 -0.18958
O4 -0.00008 -0.00002 -0.00048
O5 -0.00222 -0.00082 0.00224
O6 -0.00141 0.00031 0.00657
O7 -0.00419 -0.00185 -0.00626
O8 -0.00078 0.00085 -0.00061
O9 -0.00127 -0.00084 0.00160
O10 0.00127 0.00176 -0.00054
O11 0.00036 0.00009 -0.00164
O12 0.00668 0.00450 -0.02533
Cu1 0.00115 -0.00033 -0.00101
Cu2 0.00061 0.00013 -0.00029
Cu3 0.00073 -0.00006 -0.00099
Cu4 0.00209 0.00435 -0.00213
Cu5 0.00497 -0.00006 0.00146
Cu6 -0.06176 -0.02087 0.07684
Cu7 -0.00088 -0.00077 0.00292
Cu8 -0.00070 0.00080 0.00142
Rb1 -0.00023 -0.00032 -0.00171
Rb2 -0.00133 -0.00017 -0.00134
Rb3 0.00126 -0.00181 0.00282
Rb4 0.00339 -0.00249 0.00428

O4 moved by 0.00000 -0.01500 0.00000; energy -73603.482647
B1 0.00215 0.00283 0.00040
B2 -0.00147 -0.00135 0.00152
B3 -0.00028 0.00195 -0.00120
B4 -0.04935 -0.07729 0.02048
O1 0.00343 0.00900 -0.00458
O2 -0.00208 -0.00127 0.00020
O3 -0.00095 -0.00251 -0.00078
O4 0.05670 0.11815 0.05718
O5 -0.00020 -0.00013 0.00137
O6 0.00051 -0.00019 0.00118
O7 -0.05818 -0.01113 0.00885
O8 0.00194 -0.00082 0.00043
O9 -0.00122 -0.00112 0.00074
O10 0.00106 0.00009 -0.00324
O11 0.03356 0.00441 -0.03040
O12 -0.00081 -0.00191 0.00067
Cu1 0.00084 -0.00042 0.00016
Cu2 -0.00032 -0.00002 -0.00039
Cu3 0.01401 -0.03144 -0.04891
Cu4 0.00050 0.00079 -0.00106
Cu5 -0.00115 0.00048 -0.00127
Cu6 0.00196 0.00226 -0.00503
Cu7 -0.00067 -0.00220 0.00296
Cu8 0.00008 -0.00019 -0.00050
Rb1 -0.00006 -0.00072 0.00065
Rb2 0.00001 -0.00621 0.00046
Rb3 0.00004 -0.00138 0.00021
Rb4 -0.00003 0.00028 -0.00012

O4 moved by 0.00000 0.01500 0.00000; energy -73603.482684
B1 0.00047 -0.00225 -0.00227
B2 -0.00103 0.00193 0.00032
B3 0.00282 -0.00248 -0.00069
B4 0.04446 0.07508 -0.01785
O1 -0.00132 -0.00877 0.00373
O2 -0.00012 0.00137 0.00088
O3 0.00127 0.00112 -0.00249
O4 -0.05454 -0.11296 -0.06105
O5 -0.00017 -0.00124 0.00192
O6 -0.00074 0.00135 0.00199
O7 0.05827 0.01210 -0.00562
O8 -0.00153 0.00217 -0.00366
O9 -0.00094 0.00100 0.00034
O10 -0.00086 -0.00127 0.00008
O11 -0.03160 -0.00416 0.02944
O12 0.00054 0.00075 0.00249
Cu1 -0.00084 0.00043 -0.00019
Cu2 0.00030 0.00000 0.00038
Cu3 -0.01422 0.03077 0.05006
Cu4 -0.00034 0.00004 -0.00045
Cu5 0.00122 -0.00050 0.00128
Cu6 -0.00186 -0.00226 0.00499
Cu7 0.00056 0.00141 -0.00152
Cu8 0.00007 -0.00064 -0.00100
Rb1 -0.00014 0.00058 -0.00038
Rb2 0.00027 0.00507 -0.00065
Rb3 -0.00026 0.00151 0.00009
Rb4 0.00026 -0.00015 -0.00015

O4 moved by -0.01500 0.00000 0.00000; energy -73603.479627
B1 0.00672 0.00236 -0.00087
B2 0.00889 0.00327 -0.00489
B3 -0.00180 0.00022 0.00152
B4 -0.35443 -0.04561 0.10501
O1 0.00256 -0.00063 0.01320
O2 -0.00671 -0.00125 0.00032
O3 -0.00587 -0.00272 -0.00012
O4 0.51392 0.05252 -0.23264
O5 -0.00390 -0.00157 0.00374
O6 0.00160 -0.00003 -0.00129
O7 -0.07800 -0.05236 0.01135
O8 0.00327 -0.00064 -0.00350
O9 0.00163 0.00094 -0.00043
O10 -0.00694 -0.00153 0.00370
O11 -0.04996 0.02661 0.05735
O12 -0.00281 -0.00126 0.00273
Cu1 -0.00099 0.00113 0.00019
Cu2 -0.00133 -0.00068 -0.00076
Cu3 -0.04107 0.01675 0.06179
Cu4 0.00071 0.00126 -0.00055
Cu5 0.00726 -0.00277 0.00121
Cu6 0.00955 0.00245 -0.00756
Cu7 0.00348 0.00299 -0.00645
Cu8 -0.00032 -0.00027 -0.00139
Rb1 0.00258 -0.00038 0.00284
Rb2 -0.00615 0.00086 0.00197
Rb3 -0.00305 0.00058 -0.00441
Rb4 0.00119 -0.00025 -0.00203

O4 moved by 0.01500 0.00000 0.00000; energy -73603.479424
B1 -0.00429 -0.00183 -0.00096
B2 -0.01154 -0.00274 0.00687
B3 0.00446 -0.00081 -0.00345
B4 0.38998 0.05169 -0.12030
O1 -0.00024 0.00092 -0.01415
O2 0.00461 0.00132 0.00074
O3 0.00634 0.00137 -0.00320
O4 -0.55493 -0.05897 0.24764
O5 0.00359 0.00020 -0.00051
O6 -0.00190 0.00121 0.00453
O7 0.07937 0.05536 -0.00842
O8 -0.00298 0.00204 0.00024
O9 -0.00385 -0.00105 0.00153
O10 0.00728 0.00038 -0.00699
O11 0.05301 -0.02744 -0.05985
O12 0.00265 0.00010 0.00043
Cu1 0.00098 -0.00112 -0.00020
Cu2 0.00132 0.00068 0.00077
Cu3 0.04143 -0.01604 -0.05949
Cu4 -0.00055 -0.00044 -0.00098
Cu5 -0.00731 0.00278 -0.00124
Cu6 -0.00965 -0.00244 0.00765
Cu7 -0.00368 -0.00386 0.00802
Cu8 0.00048 -0.00056 -0.00010
Rb1 -0.00280 0.00026 -0.00263
Rb2 0.00642 -0.00092 -0.00225
Rb3 0.00279 -0.00045 0.00449
Rb4 -0.00098 0.00038 0.00181

O4 moved by -0.00318 0.00000 -0.01466; energy -73603.481684
B1 0.00118 0.00067 0.00009
B2 -0.00518 -0.00426 0.00672
B3 0.00502 -0.00192 -0.00212
B4 0.02370 0.00963 -0.09046
O1 0.00797 0.00429 -0.00416
O2 -0.00128 -0.00153 0.00201
O3 -0.00128 0.00031 -0.00238
O4 -0.11667 0.06868 0.27721
O5 0.00058 -0.00084 -0.00328
O6 -0.00259 0.00084 0.00355
O7 -0.00966 -0.00849 0.02901
O8 -0.00300 0.00397 -0.00227
O9 -0.00333 -0.00008 0.00008
O10 0.00379 0.00083 -0.00662
O11 0.05735 -0.02161 -0.02088
O12 0.00041 -0.00162 -0.00183
Cu1 -0.00092 0.00063 -0.00086
Cu2 -0.00079 -0.00118 -0.00075
Cu3 0.05032 -0.04752 -0.17325
Cu4 0.00104 0.00080 -0.00255
Cu5 -0.00353 0.00096 -0.00190
Cu6 0.00161 -0.00130 -0.00055
Cu7 -0.00069 -0.00244 0.00517
Cu8 -0.00039 -0.00001 0.00235
Rb1 0.00091 -0.00003 -0.00003
Rb2 -0.00063 0.00013 -0.00458
Rb3 -0.00367 0.00054 -0.00929
Rb4 -0.00028 0.00055 0.00156

O4 moved by 0.00318 0.00000 0.01466; energy -73603.481582
B1 0.00144 -0.00010 -0.00199
B2 0.00270 0.00490 -0.00491
B3 -0.00249 0.00136 0.00028
B4 -0.02857 -0.01049 0.09408
O1 -0.00618 -0.00409 0.00345
O2 -0.00088 0.00162 -0.00089
O3 0.00158 -0.00170 -0.00086
O4 0.12599 -0.07056 -0.29366
O5 -0.00098 -0.00055 0.00653
O6 0.00237 0.00032 -0.00041
O7 0.00850 0.00955 -0.02572
O8 0.00341 -0.00264 -0.00100
O9 0.00120 -0.00001 0.00099
O10 -0.00364 -0.00202 0.00350
O11 -0.05478 0.02118 0.02028
O12 -0.00068 0.00044 0.00505
Cu1 0.00090 -0.00063 0.00087
Cu2 0.00078 0.00117 0.00073
Cu3 -0.05613 0.05216 0.18643
Cu4 -0.00089 0.00003 0.00105
Cu5 0.00360 -0.00100 0.00189
Cu6 -0.00152 0.00134 0.00044
Cu7 0.00059 0.00164 -0.00374
Cu8 0.00053 -0.00082 -0.00386
Rb1 -0.00113 -0.00011 0.00031
Rb2 0.00081 -0.00019 0.00432
Rb3 0.00294 -0.00038 0.00866
Rb4 0.00052 -0.00043 -0.00183

Cu1 moved by 0.00000 -0.01500 0.00000; energy -73603.482865
B1 -0.00009 0.00007 -0.00070
B2 0.01494 -0.01108 -0.00613
B3 0.01764 -0.01116 -0.00835
B4 -0.00259 -0.00049 0.00117
O1 0.00646 -0.00316 -0.00263
O2 -0.00079 -0.00012 0.00046
O3 0.00076 -0.00031 -0.00141
O4 0.00122 0.00016 -0.00116
O5 0.03316 -0.03457 -0.02627
O6 -0.00248 0.00279 0.00350
O7 0.00039 0.00106 0.00185
O8 0.03423 -0.03288 -0.03014
O9 0.00440 -0.00345 -0.00140
O10 -0.00240 0.00174 0.00026
O11 0.00135 -0.00021 -0.00062
O12 0.00103 -0.00101 0.00197
Cu1 -0.09751 0.08894 0.06910
Cu2 -0.00713 0.00504 -0.00058
Cu3 -0.00132 0.00022 0.00330
Cu4 0.00054 0.00054 -0.00139
Cu5 0.00005 -0.00005 -0.00003
Cu6 0.00000 -0.00001 -0.00010
Cu7 0.00040 -0.00028 0.00009
Cu8 -0.00109 -0.00075 0.00196
Rb1 -0.00003 0.00005 0.00049
Rb2 -0.00053 -0.00070 -0.00185
Rb3 -0.00078 -0.00059 -0.00161
Rb4 0.00018 0.00021 0.00025

Cu1 moved by -0.01500 0.00000 0.00000; energy -73603.481409
B1 0.00225 0.00071 0.00044
B2 -0.03027 0.02267 -0.00139
B3 -0.02732 0.02187 -0.00347
B4 -0.00030 0.00014 0.00231
O1 -0.00191 -0.00235 0.00661
O2 -0.00119 -0.00003 -0.00069
O3 0.00009 -0.00133 -0.00280
O4 -0.00087 0.00142 -0.00230
O5 -0.12049 0.03213 0.09275
O6 0.00951 -0.00134 0.00113
O7 -0.00027 0.00005 0.00047
O8 -0.11403 0.03042 0.08219
O9 -0.00411 -0.00264 0.00768
O10 0.00969 -0.00248 -0.00210
O11 0.00097 -0.00013 -0.00177
O12 -0.00110 0.00026 0.00086
Cu1 0.28313 -0.09760 -0.18201
Cu2 0.00192 0.00637 -0.00047
Cu3 0.00024 -0.00167 -0.00260
Cu4 -0.00065 0.00018 0.00138
Cu5 -0.00014 0.00000 0.00032
Cu6 -0.00065 0.00000 0.00075
Cu7 -0.00080 -0.00066 0.00287
Cu8 0.00043 -0.00255 -0.00403
Rb1 -0.00360 -0.00226 0.00019
Rb2 0.00157 0.00043 0.00173
Rb3 0.00134 0.00056 0.00198
Rb4 -0.00344 -0.00216 -0.00003

Cu1 moved by -0.00318 0.00000 -0.01466; energy -73603.482561
B1 0.00197 0.00044 -0.00270
B2 0.00282 -0.01203 0.00674
B3 0.00519 -0.01232 0.00467
B4 -0.00054 -0.00012 -0.00085
O1 0.00015 0.00566 -0.00346
O2 -0.00136 0.00025 0.00158
O3 -0.00035 -0.00086 -0.00075
O4 0.00008 0.00094 -0.00265
O5 0.05911 -0.02067 -0.07437
O6 -0.00545 0.00505 0.00263
O7 -0.00072 0.00051 0.00251
O8 0.06267 -0.02042 -0.07874
O9 -0.00213 0.00552 -0.00223
O10 -0.00534 0.00393 -0.00061
O11 0.00079 0.00015 0.00052
O12 -0.00012 -0.00024 0.00054
Cu1 -0.11778 0.04689 0.15804
Cu2 -0.00206 0.00090 -0.00053
Cu3 -0.00039 -0.00129 0.00076
Cu4 0.00085 0.00075 -0.00182
Cu5 0.00013 -0.00007 -0.00016
Cu6 0.00059 0.00010 -0.00038
Cu7 0.00071 -0.00008 -0.00034
Cu8 -0.00013 -0.00228 -0.00060
Rb1 0.00132 0.00097 0.00052
Rb2 -0.00067 -0.00148 -0.00446
Rb3 -0.00091 -0.00130 -0.00410
Rb4 0.00155 0.00112 0.00026

Cu2 moved by 0.00000 -0.01500 0.00000; energy -73603.482815
B1 0.00208 0.00040 -0.00128
B2 -0.01507 -0.00611 0.00509
B3 -0.01226 -0.00707 0.00345
B4 -0.00048 -0.00017 0.00059
O1 -0.04713 -0.03145 0.00071
O2 -0.00119 0.00012 0.00064
O3 -0.00017 -0.00098 -0.00169
O4 -0.00056 0.00057 -0.00265
O5 -0.00078 -0.00112 0.00174
O6 0.00268 0.00111 -0.00008
O7 -0.00053 0.00039 0.00158
O8 -0.00047 0.00042 -0.00160
O9 -0.04759 -0.03143 0.00201
O10 0.00287 -0.00012 -0.00312
O11 0.00097 0.00001 -0.00043
O12 -0.00080 -0.00059 0.00054
Cu1 0.00637 0.00504 -0.00046
Cu2 0.12606 0.09558 0.03510
Cu3 -0.00734 -0.01124 -0.02098
Cu4 -0.00017 0.00049 -0.00023
Cu5 -0.00004 0.00003 -0.00001
Cu6 0.00000 -0.00005 0.00007
Cu7 -0.00031 -0.00034 0.00126
Cu8 -0.00683 -0.01202 -0.02203
Rb1 -0.00013 -0.00031 -0.00014
Rb2 0.00050 -0.00054 0.00103
Rb3 0.00027 -0.00041 0.00132
Rb4 0.00006 -0.00021 -0.00041

Cu2 moved by -0.01500 0.00000 0.00000; energy -73603.481253
B1 0.00270 0.00080 -0.00105
B2 -0.01714 -0.01629 0.02093
B3 -0.01433 -0.01666 0.01891
B4 0.00011 0.00024 0.00083
O1 -0.13842 -0.04035 -0.01292
O2 -0.00126 0.00005 0.00040
O3 -0.00060 -0.00120 -0.00209
O4 -0.00121 0.00026 -0.00214
O5 -0.00338 0.00518 -0.00275
O6 0.00718 0.00175 -0.00365
O7 -0.00095 0.00018 0.00116
O8 -0.00302 0.00662 -0.00598
O9 -0.12931 -0.03532 -0.01022
O10 0.00739 0.00061 -0.00680
O11 0.00092 -0.00006 -0.00069
O12 -0.00145 -0.00088 0.00111
Cu1 0.00192 -0.00713 -0.00252
Cu2 0.30401 0.12620 0.05309
Cu3 -0.00158 -0.01383 -0.02510
Cu4 -0.00040 0.00018 0.00048
Cu5 -0.00006 0.00004 0.00004
Cu6 -0.00014 -0.00005 0.00017
Cu7 -0.00055 -0.00065 0.00199
Cu8 -0.00160 -0.01447 -0.02629
Rb1 -0.00517 0.00217 0.00178
Rb2 0.00080 0.00004 -0.00026
Rb3 0.00058 0.00018 -0.00002
Rb4 -0.00504 0.00237 0.00159

Cu2 moved by -0.00318 0.00000 -0.01466; energy -73603.482624
B1 0.00295 0.00016 -0.00209
B2 0.00223 -0.00387 0.00645
B3 0.00470 -0.00472 0.00493
B4 0.00039 -0.00042 -0.00023
O1 -0.05016 -0.01158 -0.01936
O2 -0.00146 0.00042 0.00130
O3 -0.00051 -0.00093 -0.00133
O4 -0.00091 0.00014 -0.00229
O5 -0.00111 0.00178 -0.00068
O6 0.00265 0.00209 -0.00173
O7 -0.00087 0.00046 0.00195
O8 -0.00089 0.00325 -0.00397
O9 -0.05118 -0.01106 -0.01884
O10 0.00283 0.00090 -0.00479
O11 0.00069 0.00033 0.00023
O12 -0.00115 -0.00102 0.00092
Cu1 -0.00006 -0.00207 -0.00096
Cu2 0.11619 0.06102 0.09866
Cu3 -0.01266 -0.01859 -0.02747
Cu4 0.00010 0.00059 -0.00034
Cu5 0.00002 0.00002 -0.00009
Cu6 0.00029 0.00002 -0.00019
Cu7 -0.00004 -0.00023 0.00114
Cu8 -0.01152 -0.01826 -0.02772
Rb1 -0.00053 0.00011 0.00070
Rb2 0.00027 0.00059 -0.00245
Rb3 0.00005 0.00068 -0.00214
Rb4 -0.00032 0.00022 0.00040

Cu3 moved by 0.00000 -0.01500 0.00000; energy -73603.482887
B1 0.00117 0.00012 -0.00128
B2 -0.00106 0.00983 -0.00014
B3 0.00271 -0.00189 -0.00066
B4 0.00418 -0.00275 0.00174
O1 0.02335 -0.03509 -0.03855
O2 -0.00077 0.00009 0.00063
O3 0.00023 -0.00065 -0.00115
O4 0.01662 -0.02984 -0.05629
O5 0.00076 -0.00537 0.00547
O6 -0.00099 0.00096 0.00139
O7 -0.00294 -0.00062 0.00100
O8 0.00133 0.00030 -0.00225
O9 -0.00283 -0.00012 -0.00067
O10 -0.00335 -0.00242 0.00125
O11 0.00066 0.00156 -0.00083
O12 0.00003 -0.00036 0.00196
Cu1 -0.00212 -0.00033 -0.00133
Cu2 -0.01405 -0.01159 -0.01550
Cu3 -0.02361 0.08543 0.10635
Cu4 -0.00003 0.00154 -0.00032
Cu5 0.00022 0.00008 -0.00024
Cu6 0.00024 0.00013 -0.00039
Cu7 0.00037 -0.00061 -0.00020
Cu8 -0.00007 -0.00049 -0.00076
Rb1 0.00091 0.00040 0.00053
Rb2 -0.00106 -0.00796 0.00143
Rb3 -0.00046 0.00022 -0.00044
Rb4 0.00055 -0.00056 -0.00075

Cu3 moved by 0.00000 0.01500 0.00000; energy -73603.482893
B1 0.00136 0.00044 -0.00059
B2 -0.00145 -0.00889 0.00173
B3 -0.00011 0.00130 -0.00122
B4 -0.00707 0.00206 0.00018
O1 -0.02161 0.03510 0.03886
O2 -0.00139 0.00000 0.00045
O3 0.00014 -0.00071 -0.00211
O4 -0.01615 0.03235 0.05267
O5 -0.00097 0.00387 -0.00220
O6 0.00071 0.00021 0.00181
O7 0.00263 0.00208 0.00227
O8 -0.00097 0.00111 -0.00100
O9 0.00065 0.00003 0.00177
O10 0.00350 0.00119 -0.00440
O11 0.00167 -0.00177 -0.00032
O12 -0.00025 -0.00081 0.00119
Cu1 0.00210 0.00021 0.00142
Cu2 0.01425 0.01167 0.01606
Cu3 0.02335 -0.08589 -0.10611
Cu4 0.00021 -0.00070 -0.00118
Cu5 -0.00024 -0.00007 0.00023
Cu6 -0.00025 -0.00013 0.00039
Cu7 -0.00052 -0.00023 0.00170
Cu8 0.00023 -0.00034 -0.00072
Rb1 -0.00110 -0.00053 -0.00028
Rb2 0.00136 0.00789 -0.00183
Rb3 0.00025 -0.00009 0.00072
Rb4 -0.00032 0.00067 0.00050

Cu3 moved by -0.01500 0.00000 0.00000; energy -73603.482748
B1 0.00206 0.00031 -0.00087
B2 -0.01120 -0.00949 0.01151
B3 0.00020 0.00095 -0.00159
B4 -0.01974 0.00407 0.01796
O1 -0.03301 0.01911 0.04184
O2 -0.00154 -0.00006 0.00053
O3 -0.00012 -0.00063 -0.00240
O4 -0.04140 0.01458 0.06081
O5 -0.00083 0.00436 -0.00030
O6 0.00048 0.00016 0.00246
O7 0.00355 0.00277 0.00164
O8 -0.00067 0.00154 -0.00059
O9 -0.00246 -0.00203 -0.00046
O10 0.00365 0.00001 -0.00303
O11 0.00341 -0.00214 -0.00237
O12 -0.00051 -0.00058 0.00118
Cu1 0.00034 -0.00120 -0.00031
Cu2 -0.00171 -0.00702 -0.01185
Cu3 0.10465 -0.02338 -0.11809
Cu4 0.00134 0.00054 -0.00081
Cu5 -0.00049 0.00024 0.00013
Cu6 -0.00073 -0.00047 0.00096
Cu7 -0.00098 -0.00086 0.00217
Cu8 -0.00051 -0.00056 -0.00021
Rb1 -0.00471 -0.00063 -0.00041
Rb2 0.00044 -0.00043 0.00020
Rb3 0.00080 0.00005 0.00119
Rb4 -0.00033 0.00078 0.00069

Cu3 moved by 0.01500 0.00000 0.00000; energy -73603.482749
B1 0.00047 0.00025 -0.00100
B2 0.00871 0.01024 -0.00968
B3 0.00241 -0.00149 -0.00034
B4 0.01677 -0.00480 -0.01626
O1 0.03546 -0.01821 -0.04089
O2 -0.00061 0.00016 0.00055
O3 0.00049 -0.00074 -0.00087
O4 0.04110 -0.01366 -0.06589
O5 0.00057 -0.00579 0.00354
O6 -0.00077 0.00100 0.00075
O7 -0.00373 -0.00126 0.00162
O8 0.00101 -0.00018 -0.00265
O9 0.00022 0.00190 0.00157
O10 -0.00351 -0.00123 -0.00016
O11 -0.00105 0.00194 0.00120
O12 0.00029 -0.00059 0.00195
Cu1 -0.00033 0.00121 0.00036
Cu2 0.00146 0.00714 0.01217
Cu3 -0.10416 0.02362 0.11934
Cu4 -0.00116 0.00030 -0.00070
Cu5 0.00047 -0.00024 -0.00014
Cu6 0.00073 0.00047 -0.00096
Cu7 0.00082 0.00003 -0.00066
Cu8 0.00067 -0.00026 -0.00125
Rb1 0.00440 0.00049 0.00068
Rb2 -0.00024 0.00030 -0.00046
Rb3 -0.00101 0.00008 -0.00090
Rb4 0.00055 -0.00066 -0.00093

Cu3 moved by -0.00318 0.00000 -0.01466; energy -73603.481067
B1 0.00244 -0.00011 -0.00238
B2 0.01076 0.00890 -0.01833
B3 0.00015 -0.00057 0.00017
B4 0.02373 0.00150 -0.01416
O1 0.05192 -0.03690 -0.11949
O2 -0.00085 0.00114 0.00089
O3 -0.00031 -0.00102 0.00005
O4 0.05376 -0.04677 -0.18690
O5 0.00138 -0.00364 0.00232
O6 0.00022 0.00080 -0.00008
O7 -0.01036 -0.00400 0.00180
O8 -0.00025 0.00158 -0.00354
O9 -0.00271 -0.00103 -0.00176
O10 -0.00622 -0.00266 0.00410
O11 -0.00654 0.00323 0.00830
O12 -0.00083 -0.00034 0.00474
Cu1 -0.00310 0.00221 0.00080
Cu2 -0.02494 -0.02191 -0.02402
Cu3 -0.09536 0.09906 0.35671
Cu4 0.00029 0.00002 0.00061
Cu5 0.00111 -0.00045 0.00016
Cu6 0.00192 0.00054 -0.00133
Cu7 0.00111 0.00042 -0.00249
Cu8 0.00047 -0.00047 -0.00175
Rb1 0.00151 0.00026 0.00223
Rb2 0.00167 0.00111 -0.00037
Rb3 -0.00195 0.00000 -0.00454
Rb4 0.00098 -0.00090 -0.00173

Cu3 moved by 0.00318 0.00000 0.01466; energy -73603.481098
B1 0.00010 0.00066 0.00052
B2 -0.01360 -0.00822 0.02047
B3 0.00243 -0.00002 -0.00201
B4 -0.02618 -0.00212 0.01580
O1 -0.05438 0.04039 0.12614
O2 -0.00130 -0.00104 0.00018
O3 0.00067 -0.00035 -0.00332
O4 -0.04741 0.04411 0.17165
O5 -0.00173 0.00222 0.00107
O6 -0.00047 0.00038 0.00325
O7 0.01000 0.00540 0.00147
O8 0.00058 -0.00018 0.00027
O9 0.00064 0.00101 0.00288
O10 0.00640 0.00145 -0.00728
O11 0.00876 -0.00339 -0.00937
O12 0.00060 -0.00083 -0.00158
Cu1 0.00325 -0.00242 -0.00062
Cu2 0.02599 0.02316 0.02537
Cu3 0.09259 -0.09886 -0.35255
Cu4 -0.00014 0.00080 -0.00212
Cu5 -0.00111 0.00045 -0.00016
Cu6 -0.00192 -0.00053 0.00133
Cu7 -0.00127 -0.00125 0.00399
Cu8 -0.00031 -0.00036 0.00024
Rb1 -0.00173 -0.00039 -0.00199
Rb2 -0.00141 -0.00122 0.00012
Rb3 0.00172 0.00013 0.00478
Rb4 -0.00076 0.00102 0.00149

Rb1 moved by 0.00000 -0.01500 0.00000; energy -73603.483149
B1 0.00163 -0.00032 -0.00157
B2 0.00021 0.00332 0.00051
B3 0.00476 -0.02575 -0.00121
B4 -0.00071 0.00205 0.00070
O1 0.00187 -0.00136 0.00009
O2 -0.00095 0.00064 0.00074
O3 0.00024 -0.00037 -0.00138
O4 -0.00020 -0.00007 -0.00149
O5 -0.00013 -0.00153 0.00152
O6 -0.00104 -0.00455 0.00168
O7 0.00156 -0.00156 0.00395
O8 -0.00637 -0.00368 -0.00217
O9 -0.00109 -0.00151 -0.00113
O10 -0.00039 -0.00203 -0.00196
O11 0.00120 -0.00108 -0.00061
O12 -0.00044 -0.00037 0.00216
Cu1 -0.00223 0.00013 0.00155
Cu2 0.00225 -0.00027 -0.00032
Cu3 -0.00064 0.00089 0.00121
Cu4 0.00049 -0.00754 -0.00214
Cu5 -0.00011 -0.00047 -0.00064
Cu6 -0.00050 -0.00065 0.00153
Cu7 -0.00006 -0.00026 0.00080
Cu8 0.00079 -0.00102 -0.00189
Rb1 0.00054 0.05099 0.00155
Rb2 0.00009 -0.00085 -0.00034
Rb3 -0.00007 0.00022 0.00009
Rb4 -0.00071 -0.00304 -0.00126

Rb1 moved by 0.00000 0.01500 0.00000; energy -73603.483143
B1 0.00094 0.00087 -0.00032
B2 -0.00288 -0.00272 0.00133
B3 -0.00247 0.02529 -0.00051
B4 -0.00182 -0.00258 0.00122
O1 0.00034 0.00149 -0.00116
O2 -0.00121 -0.00053 0.00036
O3 0.00012 -0.00099 -0.00188
O4 0.00044 0.00123 -0.00170
O5 -0.00020 0.00012 0.00174
O6 0.00075 0.00673 0.00162
O7 -0.00195 0.00293 -0.00076
O8 0.00636 0.00453 -0.00107
O9 -0.00118 0.00170 0.00233
O10 0.00063 0.00086 -0.00124
O11 0.00097 0.00096 -0.00047
O12 0.00019 -0.00080 0.00102
Cu1 0.00219 -0.00013 -0.00154
Cu2 -0.00228 0.00025 0.00032
Cu3 0.00047 -0.00005 0.00030
Cu4 -0.00024 0.00831 0.00041
Cu5 0.00010 0.00047 0.00061
Cu6 0.00048 0.00064 -0.00153
Cu7 -0.00009 -0.00057 0.00067
Cu8 -0.00064 0.00021 0.00039
Rb1 0.00003 -0.05205 -0.00143
Rb2 0.00013 0.00072 0.00007
Rb3 -0.00016 -0.00009 0.00016
Rb4 0.00097 0.00317 0.00106

Rb1 moved by -0.01500 0.00000 0.00000; energy -73603.483295
B1 -0.00027 0.00047 -0.00008
B2 -0.01018 0.00189 -0.00580
B3 0.00796 -0.00041 -0.00119
B4 -0.00521 -0.00158 -0.00455
O1 0.00569 0.00123 -0.00044
O2 -0.00052 -0.00049 -0.00041
O3 0.00060 -0.00070 -0.00160
O4 0.00279 0.00062 -0.00110
O5 0.00309 -0.00264 0.00238
O6 -0.00642 0.00069 0.00222
O7 -0.00409 0.00175 -0.00118
O8 -0.00772 -0.00723 -0.00136
O9 -0.00432 0.00401 0.00243
O10 -0.00275 -0.00074 -0.00426
O11 0.00079 0.00106 0.00119
O12 0.00097 -0.00072 0.00094
Cu1 -0.00354 0.00005 0.00224
Cu2 -0.00514 -0.00001 0.00069
Cu3 -0.00456 0.00141 0.00338
Cu4 0.00040 0.00162 0.00077
Cu5 0.00069 -0.00038 0.00002
Cu6 0.00145 0.00065 -0.00111
Cu7 0.00083 -0.00006 -0.00132
Cu8 -0.00036 0.00002 0.00023
Rb1 0.03170 0.00029 0.01023
Rb2 -0.00097 -0.00005 -0.00076
Rb3 -0.00066 0.00002 0.00039
Rb4 -0.00025 -0.00078 -0.00193

Rb1 moved by 0.01500 0.00000 0.00000; energy -73603.483293
B1 0.00282 0.00009 -0.00179
B2 0.00769 -0.00132 0.00789
B3 -0.00530 -0.00017 -0.00071
B4 0.00270 0.00106 0.00632
O1 -0.00345 -0.00111 -0.00060
O2 -0.00162 0.00060 0.00149
O3 -0.00024 -0.00068 -0.00167
O4 -0.00258 0.00054 -0.00203
O5 -0.00344 0.00127 0.00085
O6 0.00615 0.00044 0.00097
O7 0.00361 -0.00032 0.00423
O8 0.00780 0.00819 -0.00188
O9 0.00206 -0.00395 -0.00120
O10 0.00310 -0.00043 0.00122
O11 0.00135 -0.00116 -0.00225
O12 -0.00121 -0.00044 0.00223
Cu1 0.00349 -0.00010 -0.00223
Cu2 0.00507 0.00007 -0.00065
Cu3 0.00454 -0.00059 -0.00192
Cu4 -0.00028 -0.00079 -0.00224
Cu5 -0.00069 0.00039 -0.00001
Cu6 -0.00146 -0.00066 0.00113
Cu7 -0.00098 -0.00077 0.00282
Cu8 0.00052 -0.00085 -0.00174
Rb1 -0.03176 -0.00021 -0.01029
Rb2 0.00120 -0.00009 0.00050
Rb3 0.00044 0.00011 -0.00014
Rb4 0.00045 0.00091 0.00169

Rb1 moved by -0.00318 0.00000 -0.01466; energy -73603.483227
B1 0.00378 0.00009 -0.00272
B2 -0.01284 0.00049 -0.00206
B3 0.00127 -0.00178 0.00489
B4 -0.00929 -0.00361 -0.00525
O1 0.00499 0.00149 -0.00329
O2 -0.00154 0.00101 0.00180
O3 -0.00089 -0.00091 0.00047
O4 0.00339 0.00110 -0.00225
O5 0.00317 -0.00205 0.00244
O6 0.00061 0.00002 -0.00318
O7 -0.00427 0.00311 -0.00321
O8 -0.00031 0.00104 -0.00453
O9 -0.00052 -0.00083 -0.00320
O10 -0.00458 -0.00068 -0.00973
O11 0.00183 0.00173 0.00298
O12 -0.00177 -0.00060 0.00356
Cu1 -0.00065 0.00037 0.00083
Cu2 0.00058 -0.00028 0.00033
Cu3 -0.00159 0.00102 0.00354
Cu4 0.00047 -0.00094 -0.00072
Cu5 0.00001 -0.00125 -0.00229
Cu6 0.00212 0.00186 -0.00497
Cu7 0.00116 0.00023 -0.00455
Cu8 0.00078 -0.00093 -0.00234
Rb1 0.01652 0.00130 0.03790
Rb2 -0.00074 0.00014 0.00016
Rb3 0.00003 0.00009 -0.00166
Rb4 -0.00172 -0.00123 -0.00297

Rb1 moved by 0.00318 0.00000 0.01466; energy -73603.483228
B1 -0.00120 0.00049 0.00084
B2 0.01052 0.00009 0.00401
B3 0.00134 0.00122 -0.00684
B4 0.00658 0.00312 0.00703
O1 -0.00286 -0.00142 0.00228
O2 -0.00062 -0.00090 -0.00072
O3 0.00123 -0.00048 -0.00373
O4 -0.00310 0.00007 -0.00094
O5 -0.00357 0.00068 0.00082
O6 -0.00085 0.00105 0.00634
O7 0.00350 -0.00155 0.00592
O8 0.00067 0.00037 0.00127
O9 -0.00173 0.00081 0.00438
O10 0.00537 -0.00050 0.00749
O11 0.00035 -0.00183 -0.00405
O12 0.00151 -0.00057 -0.00037
Cu1 0.00068 -0.00038 -0.00086
Cu2 -0.00055 0.00028 -0.00034
Cu3 0.00141 -0.00019 -0.00203
Cu4 -0.00032 0.00174 -0.00072
Cu5 -0.00001 0.00121 0.00223
Cu6 -0.00212 -0.00180 0.00485
Cu7 -0.00128 -0.00105 0.00609
Cu8 -0.00062 0.00010 0.00081
Rb1 -0.01700 -0.00171 -0.03798
Rb2 0.00095 -0.00027 -0.00040
Rb3 -0.00025 0.00004 0.00191
Rb4 0.00196 0.00138 0.00270
```

The force constants are Φ(iα, jβ) = −ΔF(jβ)/Δu(iα), with the forces at rest taken off. In the first cell the force on B1 changes by -0.53947 eV/Å along its shift, so its spring that way is 0.53947/0.015 = 35.965 eV/Å² from this one sense. The two senses are averaged, and symmetry supplies the other atoms.

An exact Φ is symmetric, and each row sums to zero over the atoms, since moving the whole crystal costs nothing. The raw one is asymmetric by 0.0016 eV/Å² in root mean square and 0.014 at most, and its sums miss zero by up to 0.00048. Both faults were taken out. That repair, weighted by the masses and applied to a mode's eigenvector, measures the mode's noise, which is taken as no less than the root-mean-square asymmetry divided by the mode's mean mass, weighted by the squared displacements. For the lowest mode its size is 0.000234 eV/Å²/amu, which is worth 521.47 × √0.000234 = 8.0 cm⁻¹. A mode whose frequency is under its own noise can't be told from zero.

Each site's own block of Φ gives the springs that hold it when all other atoms stand still, and the frequencies at which it would rattle alone:

| Site | Atoms | Principal springs (eV/Å²) | Lone frequencies (cm⁻¹) |
| --- | --- | --- | --- |
| B1 | 4 | 16.17 39.55 55.07 | 638 997 1177 |
| O1 | 4 | 11.39 14.11 33.74 | 440 490 757 |
| O3 | 4 | 4.21 17.20 43.33 | 267 541 858 |
| O4 | 4 | 4.10 15.66 46.51 | 264 516 889 |
| Cu1 | 2 | 3.09 4.03 31.09 | 115 131 365 |
| Cu2 | 2 | 2.28 5.17 25.15 | 99 149 328 |
| Cu3 | 4 | 2.93 4.80 30.84 | 112 143 363 |
| Rb1 | 4 | 1.57 2.96 3.45 | 71 97 105 |

### The modes

Dividing Φ by the square roots of the two masses gives the dynamical matrix, whose eigenvalues are the squared frequencies. Three are the crystal's rigid translations, which leaves 81 optical modes. The matrix was first split by the point group's representations, so that each mode has a label however close two frequencies lie. By symmetry the optical modes are 18Ag + 18Bg, allowed in Raman spectra alone; 23Au + 22Bu, allowed in infrared spectra alone.

For the highest mode the eigenvalue is 7.0448 eV/Å²/amu, and 521.47 × √7.0448 = 1384.1 cm⁻¹. These are transverse frequencies, without the field of a long polar wave. The number of atoms that take part is the inverse of the sum of the squares of their shares of the kinetic energy.

| Mode | cm⁻¹ | THz | Symmetry | Allowed in | Atoms taking part | Kinetic energy and motion |
| --- | --- | --- | --- | --- | --- | --- |
| 1 | 32.9 | 0.99 | Au | infrared | 14.4 | Cu 66%, O 16%, Rb 16% |
| 2 | 45.8 | 1.37 | Bu | infrared | 14.1 | Rb 39%, Cu 36%, O 21% |
| 3 | 55.6 | 1.67 | Au | infrared | 11.6 | Rb 47%, Cu 45% |
| 4 | 56.9 | 1.71 | Ag | Raman | 5.7 | Rb 84% |
| 5 | 59.4 | 1.78 | Bg | Raman | 11.4 | Cu 44%, Rb 39% |
| 6 | 61.7 | 1.85 | Au | infrared | 14.7 | Cu 43%, Rb 30%, O 24% |
| 7 | 66.1 | 1.98 | Bg | Raman | 4.4 | Rb 95% |
| 8 | 66.9 | 2.00 | Bu | infrared | 12.4 | Cu 69%, Rb 20% |
| 9 | 68.7 | 2.06 | Ag | Raman | 7.8 | Rb 68%, Cu 22% |
| 10 | 75.9 | 2.28 | Bu | infrared | 13.3 | Cu 74% |
| 11 | 76.0 | 2.28 | Ag | Raman | 11.4 | Rb 55%, O 22%, Cu 18% |
| 12 | 83.0 | 2.49 | Au | infrared | 7.7 | Cu 64%, Rb 31% |
| 13 | 86.6 | 2.60 | Bu | infrared | 10.6 | Cu 47%, Rb 46% |
| 14 | 91.5 | 2.74 | Bg | Raman | 4.8 | Rb 91% |
| 15 | 95.4 | 2.86 | Au | infrared | 8.2 | Cu 59%, Rb 23%, O 17% |
| 16 | 96.0 | 2.88 | Bu | infrared | 9.3 | Cu 53%, Rb 43% |
| 17 | 99.3 | 2.98 | Au | infrared | 10.9 | Cu 52%, Rb 42% |
| 18 | 99.9 | 2.99 | Ag | Raman | 7.8 | Cu 68%, Rb 22% |
| 19 | 104.6 | 3.14 | Bu | infrared | 7.2 | Cu 67%, Rb 27% |
| 20 | 109.2 | 3.27 | Ag | Raman | 10.8 | Cu 49%, Rb 35% |
| 21 | 109.2 | 3.27 | Au | infrared | 8.9 | Cu 76% |
| 22 | 112.6 | 3.37 | Bg | Raman | 8.3 | Rb 51%, Cu 47% |
| 23 | 115.9 | 3.47 | Au | infrared | 10.2 | Rb 52%, Cu 45% |
| 24 | 117.9 | 3.54 | Bu | infrared | 9.3 | Cu 70%, Rb 29% |
| 25 | 134.5 | 4.03 | Bu | infrared | 15.7 | Cu 57%, O 28% |
| 26 | 136.1 | 4.08 | Bg | Raman | 5.9 | Cu 82% |
| 27 | 136.9 | 4.10 | Ag | Raman | 6.5 | Cu 78% |
| 28 | 141.2 | 4.23 | Au | infrared | 5.9 | Cu 80% |
| 29 | 151.0 | 4.53 | Ag | Raman | 18.1 | O 71% |
| 30 | 155.7 | 4.67 | Bu | infrared | 9.3 | Cu 76%, O 18% |
| 31 | 163.3 | 4.90 | Bg | Raman | 14.5 | O 58%, Cu 33% |
| 32 | 170.6 | 5.11 | Au | infrared | 9.6 | Cu 74%, O 22% |
| 33 | 177.1 | 5.31 | Ag | Raman | 9.1 | O 73%, Rb 17% |
| 34 | 181.6 | 5.44 | Bg | Raman | 7.0 | O 82%; turns BO₃ groups |
| 35 | 188.3 | 5.64 | Au | infrared | 11.8 | O 47%, Cu 46% |
| 36 | 195.2 | 5.85 | Bu | infrared | 13.7 | Cu 58%, O 36% |
| 37 | 202.1 | 6.06 | Bg | Raman | 18.9 | O 69%; shifts BO₃ groups |
| 38 | 211.3 | 6.33 | Bu | infrared | 12.6 | Cu 57%, O 40% |
| 39 | 222.8 | 6.68 | Au | infrared | 12.8 | O 68%, Cu 26% |
| 40 | 238.8 | 7.16 | Bu | infrared | 8.5 | O 75%, Cu 16% |
| 41 | 240.7 | 7.21 | Ag | Raman | 13.8 | O 81% |
| 42 | 245.4 | 7.36 | Au | infrared | 13.3 | O 67%, Cu 22% |
| 43 | 249.1 | 7.47 | Bg | Raman | 14.7 | O 52%, Cu 40% |
| 44 | 265.6 | 7.96 | Bu | infrared | 18.6 | O 76%, Cu 16% |
| 45 | 309.4 | 9.28 | Au | infrared | 13.5 | Cu 64%, O 29% |
| 46 | 360.7 | 10.81 | Bg | Raman | 12.8 | O 89%; turns BO₃ groups |
| 47 | 369.0 | 11.06 | Ag | Raman | 12.1 | O 88%; turns BO₃ groups |
| 48 | 396.5 | 11.89 | Ag | Raman | 6.5 | O 89%; turns BO₃ groups, stretching Cu–O |
| 49 | 428.7 | 12.85 | Bg | Raman | 10.2 | O 72%, Cu 17%; stretches Cu–O |
| 50 | 431.8 | 12.95 | Au | infrared | 13.4 | O 73%, Cu 22% |
| 51 | 441.7 | 13.24 | Bu | infrared | 11.4 | O 64%, Cu 28% |
| 52 | 466.4 | 13.98 | Au | infrared | 14.5 | O 61%, B 20%, Cu 19%; stretches Cu–O |
| 53 | 471.4 | 14.13 | Bu | infrared | 9.8 | O 61%, Cu 28%; stretches Cu–O |
| 54 | 495.1 | 14.84 | Bg | Raman | 9.7 | O 87%; stretches Cu–O |
| 55 | 535.0 | 16.04 | Au | infrared | 11.6 | O 69%, Cu 25%; stretches Cu–O |
| 56 | 557.7 | 16.72 | Ag | Raman | 13.3 | O 70%, Cu 22%; stretches Cu–O |
| 57 | 585.5 | 17.55 | Bu | infrared | 16.2 | O 60%, Cu 32%; stretches Cu–O |
| 58 | 610.6 | 18.31 | Bg | Raman | 10.2 | O 94%; bends BO₃ groups |
| 59 | 618.2 | 18.53 | Ag | Raman | 16.3 | O 79%; bends BO₃ groups |
| 60 | 630.6 | 18.91 | Bu | infrared | 16.4 | O 82%; bends BO₃ groups |
| 61 | 637.6 | 19.12 | Au | infrared | 12.4 | O 87%; bends BO₃ groups |
| 62 | 669.4 | 20.07 | Ag | Raman | 15.7 | O 79%, B 21%; bends BO₃ groups |
| 63 | 690.9 | 20.71 | Bg | Raman | 16.5 | O 59%, B 35%; bends BO₃ groups |
| 64 | 692.2 | 20.75 | Bu | infrared | 16.0 | O 60%, B 33%; bends BO₃ groups |
| 65 | 695.5 | 20.85 | Au | infrared | 12.7 | B 49%, O 45%; bends BO₃ groups |
| 66 | 724.6 | 21.72 | Bg | Raman | 12.4 | O 50%, B 47%; bends BO₃ groups |
| 67 | 725.7 | 21.76 | Ag | Raman | 10.2 | B 58%, O 40%; bends BO₃ groups |
| 68 | 732.4 | 21.96 | Bu | infrared | 14.5 | O 52%, B 42%; bends BO₃ groups |
| 69 | 737.8 | 22.12 | Au | infrared | 16.8 | O 61%, B 31%; bends BO₃ groups |
| 70 | 920.7 | 27.60 | Ag | Raman | 13.0 | O 91%; stretches B–O |
| 71 | 922.9 | 27.67 | Bu | infrared | 13.3 | O 89%; stretches B–O |
| 72 | 930.1 | 27.88 | Bg | Raman | 12.9 | O 91%; stretches B–O |
| 73 | 933.1 | 27.97 | Au | infrared | 13.4 | O 89%; stretches B–O |
| 74 | 1148.5 | 34.43 | Bu | infrared | 8.7 | B 64%, O 36%; stretches B–O out of phase |
| 75 | 1156.9 | 34.68 | Ag | Raman | 8.5 | B 65%, O 35%; stretches B–O out of phase |
| 76 | 1174.1 | 35.20 | Au | infrared | 8.7 | B 64%, O 36%; stretches B–O out of phase |
| 77 | 1182.3 | 35.45 | Bg | Raman | 8.5 | B 65%, O 34%; stretches B–O out of phase |
| 78 | 1341.7 | 40.22 | Au | infrared | 7.0 | B 73%, O 27%; stretches B–O out of phase |
| 79 | 1346.0 | 40.35 | Bu | infrared | 7.1 | B 73%, O 27%; stretches B–O out of phase |
| 80 | 1351.7 | 40.52 | Ag | Raman | 7.1 | B 73%, O 27%; stretches B–O out of phase |
| 81 | 1384.1 | 41.49 | Bg | Raman | 7.2 | B 72%, O 28%; stretches B–O out of phase |

The eigenvectors of the lowest and highest modes follow, weighted by mass and of unit length, with one partner of any degenerate set:

| Atom | 33 cm⁻¹ (Au) | 46 cm⁻¹ (Bu) | 56 cm⁻¹ (Au) | 1352 cm⁻¹ (Ag) | 1384 cm⁻¹ (Bg) |
| --- | --- | --- | --- | --- | --- |
| B1 | 0.037 0.001 0.034 | -0.006 -0.104 0.003 | 0.023 0.002 0.002 | -0.358 -0.232 0.002 | 0.374 0.196 -0.045 |
| B2 | -0.037 0.001 -0.034 | -0.006 0.104 0.003 | -0.023 0.002 -0.002 | 0.358 -0.232 -0.002 | 0.374 -0.196 -0.045 |
| B3 | -0.037 0.001 -0.034 | -0.006 0.104 0.003 | -0.023 0.002 -0.002 | -0.358 0.232 0.002 | -0.374 0.196 0.045 |
| B4 | 0.037 0.001 0.034 | -0.006 -0.104 0.003 | 0.023 0.002 0.002 | 0.358 0.232 -0.002 | -0.374 -0.196 0.045 |
| O1 | -0.125 -0.023 -0.097 | -0.043 0.095 -0.046 | 0.037 0.029 0.053 | -0.008 0.024 -0.017 | -0.022 0.011 0.008 |
| O2 | 0.125 -0.023 0.097 | -0.043 -0.095 -0.046 | -0.037 0.029 -0.053 | 0.008 0.024 0.017 | -0.022 -0.011 0.008 |
| O3 | 0.029 -0.004 0.092 | 0.003 -0.128 -0.009 | 0.094 -0.055 0.013 | 0.123 0.138 0.038 | -0.122 -0.124 -0.027 |
| O4 | -0.001 0.026 -0.073 | 0.012 -0.143 0.042 | 0.040 0.037 0.039 | -0.162 -0.025 0.066 | 0.177 0.026 -0.080 |
| O5 | -0.029 -0.004 -0.092 | 0.003 0.128 -0.009 | -0.094 -0.055 -0.013 | -0.123 0.138 -0.038 | -0.122 0.124 -0.027 |
| O6 | 0.001 0.026 0.073 | 0.012 0.143 0.042 | -0.040 0.037 -0.039 | 0.162 -0.025 -0.066 | 0.177 -0.026 -0.080 |
| O7 | 0.029 -0.004 0.092 | 0.003 -0.128 -0.009 | 0.094 -0.055 0.013 | -0.123 -0.138 -0.038 | 0.122 0.124 0.027 |
| O8 | -0.029 -0.004 -0.092 | 0.003 0.128 -0.009 | -0.094 -0.055 -0.013 | 0.123 -0.138 0.038 | 0.122 -0.124 0.027 |
| O9 | -0.125 -0.023 -0.097 | -0.043 0.095 -0.046 | 0.037 0.029 0.053 | 0.008 -0.024 0.017 | 0.022 -0.011 -0.008 |
| O10 | 0.001 0.026 0.073 | 0.012 0.143 0.042 | -0.040 0.037 -0.039 | -0.162 0.025 0.066 | -0.177 0.026 0.080 |
| O11 | 0.125 -0.023 0.097 | -0.043 -0.095 -0.046 | -0.037 0.029 -0.053 | -0.008 -0.024 -0.017 | 0.022 0.011 -0.008 |
| O12 | -0.001 0.026 -0.073 | 0.012 -0.143 0.042 | 0.040 0.037 0.039 | 0.162 0.025 -0.066 | -0.177 -0.026 0.080 |
| Cu1 | -0.112 -0.010 -0.239 | -0.016 0.258 -0.048 | -0.232 -0.220 -0.025 | 0.000 0.000 0.000 | 0.000 0.000 0.000 |
| Cu2 | -0.270 0.045 -0.221 | -0.112 0.265 -0.125 | -0.004 0.178 0.150 | 0.000 0.000 0.000 | 0.000 0.000 0.000 |
| Cu3 | -0.183 -0.016 -0.189 | -0.001 -0.076 0.024 | 0.125 0.072 0.109 | 0.001 -0.002 -0.001 | -0.001 0.000 0.004 |
| Cu4 | 0.183 -0.016 0.189 | -0.001 0.076 0.024 | -0.125 0.072 -0.109 | -0.001 -0.002 0.001 | -0.001 0.000 0.004 |
| Cu5 | 0.270 0.045 0.221 | -0.112 -0.265 -0.125 | 0.004 0.178 -0.150 | 0.000 0.000 0.000 | 0.000 0.000 0.000 |
| Cu6 | 0.112 -0.010 0.239 | -0.016 -0.258 -0.048 | 0.232 -0.220 0.025 | 0.000 0.000 0.000 | 0.000 0.000 0.000 |
| Cu7 | 0.183 -0.016 0.189 | -0.001 0.076 0.024 | -0.125 0.072 -0.109 | 0.001 0.002 -0.001 | 0.001 0.000 -0.004 |
| Cu8 | -0.183 -0.016 -0.189 | -0.001 -0.076 0.024 | 0.125 0.072 0.109 | -0.001 0.002 0.001 | 0.001 0.000 -0.004 |
| Rb1 | -0.052 -0.001 0.195 | 0.071 0.298 0.059 | -0.296 -0.050 0.163 | -0.003 -0.002 -0.003 | -0.002 -0.002 0.001 |
| Rb2 | 0.052 -0.001 -0.195 | 0.071 -0.298 0.059 | 0.296 -0.050 -0.163 | 0.003 -0.002 0.003 | -0.002 0.002 0.001 |
| Rb3 | 0.052 -0.001 -0.195 | 0.071 -0.298 0.059 | 0.296 -0.050 -0.163 | -0.003 0.002 -0.003 | 0.002 -0.002 -0.001 |
| Rb4 | -0.052 -0.001 0.195 | 0.071 0.298 0.059 | -0.296 -0.050 0.163 | 0.003 0.002 0.003 | 0.002 0.002 -0.001 |

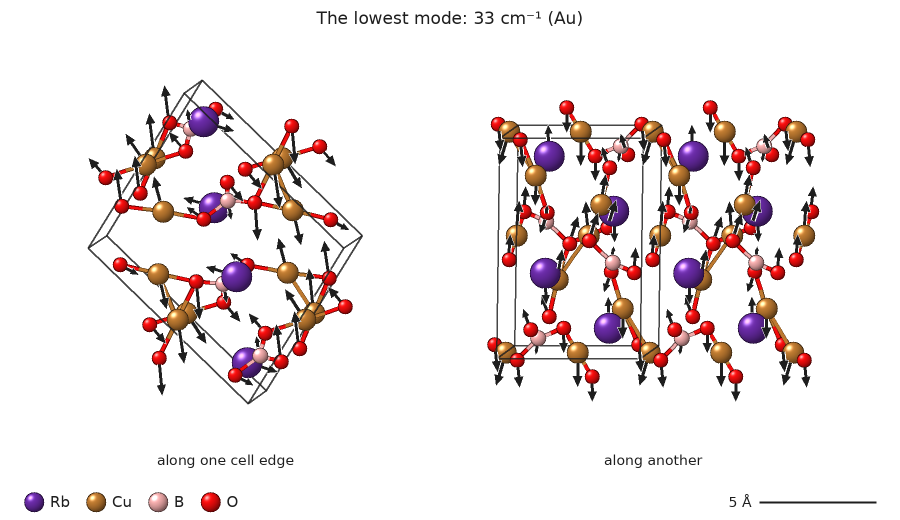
The lowest mode of polymorph S13 of RbCu2BO3, at 33 cm⁻¹ (Au). Its kinetic energy and motion: Cu 66%, O 16%, Rb 16%. The arrows give the atoms' displacements, much enlarged and seen along two edges of the cell. Those under 15% of the largest are left out.

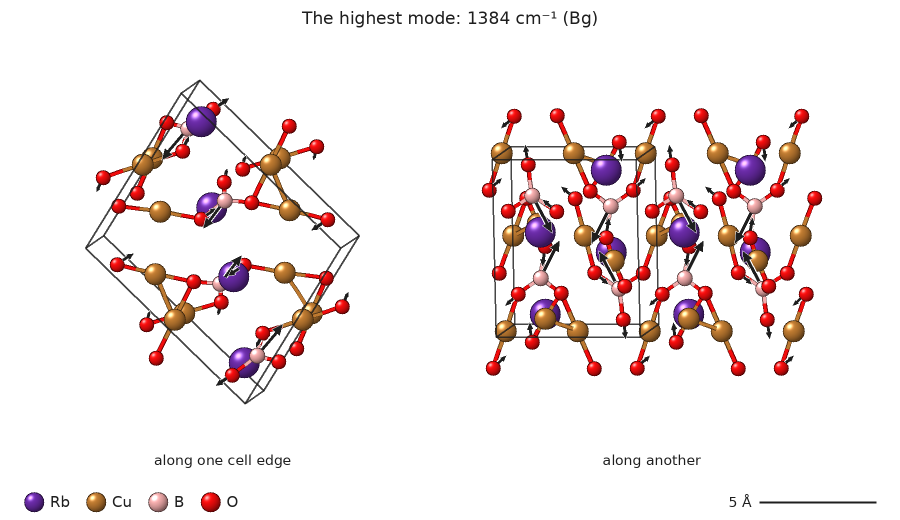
The highest mode of polymorph S13 of RbCu2BO3, at 1384 cm⁻¹ (Bg). Its kinetic energy and motion: B 72%, O 28%; stretches B–O out of phase. The arrows give the atoms' displacements, much enlarged and seen along two edges of the cell. Those under 15% of the largest are left out.

### Convergence and error bars

To test the settings, a mode was frozen in, by 0.03 Å for the atom that moves most, in both senses. The table has its normal coordinate Q in Å √amu, and the returned forces projected on it, in eV/(Å √amu). The frequency is 521.47 times the root of (F₋ − F₊)/2Q.

| Mode | k-mesh | Cutoff (eV) | Q | F₊ | F₋ | cm⁻¹ |
| --- | --- | --- | --- | --- | --- | --- |
| 87 cm⁻¹ (Bu) | 4×3×3 | 500 | 0.67576 | -0.018668 | 0.018668 | 86.67 |
| 87 cm⁻¹ (Bu) | 6×5×4 | 500 | 0.67576 | -0.018669 | 0.018669 | 86.67 |
| 87 cm⁻¹ (Bu) | 4×3×3 | 650 | 0.67576 | -0.018682 | 0.018682 | 86.71 |
| 1384 cm⁻¹ (Bg) | 4×3×3 | 500 | 0.23240 | -1.647460 | 1.647460 | 1388.42 |
| 1384 cm⁻¹ (Bg) | 6×5×4 | 500 | 0.23240 | -1.647459 | 1.647459 | 1388.42 |
| 1384 cm⁻¹ (Bg) | 4×3×3 | 650 | 0.23240 | -1.647661 | 1.647661 | 1388.51 |

So the mode at 87 cm⁻¹ (Bu) moves by 0.00 for the finer mesh, 0.03 for the higher cutoff, 0.05 for freezing the mode in place of single atoms and 0.15 for the noise in the force constants, which add in quadrature to ±0.2 cm⁻¹.

So the mode at 1384 cm⁻¹ (Bg) moves by 0.00 for the finer mesh, 0.08 for the higher cutoff, 4.33 for freezing the mode in place of single atoms and 0.09 for the noise in the force constants, which add in quadrature to ±4.4 cm⁻¹.

A frozen mode moves its atoms further than the force constants' step does, so in a stiff bond the change from freezing it is largely that longer step's anharmonicity, and overstates the error.

The error bars are numerical, and rounded up. They leave out the functional's own error, which is usually the larger, and all effects of temperature.

### Against the learned potential

The search for structures calculated the same modes in its learned interatomic potential, which is neither PET-MAD nor PET-OMat, and returned the frequencies in the last column.

| Place | DFT (cm⁻¹) | Potential (cm⁻¹) |
| --- | --- | --- |
| 1 | 33 | 32 |
| 2 | 46 | 42 |
| 3 | 56 | 49 |
| 4 | 57 | 56 |
| 5 | 59 | 59 |
| 6 | 62 | 60 |
| 7 | 66 | 66 |
| 8 | 67 | 66 |
| 9 | 69 | 68 |
| 10 | 76 | 74 |
| 11 | 76 | 74 |
| 12 | 83 | 84 |
| 13 | 87 | 86 |
| 14 | 91 | 88 |
| 15 | 95 | 90 |
| 16 | 96 | 94 |
| 17 | 99 | 95 |
| 18 | 100 | 100 |
| 19 | 105 | 102 |
| 20 | 109 | 106 |
| 21 | 109 | 108 |
| 22 | 113 | 109 |
| 23 | 116 | 113 |
| 24 | 118 | 116 |
| 25 | 135 | 125 |
| 26 | 136 | 126 |
| 27 | 137 | 132 |
| 28 | 141 | 138 |
| 29 | 151 | 139 |
| 30 | 156 | 155 |
| 31 | 163 | 159 |
| 32 | 171 | 161 |
| 33 | 177 | 164 |
| 34 | 182 | 167 |
| 35 | 188 | 181 |
| 36 | 195 | 183 |
| 37 | 202 | 199 |
| 38 | 211 | 205 |
| 39 | 223 | 215 |
| 40 | 239 | 229 |
| 41 | 241 | 238 |
| 42 | 245 | 239 |
| 43 | 249 | 247 |
| 44 | 266 | 266 |
| 45 | 309 | 305 |
| 46 | 361 | 368 |
| 47 | 369 | 377 |
| 48 | 397 | 428 |
| 49 | 429 | 444 |
| 50 | 432 | 451 |
| 51 | 442 | 452 |
| 52 | 466 | 479 |
| 53 | 471 | 494 |
| 54 | 495 | 501 |
| 55 | 535 | 548 |
| 56 | 558 | 552 |
| 57 | 585 | 581 |
| 58 | 611 | 610 |
| 59 | 618 | 623 |
| 60 | 631 | 634 |
| 61 | 638 | 635 |
| 62 | 669 | 684 |
| 63 | 691 | 707 |
| 64 | 692 | 710 |
| 65 | 696 | 717 |
| 66 | 725 | 747 |
| 67 | 726 | 751 |
| 68 | 732 | 756 |
| 69 | 738 | 759 |
| 70 | 921 | 930 |
| 71 | 923 | 933 |
| 72 | 930 | 942 |
| 73 | 933 | 946 |
| 74 | 1148 | 1159 |
| 75 | 1157 | 1170 |
| 76 | 1174 | 1187 |
| 77 | 1182 | 1195 |
| 78 | 1342 | 1351 |
| 79 | 1346 | 1352 |
| 80 | 1352 | 1360 |
| 81 | 1384 | 1396 |

Paired in order of frequency, the learned potential's 81 optical modes differ from DFT's by 11 cm⁻¹ in root mean square, and by 31 at most. Above 100 cm⁻¹ the potential is 0.4% higher at the median. Its lowest is 32 cm⁻¹ and its highest 1396. Each method is on its own relaxed cell.

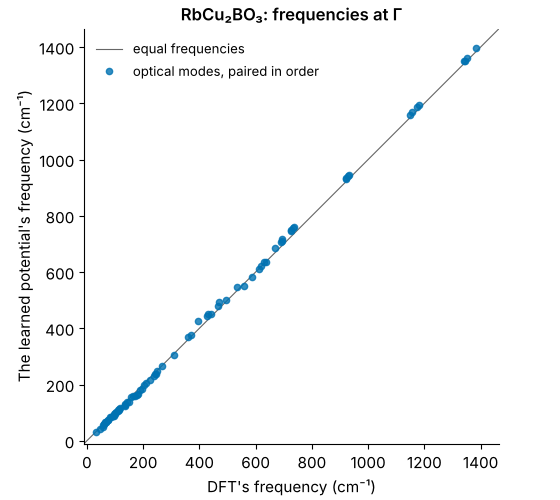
The optical frequencies at Γ of polymorph S13 of RbCu2BO3, in the learned potential against DFT, paired in order of frequency and not by symmetry. An imaginary frequency is drawn as negative.


```
Our DFT code, r²SCAN+rVV10, a relaxation of the cell and the atoms: 28 atoms (P2_1/c at rest), 4×3×3 k-points, 500 eV, 13 s on one NVIDIA GB200 GPU
Our DFT code, r²SCAN+rVV10, the forces and stress at rest: 28 atoms (P2_1/c at rest), 4×3×3 k-points, 500 eV, 3 s on one NVIDIA GB200 GPU
Our DFT code, r²SCAN+rVV10, the forces of a displaced cell: 28 atoms (P2_1/c at rest), 4×3×3 k-points, 500 eV, 4 s (median of 42 runs) on one NVIDIA GB200 GPU
Our DFT code, r²SCAN+rVV10, the forces of a frozen mode: 28 atoms (P2_1/c at rest), 4×3×3 k-points, 500 eV, 4 s (median of 4 runs) on one NVIDIA GB200 GPU
Our DFT code, r²SCAN+rVV10, the forces of a frozen mode: 28 atoms (P2_1/c at rest), 6×5×4 k-points, 500 eV, 6 s (median of 4 runs) on one NVIDIA GB200 GPU
Our DFT code, r²SCAN+rVV10, the forces of a frozen mode: 28 atoms (P2_1/c at rest), 4×3×3 k-points, 650 eV, 4 s (median of 4 runs) on one NVIDIA GB200 GPU
```

### Limits

Only Γ was calculated, so these modes say nothing of distortions that enlarge the cell. They are harmonic, at 0 K.

## Permittivity and Born charges: polymorph S13 of RbCu2BO3

### The electrons' response

A steady field polarises the electrons while the nuclei stay where they are. Density-functional perturbation theory gives that response, local fields included, here in r²SCAN in our DFT code, starting from a mesh of 3×3×2 k-points. The cell is the one that was relaxed for the vibrations, in r²SCAN+rVV10, and the axes are its Cartesian ones. The gap in this run is 2.22 eV.

It printed the following, with the sites numbered from 0 in the order B1, B2, B3, B4, O1, O2, O3, O4, O5, O6, O7, O8, O9, O10, O11, O12, Cu1, Cu2, Cu3, Cu4, Cu5, Cu6, Cu7, Cu8, Rb1, Rb2, Rb3, Rb4.

```
  ε∞ (high-frequency dielectric tensor):
        3.162862     0.000000     0.006939
        0.000000     3.599122    -0.000000
        0.006939    -0.000000     3.370396
  Born effective charges Z* (e; rows j = field, columns β = displacement):
    site 0:
         2.62614    0.43477   -0.83475
         0.48029    1.80576    0.89998
        -1.44513    0.57902    1.50621
    site 1:
         2.62614   -0.43477   -0.83475
        -0.48029    1.80576   -0.89998
        -1.44513   -0.57902    1.50621
    site 2:
         2.62614   -0.43477   -0.83475
        -0.48029    1.80576   -0.89998
        -1.44513   -0.57902    1.50621
    site 3:
         2.62614    0.43477   -0.83475
         0.48029    1.80576    0.89998
        -1.44513    0.57902    1.50621
    site 4:
        -1.32755   -0.26441    0.58064
        -0.02920   -1.41935    0.17397
         0.51143    0.51813   -1.42956
    site 5:
        -1.32755    0.26441    0.58064
         0.02920   -1.41935   -0.17397
         0.51143   -0.51813   -1.42956
    site 6:
        -1.63072   -0.59233    0.20315
        -0.49788   -1.67537   -0.39964
         0.51188   -0.01607   -1.14538
    site 7:
        -2.08229   -0.15742    0.56210
        -0.16066   -1.03731   -0.12787
         1.03721   -0.12051   -1.90794
    site 8:
        -1.63072    0.59233    0.20315
         0.49788   -1.67537    0.39964
         0.51188    0.01607   -1.14538
    site 9:
        -2.08229    0.15742    0.56210
         0.16066   -1.03731    0.12787
         1.03721    0.12051   -1.90794
    site 10:
        -1.63072   -0.59233    0.20315
        -0.49788   -1.67537   -0.39964
         0.51188   -0.01607   -1.14538
    site 11:
        -1.63072    0.59233    0.20315
         0.49788   -1.67537    0.39964
         0.51188    0.01607   -1.14538
    site 12:
        -1.32755   -0.26441    0.58064
        -0.02920   -1.41935    0.17397
         0.51143    0.51813   -1.42956
    site 13:
        -2.08229    0.15742    0.56210
         0.16066   -1.03731    0.12787
         1.03721    0.12051   -1.90794
    site 14:
        -1.32755    0.26441    0.58064
         0.02920   -1.41935   -0.17397
         0.51143   -0.51813   -1.42956
    site 15:
        -2.08229   -0.15742    0.56210
        -0.16066   -1.03731   -0.12787
         1.03721   -0.12051   -1.90794
    site 16:
         0.76816   -0.44027   -0.54589
        -0.60255    0.51985    0.01111
        -0.60673    0.05760    0.56392
    site 17:
         0.90006    0.41544    0.15271
         0.47104    0.80465    0.12269
        -0.07940    0.04246    0.31944
    site 18:
         0.34619   -0.19593   -0.46714
        -0.16211    0.29443    0.24612
        -0.42724    0.21550    1.27131
    site 19:
         0.34619    0.19593   -0.46714
         0.16211    0.29443   -0.24612
        -0.42724   -0.21550    1.27131
    site 20:
         0.90006   -0.41544    0.15271
        -0.47104    0.80465   -0.12269
        -0.07940   -0.04246    0.31944
    site 21:
         0.76816    0.44027   -0.54589
         0.60255    0.51985   -0.01111
        -0.60673   -0.05760    0.56392
    site 22:
         0.34619    0.19593   -0.46714
         0.16211    0.29443   -0.24612
        -0.42724   -0.21550    1.27131
    site 23:
         0.34619   -0.19593   -0.46714
        -0.16211    0.29443    0.24612
        -0.42724    0.21550    1.27131
    site 24:
         1.23412    0.02126    0.15259
         0.07165    1.36958    0.03145
         0.15491    0.02720    1.26368
    site 25:
         1.23412   -0.02126    0.15259
        -0.07165    1.36958   -0.03145
         0.15491   -0.02720    1.26368
    site 26:
         1.23412   -0.02126    0.15259
        -0.07165    1.36958   -0.03145
         0.15491   -0.02720    1.26368
    site 27:
         1.23412    0.02126    0.15259
         0.07165    1.36958    0.03145
         0.15491    0.02720    1.26368
  Z* charge neutrality: 3.158e-2 e pre-enforcement
  solved inside a basis spanned on kpoints, on 6×4×4 k-points, taken by the longest dipole's decay: ε∞ is read to err by 1.4e-2, Z* by 1.1e-1 e
```

From the change between its meshes, our DFT code puts the error of ε∞ at 0.014 and that of the charges at 0.11 e.

The principal values of the electronic permittivity ε∞ are 3.163, 3.371 and 3.599, with a mean of 3.377. Their square roots, 1.778, 1.836 and 1.897, are the refractive indices well below the gap and above the vibrations.

### Born charges

A Born charge Z*(αβ) is the dipole along α that appears for each Å that the atom moves along β, which is also the force along β in a field along α. The charges have to sum to zero over the cell. Our DFT code's raw ones missed that by 0.032 e, which it took off itself. The printed tensors come to the following in e, for one atom of each site:

| Site | Atoms | Mean | Principal values of the symmetric part |
| --- | --- | --- | --- |
| B1 | 4 | 1.979 | 0.30 2.31 3.34 |
| O1 | 4 | -1.392 | -2.11 -1.26 -0.80 |
| O3 | 4 | -1.484 | -2.21 -1.52 -0.72 |
| O4 | 4 | -1.676 | -2.80 -1.33 -0.90 |
| Cu1 | 2 | 0.617 | -0.11 0.51 1.46 |
| Cu2 | 2 | 0.675 | 0.30 0.42 1.31 |
| Cu3 | 4 | 0.637 | 0.11 0.28 1.52 |
| Rb1 | 4 | 1.289 | 1.09 1.33 1.44 |

The mean Born charges are +1.98 on B (nominally +3), -1.52 on O (nominally -2), +0.64 on Cu (nominally +1) and +1.29 on Rb (nominally +1). A Born charge differs from the ion's own charge because electrons shift along the bonds as their lengths change. The nominal charges are only those assumed for the formula, and needn't be the ions' own.

### The lattice's part

In a slow field the ions move too, along the modes that were calculated for the vibrations at Γ. A mode with the mass-weighted eigenvector e has the dipole p(α) = Σ Z*(αβ) e(β)/√m, summed over the atoms, and adds 4π(e²/4πε₀) p(α) p(β)/(V ω²) to the permittivity, where e²/4πε₀ = 14.400 eV Å.

For the mode that adds most, at 87 cm⁻¹ (Bu), |p|² is 0.04839 e²/amu, ω² is 0.02760 eV/Å²/amu and V is 460.92 Å³. So it adds 4π × 14.400 × 0.04839/(460.92 × 0.02760) = 0.688 to the trace, or 0.229 to the mean. All the real modes that carry a dipole follow.

| cm⁻¹ | Symmetry | Dipole p (e/√amu) | Δε xx | yy | zz | yz | xz | xy | Mean |
| --- | --- | --- | --- | --- | --- | --- | --- | --- | --- |
| 32.9 | Au | 0.0000 -0.0084 0.0000 | 0.000 | 0.007 | 0.000 | 0.000 | 0.000 | 0.000 | 0.002 |
| 45.8 | Bu | 0.0377 0.0000 0.0406 | 0.073 | 0.000 | 0.084 | 0.000 | 0.078 | 0.000 | 0.052 |
| 55.6 | Au | 0.0000 0.0012 0.0000 | 0.000 | 0.000 | 0.000 | 0.000 | 0.000 | 0.000 | 0.000 |
| 61.7 | Au | 0.0000 0.0133 0.0000 | 0.000 | 0.005 | 0.000 | 0.000 | 0.000 | 0.000 | 0.002 |
| 66.9 | Bu | 0.1320 0.0000 -0.0839 | 0.416 | 0.000 | 0.168 | 0.000 | -0.264 | 0.000 | 0.195 |
| 75.9 | Bu | -0.0511 0.0000 0.0000 | 0.048 | 0.000 | 0.000 | 0.000 | 0.000 | 0.000 | 0.016 |
| 83.0 | Au | 0.0000 0.0087 0.0000 | 0.000 | 0.001 | 0.000 | 0.000 | 0.000 | 0.000 | 0.000 |
| 86.6 | Bu | 0.1533 0.0000 -0.1577 | 0.334 | 0.000 | 0.354 | 0.000 | -0.344 | 0.000 | 0.229 |
| 95.4 | Au | 0.0000 -0.0319 0.0000 | 0.000 | 0.012 | 0.000 | 0.000 | 0.000 | 0.000 | 0.004 |
| 96.0 | Bu | -0.1088 0.0000 -0.1359 | 0.137 | 0.000 | 0.214 | 0.000 | 0.171 | 0.000 | 0.117 |
| 99.3 | Au | 0.0000 0.0668 0.0000 | 0.000 | 0.048 | 0.000 | 0.000 | 0.000 | 0.000 | 0.016 |
| 104.6 | Bu | 0.0981 0.0000 0.1505 | 0.094 | 0.000 | 0.221 | 0.000 | 0.144 | 0.000 | 0.105 |
| 109.2 | Au | 0.0000 -0.0626 0.0000 | 0.000 | 0.035 | 0.000 | 0.000 | 0.000 | 0.000 | 0.012 |
| 115.9 | Au | 0.0000 -0.2364 0.0000 | 0.000 | 0.444 | 0.000 | 0.000 | 0.000 | 0.000 | 0.148 |
| 117.9 | Bu | -0.0147 0.0000 -0.0061 | 0.002 | 0.000 | 0.000 | 0.000 | 0.001 | 0.000 | 0.001 |
| 134.5 | Bu | 0.0675 0.0000 -0.0472 | 0.027 | 0.000 | 0.013 | 0.000 | -0.019 | 0.000 | 0.013 |
| 141.2 | Au | 0.0000 0.1444 0.0000 | 0.000 | 0.112 | 0.000 | 0.000 | 0.000 | 0.000 | 0.037 |
| 155.7 | Bu | -0.1489 0.0000 -0.1496 | 0.098 | 0.000 | 0.098 | 0.000 | 0.098 | 0.000 | 0.065 |
| 170.6 | Au | 0.0000 -0.0085 0.0000 | 0.000 | 0.000 | 0.000 | 0.000 | 0.000 | 0.000 | 0.000 |
| 188.3 | Au | 0.0000 -0.1060 0.0000 | 0.000 | 0.034 | 0.000 | 0.000 | 0.000 | 0.000 | 0.011 |
| 195.2 | Bu | -0.1206 0.0000 0.0409 | 0.041 | 0.000 | 0.005 | 0.000 | -0.014 | 0.000 | 0.015 |
| 211.3 | Bu | -0.0175 0.0000 0.0535 | 0.001 | 0.000 | 0.007 | 0.000 | -0.002 | 0.000 | 0.003 |
| 222.8 | Au | 0.0000 0.2453 0.0000 | 0.000 | 0.129 | 0.000 | 0.000 | 0.000 | 0.000 | 0.043 |
| 238.8 | Bu | 0.2885 0.0000 0.2265 | 0.156 | 0.000 | 0.096 | 0.000 | 0.122 | 0.000 | 0.084 |
| 245.4 | Au | 0.0000 0.5083 0.0000 | 0.000 | 0.458 | 0.000 | 0.000 | 0.000 | 0.000 | 0.153 |
| 265.6 | Bu | 0.1081 0.0000 0.2420 | 0.018 | 0.000 | 0.089 | 0.000 | 0.040 | 0.000 | 0.035 |
| 309.4 | Au | 0.0000 -0.0419 0.0000 | 0.000 | 0.002 | 0.000 | 0.000 | 0.000 | 0.000 | 0.001 |
| 431.8 | Au | 0.0000 -0.0586 0.0000 | 0.000 | 0.002 | 0.000 | 0.000 | 0.000 | 0.000 | 0.001 |
| 441.7 | Bu | -0.1902 0.0000 0.0451 | 0.020 | 0.000 | 0.001 | 0.000 | -0.005 | 0.000 | 0.007 |
| 466.4 | Au | 0.0000 -0.3248 0.0000 | 0.000 | 0.052 | 0.000 | 0.000 | 0.000 | 0.000 | 0.017 |
| 471.4 | Bu | -0.1426 0.0000 -0.1276 | 0.010 | 0.000 | 0.008 | 0.000 | 0.009 | 0.000 | 0.006 |
| 535.0 | Au | 0.0000 -0.1123 0.0000 | 0.000 | 0.005 | 0.000 | 0.000 | 0.000 | 0.000 | 0.002 |
| 585.5 | Bu | -0.5928 0.0000 0.6079 | 0.109 | 0.000 | 0.115 | 0.000 | -0.112 | 0.000 | 0.075 |
| 630.6 | Bu | 0.1825 0.0000 0.1551 | 0.009 | 0.000 | 0.006 | 0.000 | 0.008 | 0.000 | 0.005 |
| 637.6 | Au | 0.0000 0.0984 0.0000 | 0.000 | 0.003 | 0.000 | 0.000 | 0.000 | 0.000 | 0.001 |
| 692.2 | Bu | -0.1692 0.0000 0.0391 | 0.006 | 0.000 | 0.000 | 0.000 | -0.001 | 0.000 | 0.002 |
| 695.5 | Au | 0.0000 -0.4370 0.0000 | 0.000 | 0.042 | 0.000 | 0.000 | 0.000 | 0.000 | 0.014 |
| 732.4 | Bu | 0.0661 0.0000 0.6732 | 0.001 | 0.000 | 0.090 | 0.000 | 0.009 | 0.000 | 0.030 |
| 737.8 | Au | 0.0000 0.0726 0.0000 | 0.000 | 0.001 | 0.000 | 0.000 | 0.000 | 0.000 | 0.000 |
| 922.9 | Bu | -0.5547 0.0000 0.4933 | 0.039 | 0.000 | 0.031 | 0.000 | -0.034 | 0.000 | 0.023 |
| 933.1 | Au | 0.0000 -0.1817 0.0000 | 0.000 | 0.004 | 0.000 | 0.000 | 0.000 | 0.000 | 0.001 |
| 1148.5 | Bu | 0.8683 0.0000 -1.4830 | 0.061 | 0.000 | 0.178 | 0.000 | -0.104 | 0.000 | 0.080 |
| 1174.1 | Au | 0.0000 1.2859 0.0000 | 0.000 | 0.128 | 0.000 | 0.000 | 0.000 | 0.000 | 0.043 |
| 1341.7 | Au | 0.0000 -0.9492 0.0000 | 0.000 | 0.053 | 0.000 | 0.000 | 0.000 | 0.000 | 0.018 |
| 1346.0 | Bu | -1.9434 0.0000 0.8063 | 0.223 | 0.000 | 0.038 | 0.000 | -0.092 | 0.000 | 0.087 |

With ε∞, the static permittivity is:

```
 5.083   0.000  -0.307
 0.000   5.177   0.000
-0.307   0.000   5.187
```

Its principal values are 4.82, 5.18 and 5.45, with a mean of 5.15, of which the lattice gives 34%. It is the value at fixed cell shape, harmonic and at 0 K.

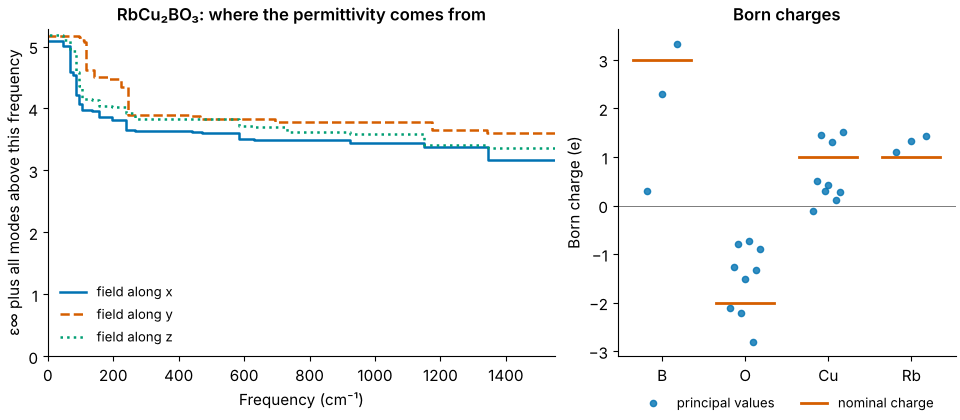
Left: the diagonal entries of the permittivity of polymorph S13 of RbCu2BO3, as ε∞ plus what each real polar mode adds, summed from the highest mode down, so that they reach the static values at zero frequency. Right: the three principal values of the Born charge of each site, by element.

### Longitudinal modes

A long longitudinal wave of polarisation carries its own field, which stiffens it. For a wave along the unit vector q, the dynamical matrix gains 4π(e²/4πε₀) (q·p)(q·p)′/(V q·ε∞·q) between any two polar modes. The table has the polar modes' frequencies in cm⁻¹, in order, without that field and for waves along each axis. A row needn't be one mode throughout, since the field mixes them.

| No field | q along x | q along y | q along z |
| --- | --- | --- | --- |
| 32.9 | 32.9 | 32.9 | 32.9 |
| 45.8 | 46.1 | 45.8 | 46.1 |
| 55.6 | 55.6 | 55.6 | 55.6 |
| 61.7 | 61.7 | 61.7 | 61.7 |
| 66.9 | 69.3 | 66.9 | 67.8 |
| 75.9 | 76.3 | 75.9 | 75.9 |
| 83.0 | 83.0 | 83.0 | 83.0 |
| 86.6 | 89.6 | 86.6 | 89.0 |
| 95.4 | 95.4 | 95.5 | 95.4 |
| 96.0 | 98.0 | 96.0 | 98.2 |
| 99.3 | 99.3 | 99.7 | 99.3 |
| 104.6 | 106.5 | 104.6 | 108.6 |
| 109.2 | 109.2 | 109.4 | 109.2 |
| 115.9 | 115.9 | 117.9 | 115.9 |
| 117.9 | 118.0 | 121.0 | 118.0 |
| 134.5 | 135.0 | 134.5 | 134.8 |
| 141.2 | 141.2 | 143.1 | 141.2 |
| 155.7 | 157.8 | 155.7 | 157.8 |
| 170.6 | 170.6 | 170.6 | 170.6 |
| 188.3 | 188.3 | 188.9 | 188.3 |
| 195.2 | 196.3 | 195.2 | 195.3 |
| 211.3 | 211.3 | 211.3 | 211.5 |
| 222.8 | 222.8 | 225.0 | 222.8 |
| 238.8 | 244.1 | 238.8 | 241.6 |
| 245.4 | 245.4 | 261.4 | 245.4 |
| 265.6 | 266.4 | 265.6 | 269.1 |
| 309.4 | 309.4 | 309.5 | 309.4 |
| 431.8 | 431.8 | 431.9 | 431.8 |
| 441.7 | 442.9 | 441.7 | 441.8 |
| 466.4 | 466.4 | 469.7 | 466.4 |
| 471.4 | 472.1 | 471.4 | 471.9 |
| 535.0 | 535.0 | 535.3 | 535.0 |
| 585.5 | 594.3 | 585.5 | 593.9 |
| 630.6 | 631.6 | 630.6 | 631.2 |
| 637.6 | 637.6 | 637.9 | 637.6 |
| 692.2 | 692.8 | 692.2 | 692.2 |
| 695.5 | 695.5 | 699.4 | 695.5 |
| 732.4 | 732.5 | 732.4 | 737.8 |
| 737.8 | 737.8 | 737.9 | 741.7 |
| 922.9 | 927.7 | 922.9 | 926.7 |
| 933.1 | 933.1 | 933.6 | 933.1 |
| 1148.5 | 1157.5 | 1148.5 | 1174.1 |
| 1174.1 | 1174.1 | 1193.8 | 1178.4 |
| 1341.7 | 1341.7 | 1346.0 | 1341.7 |
| 1346.0 | 1395.6 | 1353.0 | 1355.1 |

The Lyddane–Sachs–Teller relation checks the bookkeeping: the product of the squared frequencies with the field, over that without it, has to equal ε(0)/ε∞ along q. Along x the product is 1.607, and 5.083/3.163 = 1.607. Along y the product is 1.438, and 5.177/3.599 = 1.438. Along z the product is 1.539, and 5.187/3.370 = 1.539.

Over all directions the highest polar vibration reaches 1408 cm⁻¹, against 1346 without the field.

### Error bars

The response was calculated again on the same structure in HSE06, from a mesh of 3×2×2, to see how much rests on the functional. That run printed:

```
  ε∞ (high-frequency dielectric tensor):
        2.858841     0.000000    -0.028573
        0.000000     3.166043    -0.000000
       -0.028573    -0.000000     3.007361
  Born effective charges Z* (e; rows j = field, columns β = displacement):
    site 0:
         2.59395    0.42473   -0.80324
         0.49357    1.82250    0.85806
        -1.29973    0.60569    1.49943
    site 1:
         2.59395   -0.42473   -0.80324
        -0.49357    1.82250   -0.85806
        -1.29973   -0.60569    1.49943
    site 2:
         2.59395   -0.42473   -0.80324
        -0.49357    1.82250   -0.85806
        -1.29973   -0.60569    1.49943
    site 3:
         2.59395    0.42473   -0.80324
         0.49357    1.82250    0.85806
        -1.29973    0.60569    1.49943
    site 4:
        -1.33031   -0.26040    0.54212
        -0.04509   -1.42403    0.20196
         0.47339    0.50644   -1.43714
    site 5:
        -1.33031    0.26040    0.54212
         0.04509   -1.42403   -0.20196
         0.47339   -0.50644   -1.43714
    site 6:
        -1.63748   -0.56670    0.16691
        -0.50027   -1.69320   -0.36731
         0.42212   -0.05528   -1.16181
    site 7:
        -2.07711   -0.13976    0.54030
        -0.15947   -1.08051   -0.10406
         0.91769   -0.11086   -1.84900
    site 8:
        -1.63748    0.56670    0.16691
         0.50027   -1.69320    0.36731
         0.42212    0.05528   -1.16181
    site 9:
        -2.07711    0.13976    0.54030
         0.15947   -1.08051    0.10406
         0.91769    0.11086   -1.84900
    site 10:
        -1.63748   -0.56670    0.16691
        -0.50027   -1.69320   -0.36731
         0.42212   -0.05528   -1.16181
    site 11:
        -1.63748    0.56670    0.16691
         0.50027   -1.69320    0.36731
         0.42212    0.05528   -1.16181
    site 12:
        -1.33031   -0.26040    0.54212
        -0.04509   -1.42403    0.20196
         0.47339    0.50644   -1.43714
    site 13:
        -2.07711    0.13976    0.54030
         0.15947   -1.08051    0.10406
         0.91769    0.11086   -1.84900
    site 14:
        -1.33031    0.26040    0.54212
         0.04509   -1.42403   -0.20196
         0.47339   -0.50644   -1.43714
    site 15:
        -2.07711   -0.13976    0.54030
        -0.15947   -1.08051   -0.10406
         0.91769   -0.11086   -1.84900
    site 16:
         0.77187   -0.40796   -0.50295
        -0.54208    0.54279    0.01453
        -0.53466    0.04644    0.58325
    site 17:
         0.89062    0.38812    0.12170
         0.41759    0.79001    0.11841
        -0.08331    0.03133    0.36515
    site 18:
         0.39647   -0.17836   -0.42242
        -0.14696    0.32653    0.21159
        -0.36930    0.19133    1.22548
    site 19:
         0.39647    0.17836   -0.42242
         0.14696    0.32653   -0.21159
        -0.36930   -0.19133    1.22548
    site 20:
         0.89062   -0.38812    0.12170
        -0.41759    0.79001   -0.11841
        -0.08331   -0.03133    0.36515
    site 21:
         0.77187    0.40796   -0.50295
         0.54208    0.54279   -0.01453
        -0.53466   -0.04644    0.58325
    site 22:
         0.39647    0.17836   -0.42242
         0.14696    0.32653   -0.21159
        -0.36930   -0.19133    1.22548
    site 23:
         0.39647   -0.17836   -0.42242
        -0.14696    0.32653    0.21159
        -0.36930    0.19133    1.22548
    site 24:
         1.22324    0.02165    0.16695
         0.06876    1.38231    0.04138
         0.16480    0.03192    1.24883
    site 25:
         1.22324   -0.02165    0.16695
        -0.06876    1.38231   -0.04138
         0.16480   -0.03192    1.24883
    site 26:
         1.22324   -0.02165    0.16695
        -0.06876    1.38231   -0.04138
         0.16480   -0.03192    1.24883
    site 27:
         1.22324    0.02165    0.16695
         0.06876    1.38231    0.04138
         0.16480    0.03192    1.24883
  Z* charge neutrality: 1.285e-5 e pre-enforcement
```

Its mean ε∞ is 3.0107, and its Born charges differ from the first run's by at most 0.146 e.

The mean of ε∞ is 3.38 ± 0.02. Worked out again, it changes by 0.014 with ε∞ raised by the program's estimate of its error. With the field's response in HSE06 instead it is 3.01, which the error bar leaves out.

The mean static permittivity is 5.15 ± 0.16. Worked out again, it changes by 0.008 with every frequency raised by 0.06%, as the tests moved the first frozen mode, with its noise added in quadrature; by 0.152 with the Born charges raised by the program's estimate of their error; by 0.014 with ε∞ raised by the program's estimate of its error. In quadrature those give 0.152. With the field's response in HSE06 instead it is 4.77, which the error bar leaves out.

The error bars are numerical, and rounded up. They leave out the functional's own error, which is usually the larger, and all effects of temperature.


```
Our DFT code, r²SCAN, ε∞ and the Born charges: 28 atoms (P2_1/c at rest), 3×3×2 k-points, 500 eV, 37 s on one NVIDIA GB200 GPU
Our DFT code, HSE06, ε∞ and the Born charges: 28 atoms (P2_1/c at rest), 3×2×2 k-points, 500 eV, 43 s on one NVIDIA GB200 GPU
```

### Limits

The static value is harmonic, at 0 K and fixed cell shape, and leaves out any conduction by ions or electrons.

## Infrared spectrum and reflectivity: polymorph S13 of RbCu2BO3

### The lines

A vibration absorbs infrared light if it moves charge. Its dipole p is the sum over the atoms of the Born charge times the mass-weighted eigenvector over the root of the mass. The modes are from r²SCAN+rVV10 and the Born charges from r²SCAN, both in our DFT code. A line's strength, averaged over directions, is 974.88 |p|² in km/mol of cells, with p in e/√amu. For the strongest, at 1346 cm⁻¹ (Bu), that is 974.88 × 4.42709 = 4315.9 km/mol, or 1079.0 for each of the cell's 4 formula units.

| cm⁻¹ | µm | Symmetry | Strength (km/mol per formula unit) | Share of all (%) | Share along x, y, z (%) | Kinetic energy and motion |
| --- | --- | --- | --- | --- | --- | --- |
| 32.9 | 304.0 | Au (∥ b) | 0.0171 | 0.0 | 0 100 0 | Cu 66%, O 16%, Rb 16% |
| 45.8 | 218.5 | Bu (⊥ b) | 0.748 | 0.0 | 46 0 54 | Rb 39%, Cu 36%, O 21% |
| 55.6 | 179.9 | Au (∥ b) | 0.0003 | 0.0 | 0 100 0 | Rb 47%, Cu 45% |
| 61.7 | 162.0 | Au (∥ b) | 0.0431 | 0.0 | 0 100 0 | Cu 43%, Rb 30%, O 24% |
| 66.9 | 149.5 | Bu (⊥ b) | 5.96 | 0.2 | 71 0 29 | Cu 69%, Rb 20% |
| 75.9 | 131.7 | Bu (⊥ b) | 0.636 | 0.0 | 100 0 0 | Cu 74% |
| 83.0 | 120.5 | Au (∥ b) | 0.0185 | 0.0 | 0 100 0 | Cu 64%, Rb 31% |
| 86.6 | 115.4 | Bu (⊥ b) | 11.8 | 0.4 | 49 0 51 | Cu 47%, Rb 46% |
| 95.4 | 104.8 | Au (∥ b) | 0.248 | 0.0 | 0 100 0 | Cu 59%, Rb 23%, O 17% |
| 96.0 | 104.2 | Bu (⊥ b) | 7.38 | 0.2 | 39 0 61 | Cu 53%, Rb 43% |
| 99.3 | 100.7 | Au (∥ b) | 1.09 | 0.0 | 0 100 0 | Cu 52%, Rb 42% |
| 104.6 | 95.6 | Bu (⊥ b) | 7.86 | 0.2 | 30 0 70 | Cu 67%, Rb 27% |
| 109.2 | 91.6 | Au (∥ b) | 0.956 | 0.0 | 0 100 0 | Cu 76% |
| 115.9 | 86.3 | Au (∥ b) | 13.6 | 0.4 | 0 100 0 | Rb 52%, Cu 45% |
| 117.9 | 84.8 | Bu (⊥ b) | 0.0619 | 0.0 | 85 0 15 | Cu 70%, Rb 29% |
| 134.5 | 74.3 | Bu (⊥ b) | 1.65 | 0.1 | 67 0 33 | Cu 57%, O 28% |
| 141.2 | 70.8 | Au (∥ b) | 5.08 | 0.2 | 0 100 0 | Cu 80% |
| 155.7 | 64.2 | Bu (⊥ b) | 10.9 | 0.3 | 50 0 50 | Cu 76%, O 18% |
| 170.6 | 58.6 | Au (∥ b) | 0.0175 | 0.0 | 0 100 0 | Cu 74%, O 22% |
| 188.3 | 53.1 | Au (∥ b) | 2.74 | 0.1 | 0 100 0 | O 47%, Cu 46% |
| 195.2 | 51.2 | Bu (⊥ b) | 3.95 | 0.1 | 90 0 10 | Cu 58%, O 36% |
| 211.3 | 47.3 | Bu (⊥ b) | 0.773 | 0.0 | 10 0 90 | Cu 57%, O 40% |
| 222.8 | 44.9 | Au (∥ b) | 14.7 | 0.5 | 0 100 0 | O 68%, Cu 26% |
| 238.8 | 41.9 | Bu (⊥ b) | 32.8 | 1.0 | 62 0 38 | O 75%, Cu 16% |
| 245.4 | 40.8 | Au (∥ b) | 63.0 | 2.0 | 0 100 0 | O 67%, Cu 22% |
| 265.6 | 37.7 | Bu (⊥ b) | 17.1 | 0.5 | 17 0 83 | O 76%, Cu 16% |
| 309.4 | 32.3 | Au (∥ b) | 0.428 | 0.0 | 0 100 0 | Cu 64%, O 29% |
| 431.8 | 23.2 | Au (∥ b) | 0.836 | 0.0 | 0 100 0 | O 73%, Cu 22% |
| 441.7 | 22.6 | Bu (⊥ b) | 9.32 | 0.3 | 95 0 5 | O 64%, Cu 28% |
| 466.4 | 21.4 | Au (∥ b) | 25.7 | 0.8 | 0 100 0 | O 61%, B 20%, Cu 19%; stretches Cu–O |
| 471.4 | 21.2 | Bu (⊥ b) | 8.92 | 0.3 | 56 0 44 | O 61%, Cu 28%; stretches Cu–O |
| 535.0 | 18.7 | Au (∥ b) | 3.07 | 0.1 | 0 100 0 | O 69%, Cu 25%; stretches Cu–O |
| 585.5 | 17.1 | Bu (⊥ b) | 176 | 5.5 | 49 0 51 | O 60%, Cu 32%; stretches Cu–O |
| 630.6 | 15.9 | Bu (⊥ b) | 14.0 | 0.4 | 58 0 42 | O 82%; bends BO₃ groups |
| 637.6 | 15.7 | Au (∥ b) | 2.36 | 0.1 | 0 100 0 | O 87%; bends BO₃ groups |
| 692.2 | 14.4 | Bu (⊥ b) | 7.35 | 0.2 | 95 0 5 | O 60%, B 33%; bends BO₃ groups |
| 695.5 | 14.4 | Au (∥ b) | 46.5 | 1.5 | 0 100 0 | B 49%, O 45%; bends BO₃ groups |
| 732.4 | 13.7 | Bu (⊥ b) | 112 | 3.5 | 1 0 99 | O 52%, B 42%; bends BO₃ groups |
| 737.8 | 13.6 | Au (∥ b) | 1.29 | 0.0 | 0 100 0 | O 61%, B 31%; bends BO₃ groups |
| 922.9 | 10.8 | Bu (⊥ b) | 134 | 4.2 | 56 0 44 | O 89%; stretches B–O |
| 933.1 | 10.7 | Au (∥ b) | 8.05 | 0.3 | 0 100 0 | O 89%; stretches B–O |
| 1148.5 | 8.7 | Bu (⊥ b) | 720 | 22.7 | 26 0 74 | B 64%, O 36%; stretches B–O out of phase |
| 1174.1 | 8.5 | Au (∥ b) | 403 | 12.7 | 0 100 0 | B 64%, O 36%; stretches B–O out of phase |
| 1341.7 | 7.5 | Au (∥ b) | 220 | 6.9 | 0 100 0 | B 73%, O 27%; stretches B–O out of phase |
| 1346.0 | 7.4 | Bu (⊥ b) | 1079 | 34.0 | 85 0 15 | B 73%, O 27%; stretches B–O out of phase |

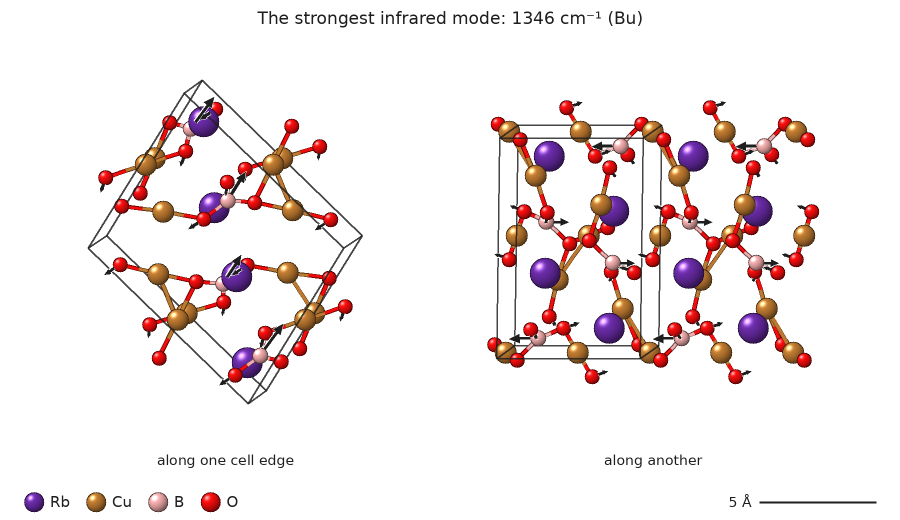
The strongest infrared mode of polymorph S13 of RbCu2BO3, at 1346 cm⁻¹ (Bu). Its kinetic energy and motion: B 73%, O 27%; stretches B–O out of phase. The arrows give the atoms' displacements, much enlarged and seen along two edges of the cell. Those under 15% of the largest are left out.

### The spectrum

A line's oscillator tensor is S(αβ) = 4π(e²/4πε₀) p(α) p(β)/V, with e²/4πε₀ = 14.400 eV Å and V = 460.92 Å³, times 521.47² to put it in cm⁻². With ε∞, from the permittivity's run, in the last row:

| cm⁻¹ | S xx | yy | zz | yz | xz | xy |
| --- | --- | --- | --- | --- | --- | --- |
| 32.9 | 0 | 7 | 0 | 0 | 0 | 0 |
| 45.8 | 152 | 0 | 176 | 0 | 163 | 0 |
| 55.6 | 0 | 0 | 0 | 0 | 0 | 0 |
| 61.7 | 0 | 19 | 0 | 0 | 0 | 0 |
| 66.9 | 1860 | 0 | 751 | 0 | -1182 | 0 |
| 75.9 | 279 | 0 | 0 | 0 | 0 | 0 |
| 83.0 | 0 | 8 | 0 | 0 | 0 | 0 |
| 86.6 | 2510 | 0 | 2657 | 0 | -2582 | 0 |
| 95.4 | 0 | 109 | 0 | 0 | 0 | 0 |
| 96.0 | 1263 | 0 | 1971 | 0 | 1578 | 0 |
| 99.3 | 0 | 476 | 0 | 0 | 0 | 0 |
| 104.6 | 1027 | 0 | 2418 | 0 | 1576 | 0 |
| 109.2 | 0 | 419 | 0 | 0 | 0 | 0 |
| 115.9 | 0 | 5966 | 0 | 0 | 0 | 0 |
| 117.9 | 23 | 0 | 4 | 0 | 10 | 0 |
| 134.5 | 487 | 0 | 238 | 0 | -340 | 0 |
| 141.2 | 0 | 2225 | 0 | 0 | 0 | 0 |
| 155.7 | 2366 | 0 | 2388 | 0 | 2377 | 0 |
| 170.6 | 0 | 8 | 0 | 0 | 0 | 0 |
| 188.3 | 0 | 1200 | 0 | 0 | 0 | 0 |
| 195.2 | 1553 | 0 | 178 | 0 | -526 | 0 |
| 211.3 | 33 | 0 | 306 | 0 | -100 | 0 |
| 222.8 | 0 | 6423 | 0 | 0 | 0 | 0 |
| 238.8 | 8884 | 0 | 5476 | 0 | 6975 | 0 |
| 245.4 | 0 | 27587 | 0 | 0 | 0 | 0 |
| 265.6 | 1248 | 0 | 6250 | 0 | 2793 | 0 |
| 309.4 | 0 | 188 | 0 | 0 | 0 | 0 |
| 431.8 | 0 | 366 | 0 | 0 | 0 | 0 |
| 441.7 | 3864 | 0 | 217 | 0 | -916 | 0 |
| 466.4 | 0 | 11266 | 0 | 0 | 0 | 0 |
| 471.4 | 2171 | 0 | 1739 | 0 | 1943 | 0 |
| 535.0 | 0 | 1347 | 0 | 0 | 0 | 0 |
| 585.5 | 37520 | 0 | 39455 | 0 | -38475 | 0 |
| 630.6 | 3557 | 0 | 2567 | 0 | 3022 | 0 |
| 637.6 | 0 | 1033 | 0 | 0 | 0 | 0 |
| 692.2 | 3057 | 0 | 164 | 0 | -707 | 0 |
| 695.5 | 0 | 20387 | 0 | 0 | 0 | 0 |
| 732.4 | 467 | 0 | 48383 | 0 | 4751 | 0 |
| 737.8 | 0 | 563 | 0 | 0 | 0 | 0 |
| 922.9 | 32846 | 0 | 25980 | 0 | -29212 | 0 |
| 933.1 | 0 | 3526 | 0 | 0 | 0 | 0 |
| 1148.5 | 80497 | 0 | 234797 | 0 | -137479 | 0 |
| 1174.1 | 0 | 176516 | 0 | 0 | 0 | 0 |
| 1341.7 | 0 | 96194 | 0 | 0 | 0 | 0 |
| 1346.0 | 403214 | 0 | 69411 | 0 | -167294 | 0 |
| ε∞ | 3.163 | 3.599 | 3.370 | 0.000 | 0.007 | 0.000 |

Each line is a damped oscillator, which adds S/(ω₀² − ω² − iγω) to ε∞. A harmonic calculation gives no γ, so for drawing and tabulating the curves it is set to 3 cm⁻¹ plus 2% of ω₀, which is a setting and not a result. The peaks' heights rest on that, and their areas don't. With the complex index N = √ε, the reflectivity at normal incidence is |(N − 1)/(N + 1)|² and the absorption coefficient is 4πω Im N, with ω in cm⁻¹. Where a line is strong enough for its longitudinal frequency to lie well above it compared with the damping, the real part of the permittivity along its polarisation is negative over much of the range between the two, so light of that polarisation is strongly reflected there (a reststrahlen band), with a peak reflectivity that depends on the assumed damping. The permittivity has off-diagonal entries, which mix the polarisations, so these curves from its diagonal are approximate.

| cm⁻¹ | ε xx (real, imaginary) | ε yy (real, imaginary) | ε zz (real, imaginary) | Reflectivity along x, y, z (%) | Mean absorption (cm⁻¹) |
| --- | --- | --- | --- | --- | --- |
| 15 | 5.13, 0.02 | 5.19, 0.01 | 5.23, 0.01 | 15.0 15.2 15.3 | 0.496 |
| 30 | 5.33, 0.05 | 5.26, 0.03 | 5.39, 0.04 | 15.6 15.4 15.8 | 3.23 |
| 45 | 5.87, 0.84 | 5.31, 0.02 | 5.84, 0.93 | 17.6 15.6 17.5 | 69.6 |
| 60 | 7.01, 0.69 | 5.48, 0.08 | 6.21, 0.34 | 20.6 16.1 18.3 | 54.0 |
| 75 | 4.63, 1.43 | 5.71, 0.07 | 5.91, 0.53 | 14.6 16.8 17.5 | 142 |
| 90 | 1.99, 2.53 | 6.36, 0.24 | 3.41, 2.88 | 13.3 18.7 15.9 | 587 |
| 105 | 2.19, 2.21 | 7.22, 0.95 | 1.74, 4.84 | 11.6 21.2 24.7 | 949 |
| 120 | 3.18, 0.19 | 0.57, 2.93 | 2.88, 0.24 | 7.9 19.8 6.8 | 615 |
| 135 | 3.59, 0.73 | 4.56, 0.72 | 3.61, 0.43 | 10.1 13.5 9.8 | 267 |
| 150 | 4.51, 0.62 | 3.45, 0.37 | 4.60, 0.61 | 13.2 9.1 13.5 | 243 |
| 165 | 3.00, 0.29 | 4.38, 0.14 | 3.04, 0.28 | 7.3 12.5 7.5 | 138 |
| 180 | 3.72, 0.13 | 5.07, 0.25 | 3.66, 0.08 | 10.1 14.9 9.8 | 84.3 |
| 195 | 3.82, 1.22 | 4.92, 0.36 | 3.94, 0.20 | 11.7 14.4 10.9 | 359 |
| 210 | 3.83, 0.18 | 6.23, 0.52 | 4.21, 0.27 | 10.5 18.4 11.9 | 190 |
| 225 | 4.64, 0.39 | 4.70, 3.38 | 4.64, 0.27 | 13.5 19.4 13.4 | 841 |
| 240 | 2.18, 4.41 | 9.81, 5.25 | 3.29, 2.79 | 22.2 30.4 15.3 | 2709 |
| 255 | 2.59, 0.35 | -1.57, 2.09 | 4.01, 0.55 | 5.7 42.8 11.4 | 1807 |
| 270 | 2.67, 0.35 | 1.37, 0.39 | 1.98, 1.38 | 6.0 1.2 7.0 | 833 |
| 285 | 3.06, 0.07 | 2.29, 0.16 | 2.96, 0.15 | 7.4 4.2 7.1 | 141 |
| 300 | 3.24, 0.04 | 2.76, 0.10 | 3.30, 0.06 | 8.2 6.2 8.4 | 73.5 |
| 315 | 3.35, 0.03 | 2.97, 0.09 | 3.46, 0.04 | 8.6 7.1 9.0 | 55.6 |
| 330 | 3.43, 0.02 | 3.17, 0.05 | 3.56, 0.03 | 8.9 7.9 9.5 | 36.2 |
| 345 | 3.49, 0.02 | 3.32, 0.04 | 3.64, 0.02 | 9.2 8.5 9.8 | 30.4 |
| 360 | 3.55, 0.02 | 3.43, 0.03 | 3.70, 0.02 | 9.4 8.9 10.0 | 28.4 |
| 375 | 3.61, 0.02 | 3.53, 0.03 | 3.76, 0.02 | 9.6 9.3 10.2 | 28.9 |
| 390 | 3.67, 0.03 | 3.62, 0.03 | 3.81, 0.02 | 9.9 9.7 10.4 | 32.4 |
| 405 | 3.74, 0.04 | 3.72, 0.04 | 3.86, 0.02 | 10.2 10.0 10.6 | 41.8 |
| 420 | 3.86, 0.07 | 3.84, 0.06 | 3.92, 0.03 | 10.6 10.5 10.8 | 71.5 |
| 435 | 4.10, 0.35 | 3.93, 0.14 | 3.98, 0.05 | 11.6 10.9 11.1 | 244 |
| 450 | 3.46, 0.30 | 4.26, 0.26 | 4.02, 0.06 | 9.1 12.1 11.2 | 299 |
| 465 | 3.76, 0.25 | 4.05, 1.89 | 4.15, 0.17 | 10.3 14.0 11.7 | 1098 |
| 480 | 3.52, 0.17 | 2.95, 0.34 | 3.93, 0.14 | 9.3 7.2 10.9 | 362 |
| 495 | 3.70, 0.07 | 3.32, 0.10 | 4.07, 0.06 | 10.0 8.5 11.4 | 127 |
| 510 | 3.83, 0.06 | 3.50, 0.06 | 4.20, 0.06 | 10.5 9.2 11.8 | 103 |
| 525 | 3.98, 0.08 | 3.63, 0.09 | 4.34, 0.08 | 11.0 9.7 12.3 | 142 |
| 540 | 4.18, 0.13 | 3.52, 0.14 | 4.55, 0.14 | 11.8 9.3 13.1 | 229 |
| 555 | 4.51, 0.26 | 3.61, 0.04 | 4.91, 0.27 | 13.0 9.6 14.3 | 309 |
| 570 | 5.24, 0.83 | 3.68, 0.03 | 5.68, 0.87 | 15.7 9.9 17.0 | 883 |
| 585 | 3.83, 4.37 | 3.74, 0.03 | 4.20, 4.60 | 21.6 10.1 22.5 | 4922 |
| 600 | 1.88, 0.92 | 3.79, 0.03 | 2.16, 0.97 | 4.6 10.3 5.6 | 1646 |
| 615 | 2.69, 0.34 | 3.86, 0.04 | 3.01, 0.35 | 6.1 10.6 7.4 | 550 |
| 630 | 2.91, 0.49 | 3.94, 0.09 | 3.32, 0.42 | 7.2 10.9 8.7 | 739 |
| 645 | 2.93, 0.17 | 3.92, 0.11 | 3.43, 0.17 | 6.9 10.8 9.0 | 333 |
| 660 | 3.13, 0.09 | 4.06, 0.11 | 3.68, 0.13 | 7.7 11.4 9.9 | 241 |
| 675 | 3.28, 0.10 | 4.31, 0.27 | 3.90, 0.14 | 8.3 12.3 10.7 | 359 |
| 690 | 3.32, 0.29 | 4.51, 1.23 | 4.16, 0.21 | 8.6 14.0 11.7 | 1205 |
| 705 | 3.21, 0.11 | 2.88, 0.78 | 4.55, 0.39 | 8.0 7.6 13.2 | 1031 |
| 720 | 3.31, 0.06 | 3.23, 0.20 | 5.28, 1.29 | 8.5 8.2 16.3 | 1061 |
| 735 | 3.36, 0.07 | 3.42, 0.12 | 2.54, 3.47 | 8.6 8.9 17.8 | 3048 |
| 750 | 3.41, 0.04 | 3.50, 0.07 | 2.10, 0.78 | 8.8 9.2 4.7 | 914 |
| 765 | 3.46, 0.03 | 3.58, 0.04 | 2.70, 0.28 | 9.0 9.5 6.0 | 334 |
| 780 | 3.51, 0.03 | 3.63, 0.03 | 3.01, 0.15 | 9.2 9.7 7.2 | 193 |
| 795 | 3.55, 0.03 | 3.68, 0.02 | 3.20, 0.10 | 9.4 9.9 8.0 | 142 |
| 810 | 3.60, 0.03 | 3.71, 0.02 | 3.34, 0.08 | 9.6 10.0 8.6 | 121 |
| 825 | 3.65, 0.04 | 3.75, 0.02 | 3.45, 0.07 | 9.8 10.2 9.0 | 116 |
| 840 | 3.70, 0.05 | 3.78, 0.02 | 3.55, 0.07 | 10.0 10.3 9.4 | 122 |
| 855 | 3.77, 0.06 | 3.81, 0.02 | 3.65, 0.07 | 10.3 10.4 9.8 | 142 |
| 870 | 3.87, 0.09 | 3.84, 0.02 | 3.76, 0.09 | 10.6 10.5 10.2 | 184 |
| 885 | 4.00, 0.14 | 3.87, 0.03 | 3.90, 0.13 | 11.1 10.6 10.8 | 285 |
| 900 | 4.23, 0.32 | 3.91, 0.04 | 4.11, 0.27 | 12.0 10.8 11.6 | 585 |
| 915 | 4.41, 1.11 | 3.96, 0.07 | 4.28, 0.90 | 13.4 11.0 12.7 | 1895 |
| 930 | 2.88, 1.17 | 3.96, 0.18 | 3.10, 0.94 | 8.6 11.0 8.7 | 2526 |
| 945 | 3.03, 0.34 | 3.86, 0.10 | 3.25, 0.29 | 7.5 10.6 8.3 | 810 |
| 960 | 3.27, 0.16 | 3.91, 0.05 | 3.47, 0.15 | 8.3 10.8 9.1 | 386 |
| 975 | 3.42, 0.10 | 3.97, 0.04 | 3.62, 0.11 | 8.9 11.0 9.7 | 267 |
| 990 | 3.53, 0.08 | 4.02, 0.04 | 3.74, 0.09 | 9.3 11.2 10.2 | 230 |
| 1005 | 3.62, 0.07 | 4.07, 0.04 | 3.86, 0.09 | 9.7 11.4 10.6 | 226 |
| 1020 | 3.71, 0.07 | 4.12, 0.05 | 3.98, 0.10 | 10.0 11.6 11.0 | 242 |
| 1035 | 3.79, 0.07 | 4.19, 0.06 | 4.11, 0.12 | 10.3 11.8 11.5 | 276 |
| 1050 | 3.88, 0.08 | 4.26, 0.07 | 4.27, 0.15 | 10.7 12.1 12.1 | 334 |
| 1065 | 3.98, 0.10 | 4.35, 0.09 | 4.47, 0.20 | 11.1 12.4 12.8 | 426 |
| 1080 | 4.11, 0.13 | 4.47, 0.12 | 4.73, 0.29 | 11.5 12.8 13.8 | 578 |
| 1095 | 4.28, 0.19 | 4.62, 0.17 | 5.12, 0.45 | 12.2 13.4 15.1 | 850 |
| 1110 | 4.53, 0.32 | 4.84, 0.24 | 5.72, 0.82 | 13.1 14.1 17.1 | 1408 |
| 1125 | 4.91, 0.69 | 5.16, 0.40 | 6.69, 1.87 | 14.6 15.2 20.7 | 2828 |
| 1140 | 5.05, 1.96 | 5.66, 0.76 | 6.95, 5.57 | 16.8 16.9 27.5 | 7528 |
| 1155 | 2.79, 2.21 | 6.42, 1.87 | 0.20, 6.27 | 12.3 20.0 33.8 | 13200 |
| 1170 | 2.76, 0.79 | 5.34, 5.22 | -0.07, 2.11 | 7.1 25.2 21.3 | 11332 |
| 1185 | 3.19, 0.39 | 1.01, 3.38 | 0.94, 0.90 | 8.1 20.1 4.2 | 8220 |
| 1200 | 3.50, 0.27 | 1.53, 1.20 | 1.58, 0.49 | 9.3 5.5 2.1 | 3611 |
| 1215 | 3.75, 0.23 | 2.19, 0.57 | 1.99, 0.31 | 10.2 4.5 3.2 | 1838 |
| 1230 | 3.98, 0.23 | 2.62, 0.34 | 2.28, 0.23 | 11.1 5.8 4.2 | 1231 |
| 1245 | 4.23, 0.27 | 2.92, 0.25 | 2.50, 0.18 | 12.0 6.9 5.1 | 1010 |
| 1260 | 4.52, 0.33 | 3.15, 0.21 | 2.68, 0.16 | 13.0 7.9 5.9 | 980 |
| 1275 | 4.89, 0.46 | 3.36, 0.21 | 2.84, 0.16 | 14.3 8.7 6.6 | 1108 |
| 1290 | 5.40, 0.69 | 3.58, 0.26 | 3.01, 0.18 | 16.1 9.6 7.3 | 1459 |
| 1305 | 6.15, 1.20 | 3.86, 0.40 | 3.21, 0.26 | 18.7 10.7 8.1 | 2269 |
| 1320 | 7.28, 2.52 | 4.20, 0.82 | 3.46, 0.48 | 22.8 12.4 9.3 | 4361 |
| 1335 | 7.73, 6.56 | 4.02, 2.04 | 3.59, 1.17 | 30.2 14.3 10.9 | 10611 |
| 1350 | 0.41, 9.32 | 2.14, 1.86 | 2.37, 1.64 | 40.1 9.8 9.0 | 18132 |
| 1365 | -1.87, 3.81 | 2.11, 0.72 | 2.01, 0.68 | 41.3 4.6 4.1 | 12761 |
| 1380 | -0.68, 1.62 | 2.42, 0.34 | 2.25, 0.30 | 30.4 4.9 4.2 | 7594 |
| 1395 | 0.23, 0.86 | 2.63, 0.19 | 2.43, 0.17 | 11.7 5.7 4.8 | 4029 |
| 1410 | 0.81, 0.52 | 2.77, 0.13 | 2.55, 0.11 | 2.1 6.3 5.3 | 2071 |
| 1425 | 1.21, 0.35 | 2.88, 0.09 | 2.64, 0.08 | 0.8 6.7 5.7 | 1250 |
| 1440 | 1.49, 0.25 | 2.96, 0.07 | 2.71, 0.06 | 1.2 7.0 6.0 | 850 |
| 1455 | 1.70, 0.19 | 3.02, 0.05 | 2.77, 0.05 | 1.9 7.3 6.2 | 624 |
| 1470 | 1.87, 0.15 | 3.07, 0.04 | 2.81, 0.04 | 2.5 7.5 6.4 | 481 |
| 1485 | 2.00, 0.12 | 3.11, 0.04 | 2.85, 0.03 | 3.0 7.6 6.6 | 385 |
| 1500 | 2.11, 0.10 | 3.14, 0.03 | 2.88, 0.03 | 3.4 7.8 6.7 | 317 |
| 1515 | 2.20, 0.08 | 3.17, 0.03 | 2.91, 0.02 | 3.8 7.9 6.8 | 267 |
| 1530 | 2.27, 0.07 | 3.20, 0.02 | 2.93, 0.02 | 4.1 8.0 6.9 | 228 |
| 1545 | 2.34, 0.06 | 3.22, 0.02 | 2.96, 0.02 | 4.4 8.1 7.0 | 198 |
| 1560 | 2.39, 0.05 | 3.24, 0.02 | 2.98, 0.02 | 4.6 8.2 7.1 | 174 |
| 1575 | 2.44, 0.05 | 3.26, 0.02 | 2.99, 0.02 | 4.8 8.2 7.2 | 154 |
| 1590 | 2.48, 0.04 | 3.28, 0.01 | 3.01, 0.01 | 5.0 8.3 7.2 | 138 |
| 1605 | 2.52, 0.04 | 3.29, 0.01 | 3.03, 0.01 | 5.2 8.4 7.3 | 125 |
| 1620 | 2.56, 0.03 | 3.31, 0.01 | 3.04, 0.01 | 5.3 8.4 7.3 | 113 |

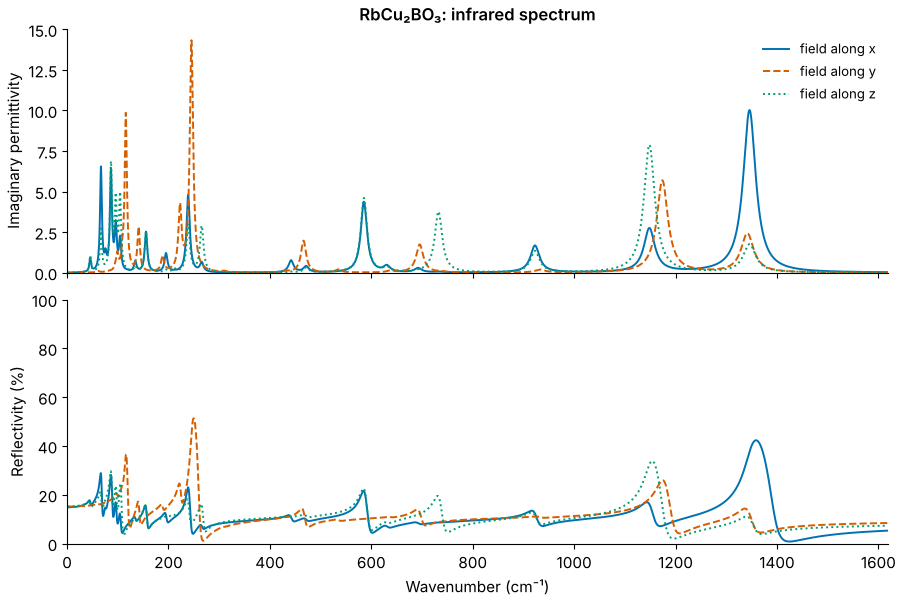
The imaginary permittivity (top) and the reflectivity at normal incidence (bottom) of polymorph S13 of RbCu2BO3, for light polarised along each Cartesian axis. Each line has an assumed width of 3 cm⁻¹ plus 2% of its frequency.

Without damping, the widest bands of negative permittivity are 1346–1395 cm⁻¹ along x; 1174–1194 cm⁻¹ along y; 1149–1178 cm⁻¹ along z.

### Error bars

The whole strength is 3174 ± 272 km/mol per formula unit. Worked out again, it changes by 271.4 with the Born charges raised by the program's estimate of their error. With the field's response in HSE06 instead it is 3083 km/mol per formula unit, which the error bar leaves out.

The error bars are numerical, and rounded up. They leave out the functional's own error, which is usually the larger, and all effects of temperature.

### Limits

Widths are assumed. Overtones, combinations, free carriers and the shifts that a powder's grains cause are left out.

## Phonon polaritons: polymorph S13 of RbCu2BO3

The modes are from r²SCAN+rVV10, and the response to a field from r²SCAN, in our DFT code.

Light and a polar vibration of the same frequency mix into a phonon polariton. Its wave vector is k = 2πν√ε(ν), where ε(ν) is ε∞ plus each mode's S/(ν₀² − ν²). The strengths S follow from the Born charges and the modes, and are printed in the log of the infrared spectrum.

With ε∞ of 3.163, 3.599 and 3.370 along x, y and z, and without damping, these give the following. A dash marks a negative permittivity, at which no wave travels. Only the diagonal is used, which is approximate in a crystal of this low symmetry.

| cm⁻¹ | ε xx | ε yy | ε zz | k/2π along x, y, z's fields (cm⁻¹) |
| --- | --- | --- | --- | --- |
| 20.4 | 5.18 | 5.21 | 5.27 | 46 47 47 |
| 40.4 | 5.76 | 5.27 | 5.78 | 97 93 97 |
| 60.4 | 7.34 | 5.57 | 6.36 | 164 143 152 |
| 80.4 | 5.80 | 5.89 | 7.61 | 194 195 222 |
| 100.4 | 2.49 | 4.60 | 3.61 | 158 215 191 |
| 120.4 | 3.17 | -0.71 | 2.89 | 214 – 205 |
| 140.4 | 3.62 | 14.19 | 3.78 | 267 529 273 |
| 160.4 | 2.04 | 4.16 | 2.08 | 229 327 232 |
| 180.4 | 3.74 | 5.16 | 3.67 | 349 410 346 |
| 200.4 | 3.10 | 5.35 | 3.97 | 353 463 399 |
| 220.4 | 4.34 | 11.97 | 4.41 | 459 763 463 |
| 240.4 | -8.45 | 14.34 | -3.25 | – 910 – |
| 260.4 | 3.10 | -0.25 | 5.46 | 458 – 609 |
| 280.4 | 2.96 | 2.06 | 2.71 | 482 403 461 |
| 300.4 | 3.24 | 2.77 | 3.29 | 541 500 545 |
| 320.4 | 3.38 | 3.05 | 3.50 | 589 559 599 |
| 340.4 | 3.47 | 3.28 | 3.62 | 634 616 648 |
| 360.4 | 3.55 | 3.43 | 3.71 | 679 668 694 |
| 380.4 | 3.63 | 3.56 | 3.78 | 725 718 739 |
| 400.4 | 3.72 | 3.69 | 3.84 | 772 769 785 |
| 420.4 | 3.88 | 3.85 | 3.92 | 828 825 832 |
| 440.4 | 7.00 | 4.02 | 4.17 | 1165 883 900 |
| 460.4 | 3.71 | 5.66 | 4.15 | 887 1096 938 |
| 480.4 | 3.44 | 2.83 | 3.87 | 891 808 945 |
| 500.4 | 3.75 | 3.39 | 4.12 | 969 921 1015 |
| 520.4 | 3.94 | 3.60 | 4.30 | 1032 988 1079 |
| 540.4 | 4.20 | 3.38 | 4.57 | 1108 993 1156 |
| 560.4 | 4.81 | 3.63 | 5.22 | 1229 1068 1280 |
| 580.4 | 9.91 | 3.72 | 10.59 | 1827 1119 1889 |
| 600.4 | 1.49 | 3.79 | 1.75 | 733 1170 794 |
| 620.4 | 2.93 | 3.89 | 3.23 | 1062 1224 1116 |
| 640.4 | 2.73 | 3.65 | 3.26 | 1058 1224 1156 |
| 660.4 | 3.13 | 4.09 | 3.68 | 1168 1335 1267 |
| 680.4 | 3.40 | 4.68 | 4.00 | 1254 1472 1361 |
| 700.4 | 3.04 | 0.73 | 4.47 | 1221 600 1480 |
| 720.4 | 3.32 | 3.18 | 6.26 | 1312 1286 1802 |
| 740.4 | 3.34 | 3.30 | -0.57 | 1354 1345 – |
| 760.4 | 3.44 | 3.55 | 2.45 | 1411 1433 1190 |
| 780.4 | 3.51 | 3.63 | 2.99 | 1461 1487 1350 |
| 800.4 | 3.57 | 3.69 | 3.25 | 1512 1537 1442 |
| 820.4 | 3.63 | 3.74 | 3.42 | 1564 1586 1516 |
| 840.4 | 3.71 | 3.78 | 3.55 | 1619 1633 1584 |
| 860.4 | 3.81 | 3.82 | 3.69 | 1680 1681 1653 |
| 880.4 | 3.98 | 3.86 | 3.87 | 1757 1730 1733 |
| 900.4 | 4.39 | 3.92 | 4.24 | 1886 1782 1853 |
| 920.4 | 10.89 | 4.04 | 9.41 | 3037 1851 2824 |
| 940.4 | 2.66 | 3.68 | 2.94 | 1533 1803 1613 |
| 960.4 | 3.24 | 3.91 | 3.45 | 1729 1899 1783 |
| 980.4 | 3.46 | 3.99 | 3.66 | 1823 1957 1876 |
| 1000.4 | 3.59 | 4.05 | 3.82 | 1896 2014 1956 |
| 1020.4 | 3.71 | 4.13 | 3.99 | 1965 2073 2037 |
| 1040.4 | 3.82 | 4.22 | 4.18 | 2035 2137 2126 |
| 1060.4 | 3.96 | 4.33 | 4.42 | 2110 2207 2230 |
| 1080.4 | 4.13 | 4.49 | 4.79 | 2197 2289 2365 |
| 1100.4 | 4.41 | 4.72 | 5.44 | 2311 2392 2567 |
| 1120.4 | 5.00 | 5.12 | 6.98 | 2504 2536 2961 |
| 1140.4 | 8.17 | 5.97 | 16.03 | 3259 2787 4566 |
| 1160.4 | 0.97 | 9.27 | -5.18 | 1145 3532 – |
| 1180.4 | 2.92 | -8.07 | 0.22 | 2017 – 548 |
| 1200.4 | 3.47 | 0.97 | 1.48 | 2237 1184 1460 |
| 1220.4 | 3.83 | 2.25 | 2.06 | 2389 1830 1752 |
| 1240.4 | 4.17 | 2.80 | 2.42 | 2533 2075 1929 |
| 1260.4 | 4.57 | 3.15 | 2.68 | 2695 2237 2063 |
| 1280.4 | 5.16 | 3.46 | 2.92 | 2908 2382 2186 |
| 1300.4 | 6.20 | 3.86 | 3.20 | 3238 2554 2325 |
| 1320.4 | 8.80 | 4.75 | 3.72 | 3918 2879 2547 |
| 1340.4 | 29.90 | 30.10 | 7.42 | 7330 7354 3650 |
| 1360.4 | -7.39 | 1.27 | 1.05 | – 1531 1393 |
| 1380.4 | -1.34 | 2.30 | 2.13 | – 2093 2015 |
| 1400.4 | 0.27 | 2.65 | 2.44 | 726 2279 2189 |
| 1420.4 | 1.02 | 2.83 | 2.60 | 1435 2391 2292 |
| 1440.4 | 1.46 | 2.95 | 2.71 | 1739 2474 2370 |
| 1460.4 | 1.74 | 3.03 | 2.78 | 1929 2543 2435 |
| 1480.4 | 1.95 | 3.09 | 2.84 | 2066 2604 2493 |
| 1500.4 | 2.10 | 3.14 | 2.88 | 2174 2660 2546 |
| 1520.4 | 2.22 | 3.18 | 2.92 | 2264 2712 2597 |
| 1540.4 | 2.31 | 3.21 | 2.95 | 2342 2762 2645 |
| 1560.4 | 2.39 | 3.24 | 2.98 | 2412 2810 2692 |
| 1580.4 | 2.45 | 3.27 | 3.00 | 2476 2856 2737 |
| 1600.4 | 2.51 | 3.29 | 3.02 | 2535 2902 2782 |
| 1620.4 | 2.56 | 3.31 | 3.04 | 2591 2946 2825 |
| 1640.4 | 2.60 | 3.32 | 3.06 | 2644 2990 2868 |
| 1660.4 | 2.63 | 3.34 | 3.07 | 2695 3033 2910 |
| 1680.4 | 2.67 | 3.35 | 3.09 | 2744 3076 2952 |
| 1700.4 | 2.69 | 3.36 | 3.10 | 2791 3118 2993 |
| 1720.4 | 2.72 | 3.37 | 3.11 | 2838 3160 3034 |
| 1740.4 | 2.74 | 3.38 | 3.12 | 2883 3202 3074 |

Where some of the whole tensor's principal values are negative and others positive the crystal is hyperbolic, and guides light on cones. These are the ranges over which the number of negative values stays the same, leaving out those narrower than 3 cm⁻¹:

| From (cm⁻¹) | To (cm⁻¹) | Signs |
| --- | --- | --- |
| 87 | 94 | one principal value negative |
| 105 | 109 | one principal value negative |
| 116 | 121 | one principal value negative |
| 156 | 160 | one principal value negative |
| 239 | 245 | one principal value negative |
| 247 | 261 | one principal value negative |
| 266 | 271 | one principal value negative |
| 466 | 470 | one principal value negative |
| 586 | 601 | one principal value negative |
| 696 | 699 | one principal value negative |
| 733 | 738 | one principal value negative |
| 738 | 742 | one principal value negative |
| 923 | 930 | one principal value negative |
| 1149 | 1174 | one principal value negative |
| 1174 | 1184 | two negative |
| 1184 | 1194 | one principal value negative |
| 1342 | 1346 | one principal value negative |
| 1346 | 1353 | two negative |
| 1353 | 1408 | one principal value negative |

A flat face binds a surface polariton near where ε rises through −1, and a small sphere resonates where it rises through −2. Taking each axis as if it were isotropic, and leaving out crossings that lie within 1 cm⁻¹ of a mode with strength along that axis:

| Axis | ε = −1 (cm⁻¹) | ε = −2 (cm⁻¹) |
| --- | --- | --- |
| x | 69, 89, 98, 106, 157, 243, 592, 927, 1156, 1383 | 69, 89, 97, 106, 157, 242, 591, 926, 1154, 1376 |
| y | 120, 143, 225, 258, 469, 699, 1190, 1350 | 120, 142, 225, 256, 468, 698, 1187, 1349 |
| z | 89, 98, 108, 157, 241, 268, 592, 740, 926, 1172, 1353 | 88, 98, 107, 157, 241, 268, 591, 738, 925, 1167, 1351 |

With a break of under 0.5 cm⁻¹ taken as none, the widest band in which ε is under −1 is 1346.0–1383.3 cm⁻¹ along x, 1174.1–1189.7 cm⁻¹ along y and 1148.5–1171.7 cm⁻¹ along z. Such a band can end within 1 cm⁻¹ of a mode, and so at a crossing that the table leaves out.

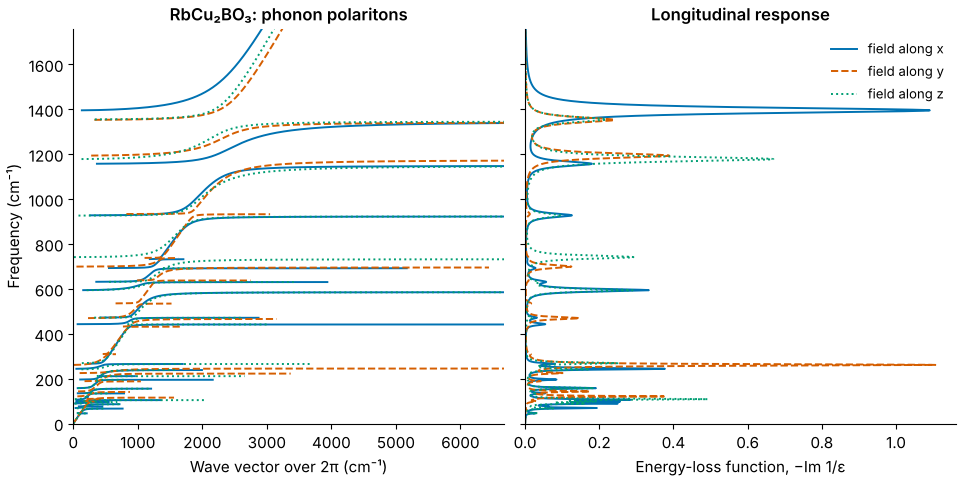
Left: the dispersion of light in polymorph S13 of RbCu2BO3, without damping, for a field along each Cartesian axis. No wave travels where a curve is missing. Right: the energy-loss function with the assumed widths, which peaks at the longitudinal frequencies.

The widest ranges over which it is hyperbolic without a break, on a grid with steps of 0.29 cm⁻¹, are 1342–1408, 1149–1194 and 239–261 cm⁻¹.

## Raman spectrum: polymorph S13 of RbCu2BO3

### The Raman tensors

A vibration scatters light if it changes the polarisability. The modes are from r²SCAN+rVV10. Third-order perturbation theory in r²SCAN, in our DFT code, gives how a shift of each atom changes the cell's polarisability. It bounds its own error by the change between its k-meshes and by a sum rule.

It returned these slopes of the polarisability in Å², for a shift of each atom along each axis, and 0.301 Å² as the bound on any one's error. They were then made to sum to zero over the atoms, and averaged over the symmetry.

| Atom | Shift | xx | yy | zz | yz | xz | xy |
| --- | --- | --- | --- | --- | --- | --- | --- |
| B1 | x | -0.3556 | 0.5055 | -1.8391 | 0.1472 | 1.4743 | -0.9520 |
| B1 | y | -1.1290 | 1.2569 | -0.0490 | 0.8669 | -1.6752 | 1.8120 |
| B1 | z | 0.7893 | 1.0132 | 1.1990 | 1.6575 | -0.6327 | 1.0386 |
| B2 | x | 0.3556 | -0.5055 | 1.8391 | 0.1472 | -1.4743 | -0.9520 |
| B2 | y | -1.1290 | 1.2569 | -0.0490 | -0.8669 | -1.6752 | -1.8120 |
| B2 | z | -0.7893 | -1.0132 | -1.1990 | 1.6575 | 0.6327 | 1.0386 |
| B3 | x | -0.3556 | 0.5055 | -1.8391 | -0.1472 | 1.4743 | 0.9520 |
| B3 | y | 1.1290 | -1.2569 | 0.0490 | 0.8669 | 1.6752 | 1.8120 |
| B3 | z | 0.7893 | 1.0132 | 1.1990 | -1.6575 | -0.6327 | -1.0386 |
| B4 | x | 0.3556 | -0.5055 | 1.8391 | -0.1472 | -1.4743 | 0.9520 |
| B4 | y | 1.1290 | -1.2569 | 0.0490 | -0.8669 | 1.6752 | -1.8120 |
| B4 | z | -0.7893 | -1.0132 | -1.1990 | -1.6575 | 0.6327 | -1.0386 |
| O1 | x | -1.2067 | -4.2052 | -3.3678 | 1.5070 | 3.5839 | 1.0172 |
| O1 | y | 1.1168 | 1.9986 | 1.8602 | -0.7540 | 0.1380 | 1.3119 |
| O1 | z | 1.7145 | 1.2369 | 1.1025 | -0.3815 | -1.4590 | -1.4374 |
| O2 | x | 1.2067 | 4.2052 | 3.3678 | 1.5070 | -3.5839 | 1.0172 |
| O2 | y | 1.1168 | 1.9986 | 1.8602 | 0.7540 | 0.1380 | -1.3119 |
| O2 | z | -1.7145 | -1.2369 | -1.1025 | -0.3815 | 1.4590 | -1.4374 |
| O3 | x | -0.0688 | 0.6089 | -0.4210 | -1.3287 | -0.9745 | 0.3290 |
| O3 | y | -0.7341 | -3.5205 | -0.6494 | -0.7498 | 1.3475 | -0.9552 |
| O3 | z | -2.2731 | -2.2049 | -1.3048 | 0.3478 | 0.9173 | -0.4084 |
| O4 | x | -0.4557 | 1.4757 | -0.6944 | 1.1948 | 2.2702 | -0.4932 |
| O4 | y | -0.9353 | -0.5442 | -0.8388 | 0.4752 | 0.2587 | 0.8614 |
| O4 | z | -0.8046 | -0.7545 | 0.5205 | -1.2464 | -0.6046 | 0.7729 |
| O5 | x | 0.0688 | -0.6089 | 0.4210 | -1.3287 | 0.9745 | 0.3290 |
| O5 | y | -0.7341 | -3.5205 | -0.6494 | 0.7498 | 1.3475 | 0.9552 |
| O5 | z | 2.2731 | 2.2049 | 1.3048 | 0.3478 | -0.9173 | -0.4084 |
| O6 | x | 0.4557 | -1.4757 | 0.6944 | 1.1948 | -2.2702 | -0.4932 |
| O6 | y | -0.9353 | -0.5442 | -0.8388 | -0.4752 | 0.2587 | -0.8614 |
| O6 | z | 0.8046 | 0.7545 | -0.5205 | -1.2464 | 0.6046 | 0.7729 |
| O7 | x | 0.0688 | -0.6089 | 0.4210 | 1.3287 | 0.9745 | -0.3290 |
| O7 | y | 0.7341 | 3.5205 | 0.6494 | 0.7498 | -1.3475 | 0.9552 |
| O7 | z | 2.2731 | 2.2049 | 1.3048 | -0.3478 | -0.9173 | 0.4084 |
| O8 | x | -0.0688 | 0.6089 | -0.4210 | 1.3287 | -0.9745 | -0.3290 |
| O8 | y | 0.7341 | 3.5205 | 0.6494 | -0.7498 | -1.3475 | -0.9552 |
| O8 | z | -2.2731 | -2.2049 | -1.3048 | -0.3478 | 0.9173 | 0.4084 |
| O9 | x | 1.2067 | 4.2052 | 3.3678 | -1.5070 | -3.5839 | -1.0172 |
| O9 | y | -1.1168 | -1.9986 | -1.8602 | 0.7540 | -0.1380 | -1.3119 |
| O9 | z | -1.7145 | -1.2369 | -1.1025 | 0.3815 | 1.4590 | 1.4374 |
| O10 | x | -0.4557 | 1.4757 | -0.6944 | -1.1948 | 2.2702 | 0.4932 |
| O10 | y | 0.9353 | 0.5442 | 0.8388 | 0.4752 | -0.2587 | 0.8614 |
| O10 | z | -0.8046 | -0.7545 | 0.5205 | 1.2464 | -0.6046 | -0.7729 |
| O11 | x | -1.2067 | -4.2052 | -3.3678 | -1.5070 | 3.5839 | -1.0172 |
| O11 | y | -1.1168 | -1.9986 | -1.8602 | -0.7540 | -0.1380 | 1.3119 |
| O11 | z | 1.7145 | 1.2369 | 1.1025 | 0.3815 | -1.4590 | 1.4374 |
| O12 | x | 0.4557 | -1.4757 | 0.6944 | -1.1948 | -2.2702 | 0.4932 |
| O12 | y | 0.9353 | 0.5442 | 0.8388 | -0.4752 | -0.2587 | -0.8614 |
| O12 | z | 0.8046 | 0.7545 | -0.5205 | 1.2464 | 0.6046 | -0.7729 |
| Cu1 | x | 0.0000 | 0.0000 | 0.0000 | 0.0000 | 0.0000 | 0.0000 |
| Cu1 | y | 0.0000 | 0.0000 | 0.0000 | 0.0000 | 0.0000 | 0.0000 |
| Cu1 | z | 0.0000 | 0.0000 | 0.0000 | 0.0000 | 0.0000 | 0.0000 |
| Cu2 | x | 0.0000 | 0.0000 | 0.0000 | 0.0000 | 0.0000 | 0.0000 |
| Cu2 | y | 0.0000 | 0.0000 | 0.0000 | 0.0000 | 0.0000 | 0.0000 |
| Cu2 | z | 0.0000 | 0.0000 | 0.0000 | 0.0000 | 0.0000 | 0.0000 |
| Cu3 | x | -6.7300 | 0.2983 | -0.1627 | -0.3872 | -4.6778 | -0.1782 |
| Cu3 | y | -0.6796 | -1.5447 | -1.0091 | 0.4450 | 0.5758 | -1.6143 |
| Cu3 | z | -2.3502 | 1.8229 | -1.5925 | 0.4432 | 0.5990 | 0.9212 |
| Cu4 | x | 6.7300 | -0.2983 | 0.1627 | -0.3872 | 4.6778 | -0.1782 |
| Cu4 | y | -0.6796 | -1.5447 | -1.0091 | -0.4450 | 0.5758 | 1.6143 |
| Cu4 | z | 2.3502 | -1.8229 | 1.5925 | 0.4432 | -0.5990 | 0.9212 |
| Cu5 | x | 0.0000 | 0.0000 | 0.0000 | 0.0000 | 0.0000 | 0.0000 |
| Cu5 | y | 0.0000 | 0.0000 | 0.0000 | 0.0000 | 0.0000 | 0.0000 |
| Cu5 | z | 0.0000 | 0.0000 | 0.0000 | 0.0000 | 0.0000 | 0.0000 |
| Cu6 | x | 0.0000 | 0.0000 | 0.0000 | 0.0000 | 0.0000 | 0.0000 |
| Cu6 | y | 0.0000 | 0.0000 | 0.0000 | 0.0000 | 0.0000 | 0.0000 |
| Cu6 | z | 0.0000 | 0.0000 | 0.0000 | 0.0000 | 0.0000 | 0.0000 |
| Cu7 | x | -6.7300 | 0.2983 | -0.1627 | 0.3872 | -4.6778 | 0.1782 |
| Cu7 | y | 0.6796 | 1.5447 | 1.0091 | 0.4450 | -0.5758 | -1.6143 |
| Cu7 | z | -2.3502 | 1.8229 | -1.5925 | -0.4432 | 0.5990 | -0.9212 |
| Cu8 | x | 6.7300 | -0.2983 | 0.1627 | 0.3872 | 4.6778 | 0.1782 |
| Cu8 | y | 0.6796 | 1.5447 | 1.0091 | -0.4450 | -0.5758 | 1.6143 |
| Cu8 | z | 2.3502 | -1.8229 | 1.5925 | -0.4432 | -0.5990 | -0.9212 |
| Rb1 | x | 0.6587 | -0.9588 | 0.2560 | -0.2268 | 1.1164 | -0.2378 |
| Rb1 | y | -0.4410 | 0.0898 | -0.5781 | -0.6136 | 0.0172 | -1.0627 |
| Rb1 | z | 1.3332 | 0.4571 | -0.3055 | 0.4891 | 0.9785 | 0.2036 |
| Rb2 | x | -0.6587 | 0.9588 | -0.2560 | -0.2268 | -1.1164 | -0.2378 |
| Rb2 | y | -0.4410 | 0.0898 | -0.5781 | 0.6136 | 0.0172 | 1.0627 |
| Rb2 | z | -1.3332 | -0.4571 | 0.3055 | 0.4891 | -0.9785 | 0.2036 |
| Rb3 | x | 0.6587 | -0.9588 | 0.2560 | 0.2268 | 1.1164 | 0.2378 |
| Rb3 | y | 0.4410 | -0.0898 | 0.5781 | -0.6136 | -0.0172 | -1.0627 |
| Rb3 | z | 1.3332 | 0.4571 | -0.3055 | -0.4891 | 0.9785 | -0.2036 |
| Rb4 | x | -0.6587 | 0.9588 | -0.2560 | 0.2268 | -1.1164 | 0.2378 |
| Rb4 | y | 0.4410 | -0.0898 | 0.5781 | 0.6136 | -0.0172 | 1.0627 |
| Rb4 | z | -1.3332 | -0.4571 | 0.3055 | -0.4891 | -0.9785 | -0.2036 |

Summing over the atoms with a mode's eigenvector, over the roots of the masses, gives its Raman tensor, in Å²/√amu. A degenerate mode has one for each partner.

| cm⁻¹ | Symmetry | xx | yy | zz | yz | xz | xy |
| --- | --- | --- | --- | --- | --- | --- | --- |
| 56.9 | Ag | 0.107 | -0.041 | -0.127 | 0.000 | 0.016 | 0.000 |
| 59.4 | Bg | 0.000 | 0.000 | 0.000 | 0.082 | 0.000 | -0.004 |
| 66.1 | Bg | 0.000 | 0.000 | 0.000 | 0.036 | 0.000 | 0.129 |
| 68.7 | Ag | -0.199 | 0.205 | 0.224 | 0.000 | -0.084 | 0.000 |
| 76.0 | Ag | 0.472 | 0.280 | -0.158 | 0.000 | 0.242 | 0.000 |
| 91.5 | Bg | 0.000 | 0.000 | 0.000 | -0.164 | 0.000 | 0.056 |
| 99.9 | Ag | -1.060 | 0.119 | -0.268 | 0.000 | -0.478 | 0.000 |
| 109.2 | Ag | -0.060 | -0.716 | -0.021 | 0.000 | 0.265 | 0.000 |
| 112.6 | Bg | 0.000 | 0.000 | 0.000 | -0.035 | 0.000 | -0.373 |
| 136.1 | Bg | 0.000 | 0.000 | 0.000 | -0.073 | 0.000 | -0.176 |
| 136.9 | Ag | -1.313 | -0.045 | -0.125 | 0.000 | -0.687 | 0.000 |
| 151.0 | Ag | 0.629 | -0.471 | -0.168 | 0.000 | 0.407 | 0.000 |
| 163.3 | Bg | 0.000 | 0.000 | 0.000 | -0.500 | 0.000 | 0.159 |
| 177.1 | Ag | -0.264 | 0.314 | -0.448 | 0.000 | -0.343 | 0.000 |
| 181.6 | Bg | 0.000 | 0.000 | 0.000 | 0.086 | 0.000 | 0.064 |
| 202.1 | Bg | 0.000 | 0.000 | 0.000 | -0.158 | 0.000 | 0.397 |
| 240.7 | Ag | -0.312 | 0.155 | 0.183 | 0.000 | -0.457 | 0.000 |
| 249.1 | Bg | 0.000 | 0.000 | 0.000 | 0.338 | 0.000 | 0.056 |
| 360.7 | Bg | 0.000 | 0.000 | 0.000 | 0.782 | 0.000 | 0.091 |
| 369.0 | Ag | 0.540 | -0.289 | -0.265 | 0.000 | -0.498 | 0.000 |
| 396.5 | Ag | -0.188 | 0.244 | 0.084 | 0.000 | -0.568 | 0.000 |
| 428.7 | Bg | 0.000 | 0.000 | 0.000 | 0.411 | 0.000 | -0.184 |
| 495.1 | Bg | 0.000 | 0.000 | 0.000 | 0.034 | 0.000 | -0.444 |
| 557.7 | Ag | 0.724 | 2.003 | 1.598 | 0.000 | -1.811 | 0.000 |
| 610.6 | Bg | 0.000 | 0.000 | 0.000 | 0.430 | 0.000 | 0.000 |
| 618.2 | Ag | -0.976 | -1.852 | -0.728 | 0.000 | -0.005 | 0.000 |
| 669.4 | Ag | -1.119 | -0.941 | -1.096 | 0.000 | 0.264 | 0.000 |
| 690.9 | Bg | 0.000 | 0.000 | 0.000 | 0.792 | 0.000 | -0.431 |
| 724.6 | Bg | 0.000 | 0.000 | 0.000 | 0.229 | 0.000 | 0.166 |
| 725.7 | Ag | 0.564 | -0.177 | 0.102 | 0.000 | 0.612 | 0.000 |
| 920.7 | Ag | 0.299 | 0.743 | 0.310 | 0.000 | -0.611 | 0.000 |
| 930.1 | Bg | 0.000 | 0.000 | 0.000 | -0.609 | 0.000 | -0.776 |
| 1156.9 | Ag | 0.321 | 0.872 | 1.159 | 0.000 | -1.822 | 0.000 |
| 1182.3 | Bg | 0.000 | 0.000 | 0.000 | 0.755 | 0.000 | 1.637 |
| 1351.7 | Ag | 0.327 | -1.280 | 0.851 | 0.000 | -0.492 | 0.000 |
| 1384.1 | Bg | 0.000 | 0.000 | 0.000 | 0.709 | 0.000 | -0.110 |

### The lines of a powder

A powder sees only a tensor's mean a and its anisotropy γ, summed in squares over any partners. The activity, here for each primitive cell, is 45a² + 7γ², and the depolarisation ratio is 3γ²/(45a² + 4γ²), which is 0.75 unless the mode keeps the whole symmetry. For the strongest line, at 100 cm⁻¹ (Ag), a² = 0.1624 and γ² = 1.7698 Å⁴/amu, so 45a² + 7γ² = 19.70. A line's area is the activity times (ν₀ − ν)⁴ (n + 1)/ν, where ν₀ is the laser's 18,797 cm⁻¹ and n is the mode's occupation, here 1.628 at 300 K. As the share of the light that is sent straight back, this line's is 80.2 × 10⁻⁹ per cm and steradian.

| cm⁻¹ | Symmetry | a² | γ² | Activity (Å⁴/amu) | Depolarisation | Area (strongest = 100) | Kinetic energy and motion |
| --- | --- | --- | --- | --- | --- | --- | --- |
| 56.9 | Ag | 0.0004 | 0.0428 | 0.318 | 0.68 | 4.6 | Rb 84% |
| 59.4 | Bg | 0 | 0.0202 | 0.141 | 0.75 | 1.9 | Cu 44%, Rb 39% |
| 66.1 | Bg | 0 | 0.0539 | 0.377 | 0.75 | 4.1 | Rb 95% |
| 68.7 | Ag | 0.0059 | 0.193 | 1.61 | 0.56 | 16.2 | Rb 68%, Cu 22% |
| 76.0 | Ag | 0.0391 | 0.489 | 5.18 | 0.40 | 43.3 | Rb 55%, O 22%, Cu 18% |
| 91.5 | Bg | 0 | 0.0902 | 0.631 | 0.75 | 3.8 | Rb 91% |
| 99.9 | Ag | 0.162 | 1.77 | 19.7 | 0.37 | 100.0 | Cu 68%, Rb 22% |
| 109.2 | Ag | 0.0706 | 0.668 | 7.85 | 0.34 | 34.0 | Cu 49%, Rb 35% |
| 112.6 | Bg | 0 | 0.421 | 2.95 | 0.75 | 12.1 | Rb 51%, Cu 47% |
| 136.1 | Bg | 0 | 0.109 | 0.760 | 0.75 | 2.2 | Cu 82% |
| 136.9 | Ag | 0.244 | 2.93 | 31.5 | 0.39 | 91.5 | Cu 78% |
| 151.0 | Ag | 0 | 1.46 | 10.3 | 0.75 | 25.1 | O 71% |
| 163.3 | Bg | 0 | 0.825 | 5.78 | 0.75 | 12.4 | O 58%, Cu 33% |
| 177.1 | Ag | 0.0176 | 0.828 | 6.59 | 0.61 | 12.3 | O 73%, Rb 17% |
| 181.6 | Bg | 0 | 0.0347 | 0.243 | 0.75 | 0.4 | O 82%; turns BO₃ groups |
| 202.1 | Bg | 0 | 0.547 | 3.83 | 0.75 | 5.8 | O 69%; shifts BO₃ groups |
| 240.7 | Ag | 0.0001 | 0.859 | 6.02 | 0.75 | 6.8 | O 81% |
| 249.1 | Bg | 0 | 0.351 | 2.46 | 0.75 | 2.6 | O 52%, Cu 40% |
| 360.7 | Bg | 0 | 1.86 | 13.0 | 0.75 | 8.0 | O 89%; turns BO₃ groups |
| 369.0 | Ag | 0 | 1.41 | 9.89 | 0.75 | 5.9 | O 88%; turns BO₃ groups |
| 396.5 | Ag | 0.0022 | 1.11 | 7.87 | 0.73 | 4.2 | O 89%; turns BO₃ groups, stretching Cu–O |
| 428.7 | Bg | 0 | 0.609 | 4.26 | 0.75 | 2.0 | O 72%, Cu 17%; stretches Cu–O |
| 495.1 | Bg | 0 | 0.596 | 4.17 | 0.75 | 1.6 | O 87%; stretches Cu–O |
| 557.7 | Ag | 2.08 | 11.1 | 171 | 0.24 | 57.7 | O 70%, Cu 22%; stretches Cu–O |
| 610.6 | Bg | 0 | 0.555 | 3.88 | 0.75 | 1.2 | O 94%; bends BO₃ groups |
| 618.2 | Ag | 1.40 | 1.05 | 70.5 | 0.05 | 20.7 | O 79%; bends BO₃ groups |
| 669.4 | Ag | 1.11 | 0.237 | 51.5 | 0.01 | 13.7 | O 79%, B 21%; bends BO₃ groups |
| 690.9 | Bg | 0 | 2.44 | 17.1 | 0.75 | 4.4 | O 59%, B 35%; bends BO₃ groups |
| 724.6 | Bg | 0 | 0.239 | 1.67 | 0.75 | 0.4 | O 50%, B 47%; bends BO₃ groups |
| 725.7 | Ag | 0.0265 | 1.54 | 12.0 | 0.63 | 2.9 | B 58%, O 40%; bends BO₃ groups |
| 920.7 | Ag | 0.203 | 1.31 | 18.3 | 0.27 | 3.2 | O 91%; stretches B–O |
| 930.1 | Bg | 0 | 2.92 | 20.4 | 0.75 | 3.6 | O 91%; stretches B–O |
| 1156.9 | Ag | 0.614 | 10.5 | 101 | 0.45 | 13.4 | B 65%, O 35%; stretches B–O out of phase |
| 1182.3 | Bg | 0 | 9.75 | 68.2 | 0.75 | 8.8 | B 65%, O 34%; stretches B–O out of phase |
| 1351.7 | Ag | 0.0012 | 4.42 | 31.0 | 0.75 | 3.4 | B 73%, O 27%; stretches B–O out of phase |
| 1384.1 | Bg | 0 | 1.54 | 10.8 | 0.75 | 1.1 | B 72%, O 28%; stretches B–O out of phase |

The Raman tensors are static ones, which hold for a laser well below the crystal's electronic transitions. On its k-mesh, r²SCAN+rVV10 gives 2.18 eV for both the gap and the smallest direct gap. The r²SCAN run for the field gives a gap of 2.22 eV on its own mesh. HSE06 gives 3.40 eV, on the mesh of its run in a field. The laser's 2.33 eV lies within the range of these gaps, so the light may be absorbed, and the scattering may be resonant or nearly so.

These gaps are only a guide to where absorption starts, since semilocal functionals tend to make gaps too small, a k-mesh can miss the band edges, and excitons are left out. The modes' frequencies and symmetries don't depend on the laser, but the strengths are those of scattering far from resonance, and a spectrum measured with this laser may have different ones.

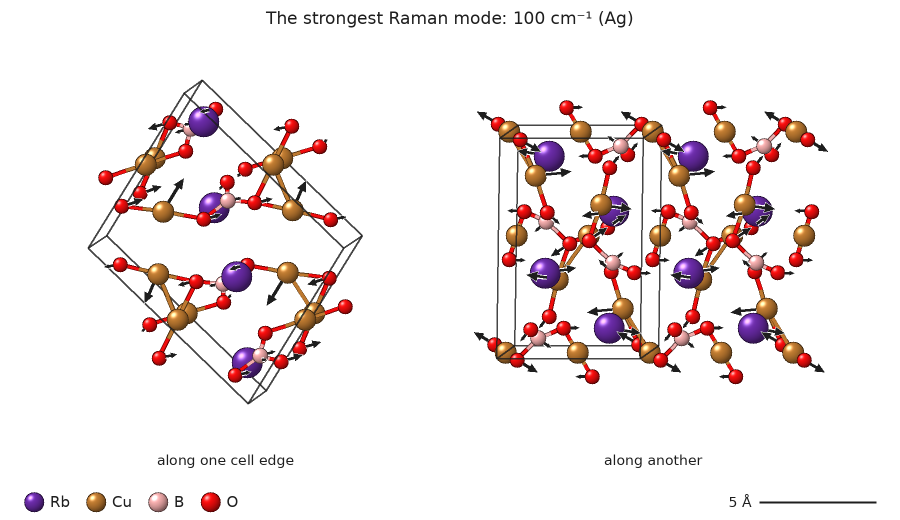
The strongest Raman mode of polymorph S13 of RbCu2BO3, at 100 cm⁻¹ (Ag). Its kinetic energy and motion: Cu 68%, Rb 22%. The arrows give the atoms' displacements, much enlarged and seen along two edges of the cell. Those under 15% of the largest are left out.

With each line a Lorentzian of 6 cm⁻¹, an assumed width, the spectrum's peaks are as follows, in % of the tallest.

| cm⁻¹ | Height |
| --- | --- |
| 58 | 8.8 |
| 69 | 25.4 |
| 76 | 45.9 |
| 100 | 100.0 |
| 109 | 47.8 |
| 137 | 90.9 |
| 151 | 29.1 |
| 163 | 15.2 |
| 177 | 13.5 |
| 202 | 6.2 |
| 241 | 7.0 |
| 249 | 3.5 |
| 361 | 8.3 |
| 369 | 6.6 |
| 396 | 4.2 |
| 429 | 2.1 |
| 495 | 1.7 |
| 558 | 54.6 |
| 618 | 20.0 |
| 670 | 13.1 |
| 691 | 4.5 |
| 726 | 3.2 |
| 921 | 3.4 |
| 930 | 3.7 |
| 1157 | 12.8 |
| 1182 | 8.5 |
| 1352 | 3.2 |
| 1384 | 1.1 |

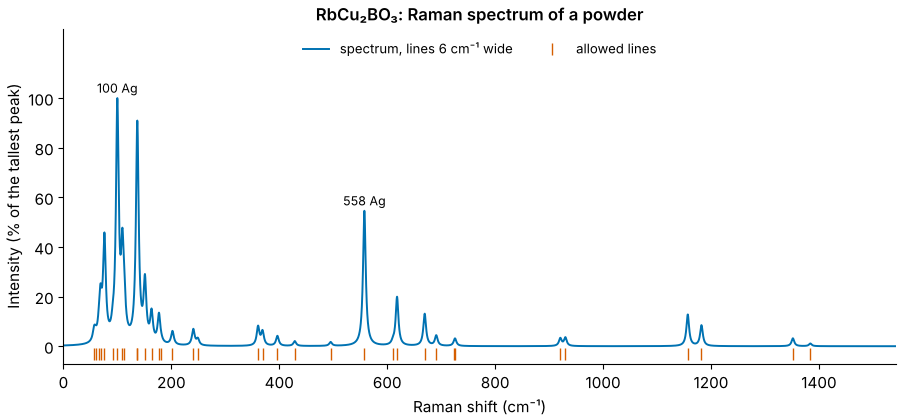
The Stokes Raman spectrum of a powder of polymorph S13 of RbCu2BO3, for a laser at 532 nm and 300 K, with resonance left out, with an assumed width of 6 cm⁻¹. The ticks mark every real line that symmetry allows.

### Error bars

The program's bound of 0.301 Å² is 4% of the largest slope, 6.73 Å². An area goes as a slope's square, so the strongest lines' areas are within about 9%, and weak lines' less well.

The error bars are numerical, and rounded up. They leave out the functional's own error, which is usually the larger, and all effects of temperature.


```
Our DFT code, r²SCAN, the Raman tensors by third-order perturbation theory: 28 atoms (P2_1/c at rest), 4×3×3 k-points, 500 eV, 128 s on one NVIDIA GB200 GPU
```

### Limits

The polarisability is the static one. Widths are assumed, and overtones and longitudinal lines are left out.

## Isotope shifts of the vibrations: polymorph S13 of RbCu2BO3

The modes are from r²SCAN+rVV10, in our DFT code.

Changing an isotope changes the masses and leaves the force constants alone, so the shifts show which atoms each line belongs to. The dynamical matrix was built again from the force constants that were calculated for the vibrations at Γ, with each of the elements below in turn given another mass, and modes were paired by the overlap of their eigenvectors. A star marks a pair whose squared overlap is under 0.7, where the new mass mixes neighbouring modes and the shift means little. The masses are physical constants.

| Element | Usual mass (amu) | Substituted mass (amu) |
| --- | --- | --- |
| B | 10.810 | 10.013 |
| O | 15.999 | 17.999 |
| Cu | 63.546 | 64.928 |
| Rb | 85.468 | 86.909 |

| cm⁻¹ | Symmetry | B's share (%), and shift with ¹⁰B (cm⁻¹) | O's share (%), and shift with ¹⁸O (cm⁻¹) | Cu's share (%), and shift with ⁶⁵Cu (cm⁻¹) | Rb's share (%), and shift with ⁸⁷Rb (cm⁻¹) |
| --- | --- | --- | --- | --- | --- |
| 32.9 | Au | 1, 0.01 | 16, -0.33 | 66, -0.24 | 16, -0.05 |
| 45.8 | Bu | 4, 0.07 | 21, -0.58 | 36, -0.18 | 39, -0.15 |
| 55.6 | Au | 0, 0.00 | 9, -0.30 | 45, -0.27 | 47, -0.22 |
| 56.9 | Ag | 2, 0.04 | 11, -0.39 | 4, -0.02 | 84, -0.40 |
| 59.4 | Bg | 3, 0.06 | 14, -0.53 | 44, -0.28 | 39, -0.19 |
| 61.7 | Au | 3, 0.06 | 24, -0.93 | 43, -0.28 | 30, -0.16 |
| 66.1 | Bg | 0, 0.00 | 3, -0.12 | 2, -0.01 | 95, -0.52 |
| 66.9 | Bu | 1, 0.02 | 10, -0.43 | 69, -0.50 | 20, -0.11 |
| 68.7 | Ag | 2, 0.05 | 8, -0.34 | 22, -0.17 | 68, -0.39 |
| 75.9 | Bu | 0, 0.00 | 13, -0.62 | 74, -0.60 | 13, -0.08 |
| 76.0 | Ag | 5, 0.14 | 22, -1.06 | 18, -0.15 | 55, -0.35 |
| 83.0 | Au | 1, 0.02 | 5, -0.26 | 64, -0.57 | 31, -0.22 |
| 86.6 | Bu | 1, 0.04 | 6, -0.30 | 47, -0.43 | 46, -0.33 |
| 91.5 | Bg | 0, 0.01 | 7, -0.40 | 2, -0.02 | 91, -0.70 |
| 95.4 | Au | 1, 0.04 | 17, -0.99 | 59, -0.61 | 23, -0.19 |
| 96.0 | Bu | 0, 0.01 | 3, -0.20 | 53, -0.55 | 43, -0.35 |
| 99.3 | Au | 0, 0.02 | 6, -0.34 | 52, -0.55 | 42, -0.35 |
| 99.9 | Ag | 1, 0.03 | 9, -0.60 | 68, -0.72 | 22, -0.18 |
| 104.6 | Bu | 0, 0.01 | 6, -0.37 | 67, -0.75 | 27, -0.23 |
| 109.2 | Ag | 2, 0.09 | 14, -0.90 | 49, -0.57 | 35, -0.32 |
| 109.2 | Au | 2, 0.08 | 7, -0.48 | 76, -0.89 | 15, -0.13 |
| 112.6 | Bg | 0, 0.00 | 2, -0.12 | 47, -0.57 | 51, -0.48 |
| 115.9 | Au | 0, 0.01 | 3, -0.24 | 45, -0.55 | 52, -0.50 |
| 117.9 | Bu | 0, 0.01 | 1, -0.08 | 70, -0.89 | 29, -0.28 |
| 134.5 | Bu | 4, 0.21 | 28, -2.31 | 57, -0.82 | 10, -0.11 |
| 136.1 | Bg | 1, 0.06 | 9, -0.87 | 82, -1.20 | 8, -0.09 |
| 136.9 | Ag | 1, 0.05 | 12, -1.30 | 78, -1.15 | 9, -0.10 |
| 141.2 | Au | 2, 0.11 | 14, -1.20 | 80, -1.22 | 4, -0.04 |
| 151.0 | Ag | 7, 0.37 | 71, -5.88 | 13, -0.20 | 9, -0.11 |
| 155.7 | Bu | 3, 0.16 | 18, -1.75 | 76, -1.26 | 3, -0.04 |
| 163.3 | Bg | 4, 0.25 | 58, -5.57 | 33, -0.58 | 5, -0.06 |
| 170.6 | Au | 0, 0.03 | 22, -2.57 | 74, -1.36 | 4, -0.06 |
| 177.1 | Ag | 8, 0.50 | 73, -7.29 | 3, -0.06 | 17, -0.24 |
| 181.6 | Bg | 7, 0.44 | 82, -8.47 | 6, -0.11 | 6, -0.08 |
| 188.3 | Au | 5, 0.36 | 47, -4.75 | 46, -0.91 | 2, -0.03 |
| 195.2 | Bu | 3, 0.23 | 36, -4.60 | 58, -1.22 | 3, -0.05 |
| 202.1 | Bg | 13, 0.97 | 69, -8.05 | 12, -0.26 | 6, -0.09 |
| 211.3 | Bu | 2, 0.13 | 40, -4.43 | 57, -1.26 | 1, -0.02 |
| 222.8 | Au | 6, 0.50 | 68, -8.68 | 26, -0.62 | 0, 0.00 |
| 238.8 | Bu | 7, 0.60 | 75, -10.31 | 16, -0.40 | 3, -0.06 |
| 240.7 | Ag | 10, 0.88 | 81, -11.21 | 8, -0.20 | 1, -0.03 |
| 245.4 | Au | 8, 0.73 | 67, -9.49 | 22, -0.58 | 3, -0.05 |
| 249.1 | Bg | 8, 0.70 | 52, -7.56 | 40, -1.08 | 0, 0.00 |
| 265.6 | Bu | 8, 0.78 | 76, -11.47 | 16, -0.45 | 1, -0.01 |
| 309.4 | Au | 7, 0.77 | 29, -5.26 | 64, -2.11 | 0, 0.00 |
| 360.7 | Bg | 10, 1.39 | 89, -18.47 | 1, -0.03 | 0, 0.00 |
| 369.0 | Ag | 11, 1.44 | 88, -18.80 | 1, -0.05 | 0, 0.00 |
| 396.5 | Ag | 8, 1.24 | 89, -20.42 | 2, -0.09 | 0, 0.00 |
| 428.7 | Bg | 11, 1.75 | 72, -17.76 | 17, -0.76 | 0, 0.00 |
| 431.8 | Au | 5, 0.75 | 73, -18.50 | 22, -1.03 | 0, 0.00 |
| 441.7 | Bu | 8, 1.34 | 64, -16.28 | 28, -1.32 | 0, 0.00 |
| 466.4 | Au | 20, 3.40 | 61, -16.51 | 19, -0.93 | 0, 0.00 |
| 471.4 | Bu | 10, 1.72 | 61, -16.64 | 28, -1.43 | 0, 0.00 |
| 495.1 | Bg | 11, 2.08 | 87, -24.79 | 2, -0.11 | 0, 0.00 |
| 535.0 | Au | 6, 1.23 | 69, -20.87 | 25, -1.42 | 0, 0.00 |
| 557.7 | Ag | 8, 1.61 | 70, -23.29 | 22, -1.31 | 0, 0.00 |
| 585.5 | Bu | 8, 1.73 | 60, -20.78 | 32, -1.99 | 0, 0.00 |
| 610.6 | Bg | 5, 1.07 | 94, -32.74 | 2, -0.12 | 0, 0.00 |
| 618.2 | Ag | 10, 2.31 | 79, -27.38 | 10, -0.67 | 0, 0.00 |
| 630.6 | Bu | 11, 2.40 | 82, -28.89 | 8, -0.52 | 0, 0.00 |
| 637.6 | Au | 4, 0.92 | 87, -31.74 | 9, -0.61 | 0, 0.00 |
| 669.4 | Ag | 21, 4.68 | 79, -31.91 | 0, 0.00 | 0, 0.00 |
| 690.9 | Bg | 35, 7.15 | 59, -27.30 | 6, -0.41 | 0, 0.00 |
| 692.2 | Bu | 33, 7.24 | 60, -26.21 | 8, -0.57 | 0, 0.00 |
| 695.5 | Au | 49, 11.28 | 45, -20.82 | 6, -0.43 | 0, 0.00 |
| 724.6 | Bg | 47, 15.77 | 50, -16.65 | 2, -0.18 | 0, 0.00 |
| 725.7 | Ag | 58, 17.46 | 40, -14.58 | 2, -0.16 | 0, 0.00 |
| 732.4 | Bu | 42, 14.08 | 52, -18.55 | 6, -0.44 | 0, 0.00 |
| 737.8 | Au | 31, 11.05 | 61, -22.34 | 8, -0.65 | 0, 0.00 |
| 920.7 | Ag | 9, 2.80 | 91, -48.67 | 0, -0.02 | 0, 0.00 |
| 922.9 | Bu | 10, 3.07 | 89, -47.82 | 1, -0.12 | 0, 0.00 |
| 930.1 | Bg | 7, 2.21 | 91, -48.87 | 2, -0.22 | 0, 0.00 |
| 933.1 | Au | 7, 2.45 | 89, -48.13 | 3, -0.32 | 0, 0.00 |
| 1148.5 | Bu | 64, 29.19 | 36, -22.40 | 0, -0.01 | 0, 0.00 |
| 1156.9 | Ag | 65, 29.88 | 35, -21.94 | 0, 0.00 | 0, 0.00 |
| 1174.1 | Au | 64, 29.98 | 36, -22.76 | 0, -0.01 | 0, 0.00 |
| 1182.3 | Bg | 65, 30.73 | 34, -22.16 | 0, -0.01 | 0, 0.00 |
| 1341.7 | Au | 73, 38.45 | 27, -20.16 | 0, 0.00 | 0, 0.00 |
| 1346.0 | Bu | 73, 38.49 | 27, -20.35 | 0, 0.00 | 0, 0.00 |
| 1351.7 | Ag | 73, 38.70 | 27, -20.38 | 0, 0.00 | 0, 0.00 |
| 1384.1 | Bg | 72, 39.24 | 28, -21.44 | 0, 0.00 | 0, 0.00 |

For a small change of mass, or a mode that the element dominates, and unless the mode mixes with a near one of its own symmetry, a shift is close to ω[√(1 − s(1 − m/m′)) − 1], where m and m′ are the two masses and s is the element's share of the kinetic energy. That is exact for a diatomic molecule, and for any mode to first order in the change of mass. For the mode at 930 cm⁻¹ (Bg) with ¹⁸O that is 930.1 × [√(1 − 0.910 × 0.1111) − 1] = -48.30 cm⁻¹, against -48.87 from the whole matrix. The shifts are harmonic, and leave out the change of volume and the disorder of a mixture of isotopes.

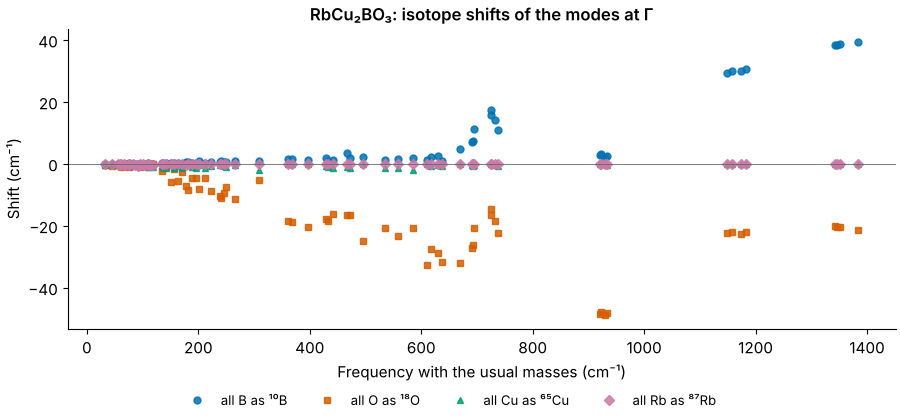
How far each real mode at Γ of polymorph S13 of RbCu2BO3 moves when all atoms of one element are given another isotope's mass.

## The vibrations under pressure: polymorph S13 of RbCu2BO3

The modes are from r²SCAN+rVV10, in our DFT code.

Pressure shortens bonds and usually raises their frequencies, and a mode that falls instead may point to a coming distortion. The elastic constants and the atoms' shifts under strain, from strained cells, gave the cell and the atoms for a small pressure of each sign. Each of those cells then had its force constants calculated as the relaxed one had, by displacements of 0.015 Å in r²SCAN+rVV10, in our DFT code.

### The squeezed cell

Its vectors, as rows in Å, are:

```
 0.0000  -6.1657   0.0000
-7.8804   0.0000   0.0040
-2.0145   0.0000  -9.3716
```

It returned this stress in GPa, positive in tension:

```
-0.2658   0.0000   0.0037
 0.0000  -0.2608   0.0000
 0.0037   0.0000  -0.2666
```

So its pressure is +0.2639 GPa from the relaxed cell's 0.0006, at a volume -1.20% from it. The largest force left on an atom is 2.6 meV/Å. Its displaced cells returned these forces in eV/Å, with the shifts in Å:

```
at rest
B1 0.00115 0.00019 -0.00170
B2 -0.00115 0.00019 0.00170
B3 0.00115 -0.00019 -0.00170
B4 -0.00115 -0.00019 0.00170
O1 0.00248 -0.00045 0.00012
O2 -0.00248 -0.00045 -0.00012
O3 0.00083 0.00031 -0.00010
O4 0.00135 0.00124 -0.00188
O5 -0.00083 0.00031 0.00010
O6 -0.00135 0.00124 0.00188
O7 -0.00083 -0.00031 0.00010
O8 0.00083 -0.00031 -0.00010
O9 -0.00248 0.00045 -0.00012
O10 0.00135 -0.00124 -0.00188
O11 0.00248 0.00045 0.00012
O12 -0.00135 -0.00124 0.00188
Cu1 0.00000 0.00000 0.00000
Cu2 0.00000 0.00000 0.00000
Cu3 0.00086 0.00002 0.00055
Cu4 -0.00086 0.00002 -0.00055
Cu5 0.00000 0.00000 0.00000
Cu6 0.00000 0.00000 0.00000
Cu7 0.00086 -0.00002 0.00055
Cu8 -0.00086 -0.00002 -0.00055
Rb1 -0.00112 0.00051 0.00038
Rb2 0.00112 0.00051 -0.00038
Rb3 -0.00112 -0.00051 0.00038
Rb4 0.00112 -0.00051 -0.00038

B1 moved by 0.00000 -0.01500 0.00000
B1 0.18927 0.53701 0.13582
B2 0.00166 -0.00297 -0.00096
B3 0.00387 -0.00071 -0.00332
B4 -0.00433 -0.00571 -0.00129
O1 0.00168 0.00055 0.00180
O2 0.01466 -0.15574 -0.07339
O3 -0.16242 -0.27718 -0.08792
O4 0.00340 0.00378 -0.00198
O5 -0.00299 0.00213 -0.00149
O6 -0.00444 -0.00039 0.00734
O7 0.00430 0.00420 -0.00252
O8 -0.00024 0.00050 0.00065
O9 -0.00325 0.00056 -0.00073
O10 0.00084 0.00092 -0.00013
O11 0.00110 0.00393 -0.00037
O12 -0.04909 -0.07723 0.02248
Cu1 0.00042 -0.00020 0.00007
Cu2 0.00051 0.00010 -0.00027
Cu3 0.00089 -0.00013 0.00014
Cu4 0.00898 0.00934 -0.01164
Cu5 0.01652 -0.00642 0.00078
Cu6 -0.02207 -0.01082 0.01743
Cu7 -0.00035 -0.00161 0.00112
Cu8 0.00347 -0.00249 0.00021
Rb1 -0.00091 -0.00008 0.00010
Rb2 -0.00050 0.00360 -0.00025
Rb3 -0.00084 -0.02669 0.00182
Rb4 -0.00017 0.00178 -0.00347

B1 moved by 0.00000 0.01500 0.00000
B1 -0.16112 -0.52687 -0.14302
B2 -0.00399 0.00340 0.00434
B3 -0.00160 0.00028 -0.00005
B4 0.00207 0.00533 0.00469
O1 0.00327 -0.00148 -0.00156
O2 -0.02407 0.16323 0.08418
O3 0.14549 0.26080 0.07934
O4 -0.00074 -0.00130 -0.00182
O5 0.00133 -0.00150 0.00177
O6 0.00174 0.00283 -0.00353
O7 -0.00606 -0.00484 0.00282
O8 0.00192 -0.00109 -0.00087
O9 -0.00170 0.00032 0.00043
O10 0.00186 -0.00343 -0.00364
O11 0.00379 -0.00298 0.00058
O12 0.04368 0.07333 -0.01754
Cu1 -0.00040 0.00019 -0.00008
Cu2 -0.00050 -0.00009 0.00029
Cu3 0.00083 0.00018 0.00098
Cu4 -0.01068 -0.00910 0.01046
Cu5 -0.01655 0.00639 -0.00073
Cu6 0.02197 0.01076 -0.01751
Cu7 0.00210 0.00158 0.00000
Cu8 -0.00529 0.00260 -0.00116
Rb1 -0.00133 0.00109 0.00068
Rb2 0.00268 -0.00262 -0.00056
Rb3 -0.00112 0.02576 -0.00119
Rb4 0.00240 -0.00278 0.00269

B1 moved by -0.01500 0.00000 0.00001
B1 0.70639 0.17900 -0.10126
B2 0.00511 -0.00262 -0.00298
B3 -0.01051 -0.00294 0.00635
B4 -0.01120 -0.00340 0.00262
O1 -0.00167 -0.00099 0.00171
O2 -0.07996 0.02734 0.02543
O3 -0.20692 -0.16478 -0.05910
O4 0.00671 0.00195 -0.00311
O5 -0.00781 0.00397 0.00077
O6 0.00870 0.00147 -0.00422
O7 0.00857 0.00315 -0.00115
O8 0.00571 0.00022 -0.00333
O9 0.00466 0.00260 -0.01122
O10 -0.00163 0.00028 0.00257
O11 0.00846 0.00109 -0.00146
O12 -0.35602 -0.04298 0.10035
Cu1 0.00103 -0.00136 0.00051
Cu2 0.00140 0.00079 0.00142
Cu3 0.00169 -0.00008 0.00157
Cu4 -0.01052 -0.00008 0.01393
Cu5 -0.01577 0.01384 0.00715
Cu6 -0.02915 -0.01648 0.01090
Cu7 -0.00034 -0.00149 -0.00034
Cu8 -0.01893 0.00570 0.02897
Rb1 -0.00262 0.00085 0.00328
Rb2 -0.00774 -0.00110 -0.01061
Rb3 0.00545 -0.00401 -0.00098
Rb4 -0.00310 0.00005 -0.00778

B1 moved by 0.01500 0.00000 -0.00001
B1 -0.73658 -0.17142 0.11918
B2 -0.00743 0.00303 0.00641
B3 0.01288 0.00253 -0.00977
B4 0.00894 0.00300 0.00077
O1 0.00664 0.00010 -0.00150
O2 0.07540 -0.02745 -0.02451
O3 0.20158 0.15128 0.05369
O4 -0.00401 0.00052 -0.00067
O5 0.00615 -0.00337 -0.00057
O6 -0.01149 0.00098 0.00806
O7 -0.01036 -0.00373 0.00141
O8 -0.00408 -0.00082 0.00309
O9 -0.00964 -0.00182 0.01088
O10 0.00435 -0.00277 -0.00636
O11 -0.00361 -0.00020 0.00172
O12 0.39223 0.04659 -0.11404
Cu1 -0.00103 0.00134 -0.00047
Cu2 -0.00140 -0.00078 -0.00139
Cu3 0.00002 0.00012 -0.00045
Cu4 0.00896 0.00024 -0.01505
Cu5 0.01578 -0.01366 -0.00715
Cu6 0.02904 0.01607 -0.01072
Cu7 0.00207 0.00146 0.00144
Cu8 0.01761 -0.00541 -0.03021
Rb1 0.00040 0.00016 -0.00252
Rb2 0.01011 0.00213 0.01005
Rb3 -0.00784 0.00296 0.00176
Rb4 0.00530 -0.00106 0.00693

B1 moved by -0.00315 0.00000 -0.01467
B1 0.04983 0.17085 0.37213
B2 -0.00446 0.00221 0.00068
B3 0.00655 0.00082 -0.00555
B4 -0.00233 -0.00379 -0.00026
O1 0.00324 -0.00132 0.00243
O2 -0.00318 -0.07233 -0.13867
O3 -0.09254 -0.10807 -0.12110
O4 0.00265 0.00271 -0.00110
O5 0.00036 -0.00272 0.00323
O6 -0.00495 0.00070 0.00770
O7 0.00309 0.00098 -0.00170
O8 -0.00147 0.00014 0.00192
O9 -0.00483 -0.00178 0.00241
O10 0.00316 -0.00069 -0.00265
O11 -0.00077 0.00203 -0.00046
O12 0.02860 0.00711 -0.09018
Cu1 0.00159 -0.00006 -0.00203
Cu2 0.00021 -0.00015 -0.00087
Cu3 0.00110 -0.00033 -0.00079
Cu4 0.00730 0.00083 -0.01925
Cu5 0.01629 -0.00119 0.00296
Cu6 -0.00818 0.00380 0.00852
Cu7 0.00002 -0.00060 0.00164
Cu8 0.01213 0.00184 -0.01279
Rb1 -0.00061 -0.00003 -0.00103
Rb2 -0.00776 0.00054 -0.00448
Rb3 0.00013 -0.00086 0.00621
Rb4 -0.00519 -0.00063 -0.00695

B1 moved by 0.00315 0.00000 0.01467
B1 -0.03851 -0.17503 -0.38611
B2 0.00208 -0.00179 0.00272
B3 -0.00429 -0.00123 0.00217
B4 0.00010 0.00341 0.00363
O1 0.00173 0.00040 -0.00218
O2 -0.00619 0.08064 0.14532
O3 0.09122 0.10444 0.12247
O4 0.00002 -0.00024 -0.00262
O5 -0.00201 0.00326 -0.00298
O6 0.00226 0.00178 -0.00386
O7 -0.00486 -0.00158 0.00202
O8 0.00315 -0.00075 -0.00214
O9 -0.00011 0.00268 -0.00275
O10 -0.00041 -0.00180 -0.00114
O11 0.00565 -0.00111 0.00067
O12 -0.03323 -0.00989 0.09594
Cu1 -0.00158 0.00006 0.00201
Cu2 -0.00020 0.00016 0.00088
Cu3 0.00063 0.00037 0.00187
Cu4 -0.00915 -0.00079 0.01812
Cu5 -0.01608 0.00121 -0.00286
Cu6 0.00836 -0.00383 -0.00881
Cu7 0.00171 0.00054 -0.00049
Cu8 -0.01378 -0.00188 0.01187
Rb1 -0.00163 0.00104 0.00178
Rb2 0.01023 0.00049 0.00379
Rb3 -0.00238 -0.00018 -0.00538
Rb4 0.00726 -0.00038 0.00606

O1 moved by 0.00000 -0.01500 0.00000
B1 0.00059 0.00121 -0.00248
B2 -0.03082 -0.16320 0.09116
B3 0.00050 0.00325 -0.00317
B4 0.00110 -0.00008 -0.00109
O1 0.06176 0.27282 -0.12448
O2 -0.00208 -0.00091 0.00076
O3 0.00100 0.00069 -0.00064
O4 0.00049 0.01008 0.00266
O5 0.01284 -0.05556 0.05341
O6 0.00007 -0.00011 0.00320
O7 -0.00173 -0.00023 0.00111
O8 0.00173 -0.00244 -0.00016
O9 -0.00468 0.00410 -0.00020
O10 -0.02605 0.00290 0.02622
O11 0.00121 0.00068 0.00231
O12 -0.00037 -0.00230 0.00163
Cu1 -0.00230 -0.00350 0.00633
Cu2 -0.03680 -0.03096 -0.00316
Cu3 0.01951 -0.03436 -0.04338
Cu4 -0.00075 0.00006 -0.00172
Cu5 0.00001 0.00006 -0.00040
Cu6 0.00008 -0.00016 -0.00023
Cu7 0.00288 0.00162 -0.00331
Cu8 -0.00284 -0.00009 -0.00114
Rb1 -0.00006 -0.00097 0.00165
Rb2 0.00166 0.00109 -0.00151
Rb3 -0.00222 -0.00153 -0.00120
Rb4 0.00524 -0.00219 -0.00218

O1 moved by 0.00000 0.01500 0.00000
B1 0.00168 -0.00082 -0.00095
B2 0.02401 0.15578 -0.07714
B3 0.00180 -0.00366 -0.00024
B4 -0.00332 -0.00031 0.00443
O1 -0.05370 -0.26592 0.11233
O2 -0.00288 0.00001 -0.00097
O3 0.00069 -0.00008 0.00046
O4 0.00222 -0.00750 -0.00648
O5 -0.01396 0.05486 -0.05139
O6 -0.00280 0.00260 0.00054
O7 0.00002 -0.00040 -0.00088
O8 -0.00005 0.00185 -0.00006
O9 -0.00002 -0.00329 0.00004
O10 0.02872 -0.00497 -0.02998
O11 0.00372 0.00022 -0.00203
O12 -0.00231 -0.00020 0.00212
Cu1 0.00225 0.00347 -0.00625
Cu2 0.03751 0.03107 0.00309
Cu3 -0.01764 0.03498 0.04423
Cu4 -0.00098 -0.00002 0.00062
Cu5 -0.00001 -0.00007 0.00039
Cu6 -0.00007 0.00017 0.00022
Cu7 -0.00114 -0.00162 0.00442
Cu8 0.00109 0.00003 0.00002
Rb1 -0.00217 0.00196 -0.00087
Rb2 0.00057 -0.00009 0.00075
Rb3 -0.00003 0.00051 0.00195
Rb4 -0.00320 0.00145 0.00165

O1 moved by -0.01500 0.00000 0.00001
B1 -0.00301 -0.00059 -0.00002
B2 -0.07868 -0.01962 0.02050
B3 0.00718 0.00112 -0.00623
B4 0.00599 -0.00098 -0.00226
O1 0.26936 0.05536 -0.12045
O2 -0.00046 -0.00085 -0.00085
O3 0.00358 0.00161 0.00012
O4 0.00276 0.00357 0.00496
O5 0.02296 0.01218 -0.01038
O6 -0.00702 0.00229 0.00277
O7 -0.00327 -0.00057 0.00077
O8 -0.00293 0.00026 0.00144
O9 -0.00306 -0.00173 0.00486
O10 -0.05037 -0.03434 0.06722
O11 -0.00028 0.00170 0.00437
O12 0.00132 -0.00137 -0.00102
Cu1 -0.00297 0.00544 -0.00045
Cu2 -0.12847 -0.04455 -0.02146
Cu3 -0.03298 0.02224 0.06181
Cu4 -0.00137 -0.00029 -0.00017
Cu5 -0.00017 0.00011 -0.00037
Cu6 -0.00013 -0.00028 -0.00026
Cu7 0.00306 0.00036 -0.00770
Cu8 -0.00217 -0.00180 -0.00202
Rb1 0.00299 0.00119 0.00340
Rb2 0.00166 0.00037 -0.00098
Rb3 -0.00132 -0.00061 0.00126
Rb4 -0.00221 -0.00023 0.00112

O1 moved by 0.01500 0.00000 -0.00001
B1 0.00531 0.00099 -0.00336
B2 0.07671 0.01907 -0.01601
B3 -0.00488 -0.00156 0.00294
B4 -0.00831 0.00057 0.00565
O1 -0.27453 -0.06028 0.11842
O2 -0.00451 -0.00005 0.00060
O3 -0.00191 -0.00100 -0.00036
O4 -0.00008 -0.00116 -0.00895
O5 -0.02494 -0.01092 0.01016
O6 0.00434 0.00023 0.00095
O7 0.00158 -0.00004 -0.00056
O8 0.00459 -0.00086 -0.00167
O9 -0.00162 0.00293 -0.00506
O10 0.05235 0.03130 -0.06967
O11 0.00524 -0.00082 -0.00411
O12 -0.00404 -0.00110 0.00478
Cu1 0.00304 -0.00547 0.00036
Cu2 0.13965 0.04920 0.02280
Cu3 0.03428 -0.02227 -0.06166
Cu4 -0.00036 0.00033 -0.00092
Cu5 0.00017 -0.00011 0.00036
Cu6 0.00012 0.00028 0.00026
Cu7 -0.00135 -0.00040 0.00887
Cu8 0.00047 0.00175 0.00091
Rb1 -0.00537 -0.00021 -0.00266
Rb2 0.00058 0.00063 0.00022
Rb3 -0.00089 -0.00039 -0.00047
Rb4 0.00437 -0.00065 -0.00179

O1 moved by -0.00315 0.00000 -0.01467
B1 0.00182 0.00166 0.00062
B2 0.00498 0.06901 -0.13855
B3 0.00087 0.00057 -0.00290
B4 -0.01047 -0.00093 0.00578
O1 -0.05722 -0.09752 0.31843
O2 -0.00276 -0.00138 -0.00219
O3 0.00023 -0.00055 -0.00288
O4 0.01514 -0.00248 -0.00743
O5 -0.00877 0.05829 -0.01411
O6 -0.00287 0.00183 0.00362
O7 0.00250 0.00062 -0.00168
O8 0.00048 -0.00133 0.00126
O9 0.00230 -0.00010 0.00915
O10 0.04753 0.02129 -0.02065
O11 0.00606 -0.00142 -0.00573
O12 -0.00172 -0.00108 0.00099
Cu1 0.00630 -0.00077 -0.00454
Cu2 -0.03863 -0.00824 -0.02137
Cu3 0.03651 -0.03485 -0.12329
Cu4 -0.00099 -0.00013 -0.00008
Cu5 -0.00019 -0.00008 0.00076
Cu6 -0.00124 0.00002 0.00129
Cu7 -0.00044 0.00035 0.00803
Cu8 -0.00216 -0.00157 -0.00298
Rb1 -0.00035 0.00123 -0.00185
Rb2 0.00029 0.00029 0.00099
Rb3 0.00051 -0.00045 0.00373
Rb4 0.00231 -0.00226 -0.00441

O1 moved by 0.00315 0.00000 0.01467
B1 0.00042 -0.00129 -0.00401
B2 -0.01115 -0.07684 0.14826
B3 0.00145 -0.00093 -0.00051
B4 0.00812 0.00053 -0.00237
O1 0.06202 0.10957 -0.31522
O2 -0.00220 0.00048 0.00196
O3 0.00147 0.00117 0.00269
O4 -0.01212 0.00477 0.00327
O5 0.00717 -0.05883 0.01413
O6 0.00016 0.00066 0.00014
O7 -0.00416 -0.00122 0.00189
O8 0.00123 0.00069 -0.00147
O9 -0.00711 0.00111 -0.00939
O10 -0.04544 -0.02399 0.01646
O11 -0.00106 0.00230 0.00593
O12 -0.00095 -0.00141 0.00273
Cu1 -0.00641 0.00084 0.00451
Cu2 0.03857 0.00809 0.02078
Cu3 -0.03043 0.03168 0.11682
Cu4 -0.00073 0.00017 -0.00102
Cu5 0.00019 0.00008 -0.00076
Cu6 0.00124 -0.00002 -0.00130
Cu7 0.00218 -0.00037 -0.00692
Cu8 0.00042 0.00152 0.00185
Rb1 -0.00193 -0.00024 0.00260
Rb2 0.00194 0.00072 -0.00175
Rb3 -0.00276 -0.00054 -0.00297
Rb4 -0.00012 0.00131 0.00367

O3 moved by 0.00000 -0.01500 0.00000
B1 -0.14778 -0.26044 -0.07246
B2 -0.00481 0.00201 0.00557
B3 0.00061 0.00060 -0.00204
B4 0.00228 0.00431 0.00225
O1 0.00379 -0.00005 -0.00105
O2 -0.01381 -0.05503 -0.05660
O3 0.24965 0.36934 0.09305
O4 -0.00068 -0.00052 -0.00039
O5 0.00086 -0.00243 -0.00042
O6 -0.00044 0.00178 0.00183
O7 -0.00857 0.00461 0.00449
O8 0.00111 -0.00102 -0.00001
O9 -0.00274 0.00053 0.00088
O10 0.00265 -0.00275 -0.00558
O11 0.00193 -0.00169 0.00128
O12 -0.05427 -0.01214 0.00417
Cu1 -0.00065 0.00037 -0.00003
Cu2 -0.00050 -0.00029 -0.00012
Cu3 0.00091 0.00005 0.00021
Cu4 -0.00589 -0.00454 0.00354
Cu5 -0.00580 -0.00045 -0.00123
Cu6 -0.03052 -0.03307 0.02756
Cu7 -0.00001 -0.00041 -0.00016
Cu8 0.00111 -0.00131 -0.00569
Rb1 -0.00114 0.00081 0.00018
Rb2 0.00306 -0.00032 0.00060
Rb3 0.00732 -0.00519 -0.00175
Rb4 0.00233 -0.00279 0.00192

O3 moved by 0.00000 0.01500 0.00000
B1 0.16858 0.27757 0.07724
B2 0.00253 -0.00163 -0.00213
B3 0.00166 -0.00099 -0.00135
B4 -0.00460 -0.00473 0.00111
O1 0.00118 -0.00083 0.00127
O2 0.00936 0.05538 0.05823
O3 -0.26807 -0.38644 -0.10325
O4 0.00342 0.00301 -0.00335
O5 -0.00254 0.00303 0.00061
O6 -0.00226 0.00070 0.00193
O7 0.00675 -0.00507 -0.00408
O8 0.00058 0.00040 -0.00020
O9 -0.00222 0.00037 -0.00111
O10 0.00002 0.00024 0.00177
O11 0.00305 0.00260 -0.00103
O12 0.05216 0.00928 -0.00027
Cu1 0.00064 -0.00036 0.00003
Cu2 0.00050 0.00028 0.00012
Cu3 0.00081 0.00000 0.00089
Cu4 0.00426 0.00464 -0.00472
Cu5 0.00586 0.00045 0.00123
Cu6 0.03053 0.03341 -0.02776
Cu7 0.00176 0.00039 0.00126
Cu8 -0.00285 0.00128 0.00460
Rb1 -0.00110 0.00020 0.00059
Rb2 -0.00084 0.00134 -0.00137
Rb3 -0.00906 0.00371 0.00247
Rb4 -0.00010 0.00176 -0.00273

O3 moved by -0.01500 0.00000 0.00001
B1 -0.19948 -0.14638 -0.04897
B2 -0.00816 0.00235 0.00440
B3 0.00604 0.00089 -0.00511
B4 0.00838 0.00502 0.00377
O1 0.00523 -0.00029 -0.00110
O2 0.02132 -0.01416 -0.01374
O3 0.39125 0.25297 -0.03559
O4 -0.00472 0.00022 -0.00205
O5 0.00373 -0.00140 0.00126
O6 -0.00501 0.00125 0.00337
O7 -0.00605 -0.00809 0.00546
O8 -0.00127 -0.00057 0.00133
O9 -0.00490 -0.00043 0.00380
O10 0.00444 -0.00299 -0.00588
O11 -0.00129 -0.00043 0.00054
O12 -0.07999 -0.05791 0.00929
Cu1 -0.00009 0.00057 -0.00054
Cu2 -0.00076 -0.00034 -0.00055
Cu3 0.00055 0.00007 0.00013
Cu4 -0.00164 -0.00092 0.00124
Cu5 -0.00327 0.00060 -0.00034
Cu6 -0.11857 -0.03456 0.09163
Cu7 0.00005 -0.00116 0.00028
Cu8 0.00279 -0.00275 -0.01180
Rb1 -0.00073 0.00056 -0.00079
Rb2 0.00434 0.00048 0.00239
Rb3 -0.00912 0.00592 0.00159
Rb4 -0.00305 0.00150 -0.00403

O3 moved by 0.01500 0.00000 -0.00001
B1 0.20901 0.16122 0.05117
B2 0.00579 -0.00197 -0.00102
B3 -0.00376 -0.00127 0.00171
B4 -0.01055 -0.00534 -0.00030
O1 -0.00025 -0.00060 0.00135
O2 -0.02657 0.01258 0.01284
O3 -0.39267 -0.26452 0.02389
O4 0.00734 0.00226 -0.00169
O5 -0.00540 0.00201 -0.00102
O6 0.00233 0.00125 0.00039
O7 0.00409 0.00723 -0.00487
O8 0.00295 -0.00004 -0.00154
O9 -0.00005 0.00132 -0.00405
O10 -0.00172 0.00048 0.00207
O11 0.00623 0.00134 -0.00031
O12 0.07929 0.05719 -0.00586
Cu1 0.00011 -0.00057 0.00053
Cu2 0.00077 0.00034 0.00055
Cu3 0.00119 -0.00002 0.00096
Cu4 -0.00015 0.00088 -0.00231
Cu5 0.00320 -0.00061 0.00031
Cu6 0.11294 0.03173 -0.08497
Cu7 0.00168 0.00112 0.00084
Cu8 -0.00451 0.00279 0.01077
Rb1 -0.00152 0.00045 0.00155
Rb2 -0.00209 0.00051 -0.00319
Rb3 0.00714 -0.00731 -0.00083
Rb4 0.00518 -0.00242 0.00302

O3 moved by -0.00315 0.00000 -0.01467
B1 -0.09564 -0.11171 -0.12306
B2 -0.00197 0.00226 0.00525
B3 -0.00095 -0.00071 0.00029
B4 -0.00043 -0.00173 0.00055
O1 0.00330 -0.00096 -0.00301
O2 -0.00754 -0.05388 -0.01491
O3 0.05477 0.14834 0.19326
O4 0.00159 0.00184 -0.00302
O5 0.00125 0.00045 -0.00057
O6 -0.00002 0.00150 -0.00326
O7 0.00306 0.00226 0.00784
O8 0.00180 -0.00045 -0.00118
O9 -0.00235 0.00124 -0.00121
O10 0.00012 -0.00360 -0.00295
O11 0.00322 0.00031 0.00124
O12 -0.00874 -0.00665 0.02884
Cu1 -0.00120 0.00034 0.00106
Cu2 -0.00063 -0.00012 0.00033
Cu3 0.00004 0.00051 0.00239
Cu4 -0.00295 -0.00391 0.00091
Cu5 -0.00484 0.00004 -0.00149
Cu6 0.06045 0.02017 -0.07785
Cu7 0.00175 0.00037 -0.00170
Cu8 -0.00008 -0.00125 -0.00281
Rb1 -0.00099 0.00076 0.00230
Rb2 0.00260 0.00060 0.00092
Rb3 -0.00258 0.00141 -0.00236
Rb4 -0.00302 0.00260 -0.00581

O3 moved by 0.00315 0.00000 0.01467
B1 0.10050 0.11621 0.11787
B2 -0.00034 -0.00184 -0.00182
B3 0.00326 0.00032 -0.00368
B4 -0.00191 0.00132 0.00287
O1 0.00167 0.00005 0.00318
O2 0.00248 0.05420 0.01460
O3 -0.05202 -0.15202 -0.19171
O4 0.00113 0.00064 -0.00075
O5 -0.00289 0.00016 0.00078
O6 -0.00269 0.00098 0.00695
O7 -0.00492 -0.00290 -0.00766
O8 -0.00012 -0.00015 0.00095
O9 -0.00263 -0.00034 0.00098
O10 0.00255 0.00107 -0.00084
O11 0.00175 0.00059 -0.00101
O12 0.00564 0.00381 -0.02512
Cu1 0.00118 -0.00033 -0.00105
Cu2 0.00062 0.00012 -0.00033
Cu3 0.00168 -0.00045 -0.00126
Cu4 0.00119 0.00396 -0.00197
Cu5 0.00490 -0.00003 0.00147
Cu6 -0.06295 -0.02107 0.07867
Cu7 0.00003 -0.00039 0.00277
Cu8 -0.00164 0.00120 0.00164
Rb1 -0.00123 0.00025 -0.00151
Rb2 -0.00037 0.00041 -0.00167
Rb3 0.00030 -0.00239 0.00310
Rb4 0.00485 -0.00334 0.00452

O4 moved by 0.00000 -0.01500 0.00000
B1 0.00188 0.00274 -0.00034
B2 -0.00136 -0.00141 0.00228
B3 -0.00040 0.00200 -0.00194
B4 -0.04701 -0.07628 0.02038
O1 0.00482 0.00840 -0.00398
O2 -0.00353 -0.00181 -0.00050
O3 -0.00020 -0.00147 0.00072
O4 0.05538 0.11684 0.05751
O5 -0.00084 0.00085 -0.00015
O6 -0.00074 0.00049 0.00149
O7 -0.05817 -0.01123 0.00711
O8 0.00260 -0.00181 0.00193
O9 -0.00261 -0.00061 0.00008
O10 0.00230 -0.00057 -0.00355
O11 0.03518 0.00456 -0.03003
O12 -0.00195 -0.00256 0.00102
Cu1 0.00083 -0.00041 0.00017
Cu2 -0.00032 -0.00001 -0.00038
Cu3 0.01458 -0.03072 -0.04832
Cu4 -0.00042 0.00040 -0.00088
Cu5 -0.00116 0.00046 -0.00128
Cu6 0.00182 0.00221 -0.00498
Cu7 0.00029 -0.00181 0.00279
Cu8 -0.00085 0.00020 -0.00032
Rb1 -0.00108 -0.00013 0.00089
Rb2 0.00099 -0.00612 0.00023
Rb3 -0.00100 -0.00191 0.00041
Rb4 0.00097 -0.00029 -0.00036

O4 moved by 0.00000 0.01500 0.00000
B1 0.00046 -0.00233 -0.00305
B2 -0.00087 0.00182 0.00107
B3 0.00266 -0.00235 -0.00146
B4 0.04228 0.07430 -0.01620
O1 0.00010 -0.00918 0.00445
O2 -0.00147 0.00090 0.00025
O3 0.00184 0.00206 -0.00094
O4 -0.05065 -0.11035 -0.06190
O5 -0.00085 -0.00023 0.00039
O6 -0.00195 0.00199 0.00225
O7 0.05690 0.01020 -0.00693
O8 -0.00087 0.00118 -0.00210
O9 -0.00235 0.00149 -0.00032
O10 0.00035 -0.00192 -0.00019
O11 -0.03041 -0.00331 0.03038
O12 -0.00078 0.00008 0.00271
Cu1 -0.00083 0.00042 -0.00020
Cu2 0.00029 -0.00002 0.00037
Cu3 -0.01288 0.02927 0.04899
Cu4 -0.00130 -0.00034 -0.00022
Cu5 0.00123 -0.00048 0.00128
Cu6 -0.00173 -0.00221 0.00495
Cu7 0.00148 0.00180 -0.00174
Cu8 -0.00088 -0.00024 -0.00078
Rb1 -0.00113 0.00113 -0.00011
Rb2 0.00131 0.00613 -0.00094
Rb3 -0.00123 0.00090 0.00041
Rb4 0.00127 -0.00072 -0.00042

O4 moved by -0.01500 0.00000 0.00001
B1 0.00644 0.00225 -0.00148
B2 0.00891 0.00328 -0.00411
B3 -0.00180 0.00030 0.00074
B4 -0.35602 -0.04355 0.10543
O1 0.00398 -0.00123 0.01382
O2 -0.00813 -0.00190 -0.00047
O3 -0.00513 -0.00173 0.00139
O4 0.51733 0.05072 -0.23245
O5 -0.00448 -0.00060 0.00225
O6 0.00026 0.00064 -0.00095
O7 -0.07960 -0.05273 0.00969
O8 0.00389 -0.00162 -0.00201
O9 0.00018 0.00141 -0.00108
O10 -0.00562 -0.00221 0.00337
O11 -0.04844 0.02748 0.05802
O12 -0.00391 -0.00182 0.00297
Cu1 -0.00101 0.00112 0.00020
Cu2 -0.00131 -0.00066 -0.00077
Cu3 -0.03980 0.01595 0.06202
Cu4 -0.00018 0.00091 -0.00038
Cu5 0.00732 -0.00274 0.00116
Cu6 0.00947 0.00242 -0.00772
Cu7 0.00434 0.00335 -0.00666
Cu8 -0.00128 0.00013 -0.00121
Rb1 0.00170 0.00018 0.00306
Rb2 -0.00522 0.00148 0.00174
Rb3 -0.00405 -0.00003 -0.00428
Rb4 0.00217 -0.00082 -0.00230

O4 moved by 0.01500 0.00000 -0.00001
B1 -0.00428 -0.00189 -0.00187
B2 -0.01129 -0.00291 0.00761
B3 0.00418 -0.00072 -0.00419
B4 0.39223 0.04950 -0.11918
O1 0.00114 0.00051 -0.01345
O2 0.00323 0.00097 0.00020
O3 0.00692 0.00237 -0.00167
O4 -0.55633 -0.05552 0.24685
O5 0.00285 0.00122 -0.00207
O6 -0.00302 0.00185 0.00476
O7 0.07968 0.05373 -0.00981
O8 -0.00227 0.00103 0.00180
O9 -0.00519 -0.00052 0.00086
O10 0.00842 -0.00026 -0.00723
O11 0.05429 -0.02732 -0.05919
O12 0.00128 -0.00066 0.00076
Cu1 0.00100 -0.00112 -0.00021
Cu2 0.00130 0.00066 0.00078
Cu3 0.04204 -0.01603 -0.06015
Cu4 -0.00154 -0.00087 -0.00075
Cu5 -0.00737 0.00275 -0.00118
Cu6 -0.00958 -0.00241 0.00781
Cu7 -0.00265 -0.00345 0.00783
Cu8 -0.00044 -0.00017 0.00012
Rb1 -0.00393 0.00083 -0.00234
Rb2 0.00749 -0.00040 -0.00254
Rb3 0.00179 -0.00099 0.00489
Rb4 0.00005 -0.00018 0.00156

O4 moved by -0.00315 0.00000 -0.01467
B1 0.00111 0.00056 -0.00065
B2 -0.00498 -0.00444 0.00751
B3 0.00487 -0.00180 -0.00286
B4 0.02359 0.00947 -0.08942
O1 0.00939 0.00388 -0.00364
O2 -0.00279 -0.00206 0.00138
O3 -0.00064 0.00131 -0.00087
O4 -0.11526 0.06932 0.27975
O5 -0.00018 0.00016 -0.00487
O6 -0.00379 0.00148 0.00382
O7 -0.01056 -0.00947 0.02755
O8 -0.00237 0.00299 -0.00073
O9 -0.00473 0.00042 -0.00059
O10 0.00501 0.00018 -0.00690
O11 0.05879 -0.02143 -0.02025
O12 -0.00083 -0.00220 -0.00159
Cu1 -0.00090 0.00062 -0.00085
Cu2 -0.00083 -0.00119 -0.00074
Cu3 0.05168 -0.04725 -0.17581
Cu4 0.00011 0.00043 -0.00238
Cu5 -0.00351 0.00088 -0.00190
Cu6 0.00155 -0.00132 -0.00065
Cu7 0.00022 -0.00201 0.00499
Cu8 -0.00131 0.00037 0.00260
Rb1 -0.00015 0.00052 0.00018
Rb2 0.00036 0.00065 -0.00486
Rb3 -0.00458 -0.00007 -0.00955
Rb4 0.00073 -0.00001 0.00133

O4 moved by 0.00315 0.00000 0.01467
B1 0.00125 -0.00016 -0.00277
B2 0.00277 0.00490 -0.00417
B3 -0.00262 0.00141 -0.00050
B4 -0.02824 -0.01015 0.09456
O1 -0.00480 -0.00469 0.00425
O2 -0.00217 0.00115 -0.00158
O3 0.00225 -0.00071 0.00069
O4 0.12715 -0.06984 -0.29696
O5 -0.00154 0.00044 0.00507
O6 0.00111 0.00100 -0.00011
O7 0.00807 0.00855 -0.02732
O8 0.00411 -0.00365 0.00051
O9 -0.00020 0.00049 0.00034
O10 -0.00240 -0.00269 0.00321
O11 -0.05342 0.02200 0.02098
O12 -0.00189 -0.00029 0.00537
Cu1 0.00089 -0.00062 0.00086
Cu2 0.00082 0.00118 0.00071
Cu3 -0.05567 0.05104 0.18883
Cu4 -0.00184 -0.00037 0.00128
Cu5 0.00358 -0.00092 0.00189
Cu6 -0.00145 0.00136 0.00053
Cu7 0.00155 0.00199 -0.00396
Cu8 -0.00043 -0.00042 -0.00372
Rb1 -0.00208 0.00048 0.00061
Rb2 0.00183 0.00043 0.00409
Rb3 0.00185 -0.00091 0.00939
Rb4 0.00151 -0.00100 -0.00212

Cu1 moved by 0.00000 -0.01500 0.00000
B1 -0.00023 0.00000 -0.00147
B2 0.01506 -0.01084 -0.00552
B3 0.01748 -0.01074 -0.00928
B4 -0.00246 -0.00039 0.00192
O1 0.00788 -0.00384 -0.00196
O2 -0.00219 -0.00062 -0.00020
O3 0.00142 0.00067 0.00011
O4 0.00245 0.00083 -0.00146
O5 0.03192 -0.03309 -0.02780
O6 -0.00368 0.00340 0.00380
O7 -0.00028 0.00006 0.00032
O8 0.03427 -0.03338 -0.02859
O9 0.00303 -0.00313 -0.00204
O10 -0.00115 0.00103 -0.00002
O11 0.00275 0.00029 0.00004
O12 -0.00020 -0.00166 0.00224
Cu1 -0.09647 0.08811 0.06915
Cu2 -0.00723 0.00490 -0.00049
Cu3 -0.00028 -0.00028 0.00319
Cu4 -0.00041 0.00015 -0.00117
Cu5 0.00006 -0.00005 -0.00003
Cu6 0.00000 0.00000 -0.00010
Cu7 0.00133 0.00010 -0.00009
Cu8 -0.00194 -0.00047 0.00225
Rb1 -0.00102 0.00062 0.00075
Rb2 0.00047 -0.00014 -0.00214
Rb3 -0.00179 -0.00117 -0.00139
Rb4 0.00120 -0.00036 -0.00001

Cu1 moved by -0.01500 0.00000 0.00001
B1 0.00216 0.00061 -0.00030
B2 -0.03044 0.02234 -0.00040
B3 -0.02777 0.02171 -0.00401
B4 -0.00011 0.00022 0.00310
O1 -0.00050 -0.00263 0.00727
O2 -0.00261 -0.00053 -0.00136
O3 0.00074 -0.00034 -0.00130
O4 0.00034 0.00207 -0.00256
O5 -0.11957 0.03238 0.09184
O6 0.00821 -0.00055 0.00139
O7 -0.00095 -0.00095 -0.00109
O8 -0.11194 0.02877 0.08433
O9 -0.00550 -0.00192 0.00702
O10 0.01085 -0.00300 -0.00242
O11 0.00235 0.00037 -0.00112
O12 -0.00235 -0.00041 0.00117
Cu1 0.28089 -0.09658 -0.18341
Cu2 0.00193 0.00646 -0.00052
Cu3 0.00114 -0.00202 -0.00286
Cu4 -0.00158 -0.00021 0.00156
Cu5 -0.00015 0.00000 0.00034
Cu6 -0.00066 0.00000 0.00076
Cu7 0.00015 -0.00027 0.00266
Cu8 -0.00054 -0.00212 -0.00388
Rb1 -0.00462 -0.00167 0.00045
Rb2 0.00260 0.00099 0.00144
Rb3 0.00035 -0.00002 0.00220
Rb4 -0.00245 -0.00271 -0.00029

Cu1 moved by -0.00315 0.00000 -0.01467
B1 0.00182 0.00035 -0.00352
B2 0.00341 -0.01239 0.00772
B3 0.00550 -0.01251 0.00414
B4 -0.00042 -0.00004 -0.00014
O1 0.00152 0.00524 -0.00290
O2 -0.00275 -0.00025 0.00096
O3 0.00031 0.00015 0.00081
O4 0.00132 0.00161 -0.00293
O5 0.05941 -0.01975 -0.07758
O6 -0.00687 0.00570 0.00284
O7 -0.00139 -0.00047 0.00102
O8 0.06443 -0.02152 -0.07903
O9 -0.00356 0.00610 -0.00298
O10 -0.00431 0.00326 -0.00097
O11 0.00220 0.00066 0.00121
O12 -0.00134 -0.00089 0.00084
Cu1 -0.12010 0.04734 0.16183
Cu2 -0.00210 0.00085 -0.00053
Cu3 0.00047 -0.00157 0.00050
Cu4 -0.00008 0.00035 -0.00165
Cu5 0.00014 -0.00007 -0.00017
Cu6 0.00061 0.00010 -0.00040
Cu7 0.00166 0.00030 -0.00056
Cu8 -0.00115 -0.00178 -0.00046
Rb1 0.00035 0.00155 0.00079
Rb2 0.00031 -0.00096 -0.00486
Rb3 -0.00194 -0.00192 -0.00399
Rb4 0.00259 0.00056 0.00001

Cu2 moved by 0.00000 -0.01500 0.00000
B1 0.00193 0.00029 -0.00203
B2 -0.01502 -0.00600 0.00576
B3 -0.01247 -0.00680 0.00261
B4 -0.00036 -0.00010 0.00136
O1 -0.04515 -0.03152 0.00172
O2 -0.00259 -0.00039 -0.00002
O3 0.00051 0.00002 -0.00016
O4 0.00069 0.00125 -0.00295
O5 -0.00142 -0.00023 0.00024
O6 0.00142 0.00174 0.00030
O7 -0.00118 -0.00059 0.00006
O8 0.00021 -0.00067 -0.00005
O9 -0.04845 -0.03050 0.00169
O10 0.00406 -0.00080 -0.00332
O11 0.00237 0.00051 0.00022
O12 -0.00201 -0.00123 0.00081
Cu1 0.00646 0.00490 -0.00052
Cu2 0.12585 0.09468 0.03481
Cu3 -0.00680 -0.01160 -0.02143
Cu4 -0.00111 0.00010 -0.00005
Cu5 -0.00004 0.00003 -0.00001
Cu6 0.00000 -0.00005 0.00007
Cu7 0.00063 0.00006 0.00104
Cu8 -0.00817 -0.01161 -0.02209
Rb1 -0.00116 0.00026 0.00012
Rb2 0.00151 0.00003 0.00083
Rb3 -0.00072 -0.00098 0.00163
Rb4 0.00103 -0.00079 -0.00067

Cu2 moved by -0.01500 0.00000 0.00001
B1 0.00256 0.00070 -0.00179
B2 -0.01704 -0.01644 0.02172
B3 -0.01450 -0.01663 0.01817
B4 0.00024 0.00031 0.00161
O1 -0.13724 -0.04022 -0.01137
O2 -0.00265 -0.00046 -0.00027
O3 0.00007 -0.00019 -0.00058
O4 0.00004 0.00093 -0.00248
O5 -0.00408 0.00611 -0.00419
O6 0.00601 0.00243 -0.00334
O7 -0.00160 -0.00080 -0.00037
O8 -0.00239 0.00556 -0.00438
O9 -0.13087 -0.03424 -0.01007
O10 0.00867 -0.00003 -0.00707
O11 0.00232 0.00044 -0.00004
O12 -0.00266 -0.00153 0.00135
Cu1 0.00193 -0.00723 -0.00257
Cu2 0.30516 0.12598 0.05252
Cu3 -0.00109 -0.01452 -0.02586
Cu4 -0.00133 -0.00020 0.00067
Cu5 -0.00007 0.00004 0.00004
Cu6 -0.00015 -0.00006 0.00017
Cu7 0.00040 -0.00025 0.00178
Cu8 -0.00298 -0.01437 -0.02664
Rb1 -0.00616 0.00269 0.00200
Rb2 0.00183 0.00061 -0.00053
Rb3 -0.00041 -0.00039 0.00023
Rb4 -0.00402 0.00175 0.00129

Cu2 moved by -0.00315 0.00000 -0.01467
B1 0.00281 0.00004 -0.00288
B2 0.00258 -0.00387 0.00712
B3 0.00478 -0.00455 0.00408
B4 0.00053 -0.00038 0.00050
O1 -0.04783 -0.01161 -0.01828
O2 -0.00286 -0.00007 0.00068
O3 0.00015 0.00008 0.00023
O4 0.00032 0.00081 -0.00257
O5 -0.00177 0.00268 -0.00219
O6 0.00137 0.00276 -0.00142
O7 -0.00154 -0.00052 0.00046
O8 -0.00023 0.00217 -0.00243
O9 -0.05170 -0.01011 -0.01907
O10 0.00400 0.00025 -0.00505
O11 0.00209 0.00084 0.00093
O12 -0.00238 -0.00167 0.00121
Cu1 -0.00010 -0.00200 -0.00096
Cu2 0.11544 0.06050 0.09907
Cu3 -0.01238 -0.01929 -0.02816
Cu4 -0.00084 0.00021 -0.00017
Cu5 0.00002 0.00002 -0.00010
Cu6 0.00030 0.00002 -0.00021
Cu7 0.00090 0.00018 0.00091
Cu8 -0.01309 -0.01816 -0.02799
Rb1 -0.00153 0.00067 0.00095
Rb2 0.00126 0.00120 -0.00281
Rb3 -0.00097 0.00015 -0.00197
Rb4 0.00068 -0.00037 0.00014

Cu3 moved by 0.00000 -0.01500 0.00000
B1 0.00103 0.00003 -0.00203
B2 -0.00096 0.00960 0.00069
B3 0.00264 -0.00180 -0.00144
B4 0.00424 -0.00280 0.00243
O1 0.02451 -0.03517 -0.03797
O2 -0.00216 -0.00042 -0.00003
O3 0.00089 0.00034 0.00038
O4 0.01741 -0.02807 -0.05569
O5 0.00014 -0.00434 0.00394
O6 -0.00226 0.00161 0.00167
O7 -0.00359 -0.00156 -0.00055
O8 0.00198 -0.00069 -0.00073
O9 -0.00427 0.00040 -0.00131
O10 -0.00210 -0.00308 0.00092
O11 0.00219 0.00202 -0.00020
O12 -0.00119 -0.00103 0.00223
Cu1 -0.00208 -0.00044 -0.00121
Cu2 -0.01435 -0.01157 -0.01575
Cu3 -0.02173 0.08413 0.10540
Cu4 -0.00096 0.00125 -0.00009
Cu5 0.00022 0.00008 -0.00025
Cu6 0.00024 0.00013 -0.00039
Cu7 0.00131 -0.00023 -0.00038
Cu8 -0.00101 -0.00010 -0.00057
Rb1 -0.00008 0.00104 0.00080
Rb2 -0.00015 -0.00786 0.00133
Rb3 -0.00145 -0.00035 -0.00017
Rb4 0.00157 -0.00113 -0.00102

Cu3 moved by 0.00000 0.01500 0.00000
B1 0.00123 0.00035 -0.00136
B2 -0.00128 -0.00884 0.00242
B3 -0.00031 0.00139 -0.00197
B4 -0.00686 0.00229 0.00102
O1 -0.01996 0.03417 0.03957
O2 -0.00279 -0.00050 -0.00020
O3 0.00080 0.00028 -0.00058
O4 -0.01451 0.03191 0.05158
O5 -0.00167 0.00484 -0.00372
O6 -0.00048 0.00088 0.00210
O7 0.00195 0.00103 0.00076
O8 -0.00030 0.00011 0.00054
O9 -0.00071 0.00052 0.00109
O10 0.00470 0.00052 -0.00464
O11 0.00295 -0.00122 0.00037
O12 -0.00149 -0.00146 0.00149
Cu1 0.00206 0.00031 0.00132
Cu2 0.01456 0.01164 0.01632
Cu3 0.02336 -0.08538 -0.10561
Cu4 -0.00073 -0.00120 -0.00101
Cu5 -0.00023 -0.00008 0.00024
Cu6 -0.00025 -0.00013 0.00039
Cu7 0.00042 0.00017 0.00149
Cu8 -0.00071 0.00005 -0.00052
Rb1 -0.00212 -0.00003 -0.00003
Rb2 0.00247 0.00893 -0.00226
Rb3 -0.00077 -0.00065 0.00097
Rb4 0.00067 0.00010 0.00025

Cu3 moved by -0.01500 0.00000 0.00001
B1 0.00197 0.00023 -0.00163
B2 -0.01085 -0.00954 0.01219
B3 -0.00004 0.00104 -0.00233
B4 -0.01963 0.00410 0.01879
O1 -0.03099 0.01854 0.04259
O2 -0.00298 -0.00057 -0.00014
O3 0.00053 0.00036 -0.00088
O4 -0.03984 0.01489 0.06089
O5 -0.00154 0.00536 -0.00186
O6 -0.00069 0.00080 0.00274
O7 0.00290 0.00174 0.00012
O8 0.00002 0.00057 0.00096
O9 -0.00384 -0.00153 -0.00114
O10 0.00480 -0.00067 -0.00332
O11 0.00479 -0.00161 -0.00174
O12 -0.00176 -0.00123 0.00149
Cu1 0.00030 -0.00111 -0.00038
Cu2 -0.00214 -0.00740 -0.01239
Cu3 0.10566 -0.02288 -0.11827
Cu4 0.00045 0.00014 -0.00059
Cu5 -0.00048 0.00024 0.00013
Cu6 -0.00072 -0.00047 0.00096
Cu7 -0.00003 -0.00048 0.00196
Cu8 -0.00145 -0.00017 -0.00001
Rb1 -0.00638 -0.00011 -0.00007
Rb2 0.00148 0.00004 0.00003
Rb3 -0.00021 -0.00051 0.00145
Rb4 0.00068 0.00021 0.00045

Cu3 moved by 0.01500 0.00000 -0.00001
B1 0.00029 0.00016 -0.00175
B2 0.00863 0.01013 -0.00884
B3 0.00238 -0.00141 -0.00111
B4 0.01692 -0.00465 -0.01558
O1 0.03627 -0.01866 -0.04035
O2 -0.00198 -0.00034 -0.00009
O3 0.00117 0.00026 0.00066
O4 0.04199 -0.01263 -0.06653
O5 -0.00005 -0.00480 0.00205
O6 -0.00205 0.00168 0.00104
O7 -0.00441 -0.00222 0.00009
O8 0.00165 -0.00120 -0.00115
O9 -0.00119 0.00240 0.00093
O10 -0.00221 -0.00187 -0.00045
O11 0.00037 0.00241 0.00189
O12 -0.00092 -0.00126 0.00222
Cu1 -0.00030 0.00111 0.00044
Cu2 0.00191 0.00754 0.01274
Cu3 -0.10329 0.02232 0.11911
Cu4 -0.00216 -0.00009 -0.00052
Cu5 0.00046 -0.00024 -0.00014
Cu6 0.00072 0.00046 -0.00096
Cu7 0.00176 0.00042 -0.00085
Cu8 -0.00028 0.00013 -0.00106
Rb1 0.00403 0.00110 0.00086
Rb2 0.00073 0.00097 -0.00081
Rb3 -0.00201 -0.00050 -0.00065
Rb4 0.00156 -0.00123 -0.00121

Cu3 moved by -0.00315 0.00000 -0.01467
B1 0.00230 -0.00021 -0.00322
B2 0.01083 0.00899 -0.01769
B3 0.00003 -0.00050 -0.00056
B4 0.02399 0.00137 -0.01336
O1 0.05345 -0.03771 -0.12025
O2 -0.00221 0.00067 0.00027
O3 0.00037 -0.00001 0.00163
O4 0.05556 -0.04539 -0.18980
O5 0.00074 -0.00269 0.00082
O6 -0.00103 0.00147 0.00018
O7 -0.01111 -0.00490 0.00026
O8 0.00038 0.00059 -0.00206
O9 -0.00414 -0.00049 -0.00242
O10 -0.00503 -0.00335 0.00382
O11 -0.00513 0.00377 0.00896
O12 -0.00208 -0.00102 0.00509
Cu1 -0.00316 0.00232 0.00073
Cu2 -0.02557 -0.02222 -0.02452
Cu3 -0.09452 0.09818 0.36121
Cu4 -0.00063 -0.00040 0.00086
Cu5 0.00110 -0.00044 0.00014
Cu6 0.00191 0.00052 -0.00135
Cu7 0.00205 0.00080 -0.00272
Cu8 -0.00047 -0.00008 -0.00159
Rb1 0.00053 0.00084 0.00260
Rb2 0.00280 0.00193 -0.00071
Rb3 -0.00292 -0.00057 -0.00432
Rb4 0.00198 -0.00148 -0.00201

Cu3 moved by 0.00315 0.00000 0.01467
B1 -0.00003 0.00060 -0.00017
B2 -0.01340 -0.00849 0.02135
B3 0.00228 0.00009 -0.00281
B4 -0.02617 -0.00182 0.01652
O1 -0.05312 0.04023 0.12838
O2 -0.00274 -0.00157 -0.00051
O3 0.00132 0.00063 -0.00186
O4 -0.04669 0.04409 0.17375
O5 -0.00243 0.00325 -0.00048
O6 -0.00167 0.00101 0.00357
O7 0.00942 0.00432 -0.00003
O8 0.00128 -0.00117 0.00184
O9 -0.00072 0.00147 0.00222
O10 0.00767 0.00083 -0.00757
O11 0.01014 -0.00293 -0.00872
O12 -0.00061 -0.00147 -0.00135
Cu1 0.00331 -0.00254 -0.00056
Cu2 0.02666 0.02349 0.02589
Cu3 0.09355 -0.09886 -0.35741
Cu4 -0.00110 0.00044 -0.00198
Cu5 -0.00110 0.00043 -0.00015
Cu6 -0.00191 -0.00052 0.00135
Cu7 -0.00032 -0.00084 0.00382
Cu8 -0.00125 0.00003 0.00048
Rb1 -0.00276 0.00016 -0.00184
Rb2 -0.00053 -0.00089 -0.00006
Rb3 0.00068 -0.00044 0.00507
Rb4 0.00025 0.00046 0.00126

Rb1 moved by 0.00000 -0.01500 0.00000
B1 0.00149 -0.00040 -0.00233
B2 0.00041 0.00332 0.00131
B3 0.00449 -0.02637 -0.00202
B4 -0.00057 0.00210 0.00147
O1 0.00321 -0.00190 0.00072
O2 -0.00235 0.00015 0.00009
O3 0.00090 0.00062 0.00014
O4 0.00102 0.00061 -0.00179
O5 -0.00081 -0.00054 0.00001
O6 -0.00231 -0.00438 0.00203
O7 0.00110 -0.00258 0.00268
O8 -0.00596 -0.00502 -0.00061
O9 -0.00233 -0.00122 -0.00193
O10 0.00087 -0.00265 -0.00221
O11 0.00260 -0.00058 0.00005
O12 -0.00167 -0.00103 0.00245
Cu1 -0.00220 0.00013 0.00156
Cu2 0.00221 -0.00027 -0.00032
Cu3 0.00025 0.00056 0.00103
Cu4 -0.00034 -0.00840 -0.00222
Cu5 -0.00012 -0.00048 -0.00068
Cu6 -0.00049 -0.00066 0.00158
Cu7 0.00087 0.00013 0.00061
Cu8 -0.00015 -0.00063 -0.00170
Rb1 -0.00045 0.05379 0.00185
Rb2 0.00109 -0.00028 -0.00059
Rb3 -0.00107 -0.00035 0.00035
Rb4 0.00032 -0.00365 -0.00152

Rb1 moved by 0.00000 0.01500 0.00000
B1 0.00080 0.00078 -0.00108
B2 -0.00281 -0.00289 0.00205
B3 -0.00248 0.02608 -0.00121
B4 -0.00169 -0.00246 0.00196
O1 0.00181 0.00103 -0.00048
O2 -0.00262 -0.00104 -0.00030
O3 0.00079 0.00001 -0.00035
O4 0.00167 0.00187 -0.00197
O5 -0.00084 0.00112 0.00021
O6 -0.00043 0.00788 0.00185
O7 -0.00282 0.00197 -0.00254
O8 0.00728 0.00388 0.00042
O9 -0.00275 0.00242 0.00183
O10 0.00183 0.00016 -0.00156
O11 0.00238 0.00147 0.00018
O12 -0.00103 -0.00146 0.00130
Cu1 0.00217 -0.00013 -0.00154
Cu2 -0.00224 0.00026 0.00033
Cu3 0.00146 -0.00051 0.00008
Cu4 -0.00128 0.00839 0.00087
Cu5 0.00011 0.00048 0.00065
Cu6 0.00048 0.00065 -0.00157
Cu7 0.00086 -0.00017 0.00047
Cu8 -0.00158 0.00060 0.00059
Rb1 -0.00096 -0.05368 -0.00122
Rb2 0.00114 0.00129 -0.00019
Rb3 -0.00116 -0.00066 0.00042
Rb4 0.00195 0.00264 0.00081

Rb1 moved by -0.01500 0.00000 0.00001
B1 -0.00037 0.00041 -0.00085
B2 -0.01004 0.00179 -0.00547
B3 0.00784 -0.00034 -0.00186
B4 -0.00532 -0.00146 -0.00382
O1 0.00671 0.00062 0.00005
O2 -0.00194 -0.00100 -0.00107
O3 0.00124 0.00028 -0.00007
O4 0.00415 0.00127 -0.00147
O5 0.00238 -0.00164 0.00091
O6 -0.00772 0.00139 0.00250
O7 -0.00502 0.00094 -0.00314
O8 -0.00744 -0.00872 0.00018
O9 -0.00582 0.00475 0.00191
O10 -0.00152 -0.00136 -0.00447
O11 0.00226 0.00154 0.00184
O12 -0.00028 -0.00139 0.00125
Cu1 -0.00355 0.00006 0.00227
Cu2 -0.00512 -0.00004 0.00068
Cu3 -0.00426 0.00104 0.00333
Cu4 -0.00051 0.00134 0.00109
Cu5 0.00071 -0.00039 0.00000
Cu6 0.00147 0.00065 -0.00114
Cu7 0.00177 0.00032 -0.00148
Cu8 -0.00130 0.00042 0.00042
Rb1 0.03255 0.00086 0.01096
Rb2 -0.00002 0.00053 -0.00101
Rb3 -0.00165 -0.00055 0.00065
Rb4 0.00082 -0.00132 -0.00221

Rb1 moved by 0.01500 0.00000 -0.00001
B1 0.00265 -0.00002 -0.00255
B2 0.00782 -0.00139 0.00910
B3 -0.00545 -0.00007 -0.00156
B4 0.00308 0.00111 0.00710
O1 -0.00165 -0.00149 0.00024
O2 -0.00301 0.00010 0.00084
O3 0.00045 0.00033 -0.00015
O4 -0.00148 0.00121 -0.00223
O5 -0.00406 0.00226 -0.00073
O6 0.00499 0.00106 0.00126
O7 0.00321 -0.00149 0.00312
O8 0.00883 0.00766 -0.00037
O9 0.00076 -0.00369 -0.00199
O10 0.00432 -0.00114 0.00083
O11 0.00268 -0.00065 -0.00159
O12 -0.00241 -0.00109 0.00250
Cu1 0.00351 -0.00011 -0.00226
Cu2 0.00506 0.00009 -0.00063
Cu3 0.00615 -0.00100 -0.00227
Cu4 -0.00126 -0.00129 -0.00216
Cu5 -0.00071 0.00040 0.00001
Cu6 -0.00148 -0.00066 0.00116
Cu7 -0.00003 -0.00037 0.00258
Cu8 -0.00042 -0.00047 -0.00154
Rb1 -0.03463 0.00036 -0.01050
Rb2 0.00226 0.00048 0.00023
Rb3 -0.00058 -0.00046 0.00012
Rb4 0.00139 0.00031 0.00145

Rb1 moved by -0.00315 0.00000 -0.01467
B1 0.00368 -0.00003 -0.00353
B2 -0.01299 0.00039 -0.00175
B3 0.00123 -0.00169 0.00432
B4 -0.00930 -0.00344 -0.00445
O1 0.00631 0.00099 -0.00273
O2 -0.00296 0.00055 0.00117
O3 -0.00022 0.00009 0.00205
O4 0.00460 0.00173 -0.00258
O5 0.00254 -0.00106 0.00099
O6 -0.00059 0.00066 -0.00293
O7 -0.00538 0.00233 -0.00526
O8 0.00031 0.00006 -0.00303
O9 -0.00180 -0.00049 -0.00401
O10 -0.00349 -0.00127 -0.01045
O11 0.00330 0.00221 0.00365
O12 -0.00302 -0.00125 0.00388
Cu1 -0.00065 0.00038 0.00085
Cu2 0.00056 -0.00028 0.00033
Cu3 -0.00070 0.00064 0.00347
Cu4 -0.00038 -0.00147 -0.00059
Cu5 0.00000 -0.00131 -0.00239
Cu6 0.00209 0.00190 -0.00511
Cu7 0.00210 0.00061 -0.00477
Cu8 -0.00015 -0.00055 -0.00217
Rb1 0.01634 0.00190 0.03991
Rb2 0.00027 0.00070 -0.00007
Rb3 -0.00097 -0.00048 -0.00143
Rb4 -0.00072 -0.00180 -0.00335

Rb1 moved by 0.00315 0.00000 0.01467
B1 -0.00136 0.00044 0.00013
B2 0.01097 0.00002 0.00523
B3 0.00111 0.00131 -0.00779
B4 0.00686 0.00312 0.00776
O1 -0.00137 -0.00192 0.00303
O2 -0.00201 -0.00144 -0.00142
O3 0.00189 0.00050 -0.00227
O4 -0.00186 0.00075 -0.00118
O5 -0.00427 0.00168 -0.00077
O6 -0.00210 0.00174 0.00667
O7 0.00326 -0.00274 0.00490
O8 0.00137 -0.00063 0.00282
O9 -0.00325 0.00147 0.00387
O10 0.00673 -0.00122 0.00768
O11 0.00169 -0.00132 -0.00340
O12 0.00031 -0.00124 -0.00012
Cu1 0.00068 -0.00038 -0.00088
Cu2 -0.00053 0.00028 -0.00034
Cu3 0.00240 -0.00060 -0.00235
Cu4 -0.00135 0.00149 -0.00045
Cu5 0.00000 0.00127 0.00233
Cu6 -0.00209 -0.00183 0.00498
Cu7 -0.00033 -0.00065 0.00592
Cu8 -0.00158 0.00050 0.00104
Rb1 -0.01882 -0.00120 -0.03950
Rb2 0.00196 0.00030 -0.00068
Rb3 -0.00127 -0.00053 0.00219
Rb4 0.00298 0.00082 0.00258
```

### The stretched cell

Its vectors, as rows in Å, are:

```
 0.0000  -6.2522   0.0000
-7.9729   0.0000  -0.0010
-2.0441   0.0000  -9.3579
```

It returned this stress in GPa, positive in tension:

```
0.2577  0.0000  0.0034
0.0000  0.2627  0.0000
0.0034  0.0000  0.2559
```

So its pressure is -0.2593 GPa from the relaxed cell's 0.0006, at a volume +1.20% from it. The largest force left on an atom is 2.7 meV/Å. Its displaced cells returned these forces in eV/Å, with the shifts in Å:

```
at rest
B1 0.00148 -0.00006 -0.00162
B2 -0.00148 -0.00006 0.00162
B3 0.00148 0.00006 -0.00162
B4 -0.00148 0.00006 0.00162
O1 0.00242 -0.00053 -0.00002
O2 -0.00242 -0.00053 0.00002
O3 0.00058 0.00051 -0.00027
O4 0.00147 0.00135 -0.00179
O5 -0.00058 0.00051 0.00027
O6 -0.00147 0.00135 0.00179
O7 -0.00058 -0.00051 0.00027
O8 0.00058 -0.00051 -0.00027
O9 -0.00242 0.00053 0.00002
O10 0.00147 -0.00135 -0.00179
O11 0.00242 0.00053 -0.00002
O12 -0.00147 -0.00135 0.00179
Cu1 0.00000 0.00000 0.00000
Cu2 0.00000 0.00000 0.00000
Cu3 0.00072 0.00001 0.00054
Cu4 -0.00072 0.00001 -0.00054
Cu5 0.00000 0.00000 0.00000
Cu6 0.00000 0.00000 0.00000
Cu7 0.00072 -0.00001 0.00054
Cu8 -0.00072 -0.00001 -0.00054
Rb1 -0.00092 0.00039 0.00037
Rb2 0.00092 0.00039 -0.00037
Rb3 -0.00092 -0.00039 0.00037
Rb4 0.00092 -0.00039 -0.00037

B1 moved by 0.00000 -0.01500 0.00000
B1 0.19181 0.54190 0.13210
B2 0.00134 -0.00315 -0.00094
B3 0.00404 -0.00060 -0.00312
B4 -0.00465 -0.00582 -0.00158
O1 0.00160 0.00040 0.00157
O2 0.01552 -0.15470 -0.07236
O3 -0.16134 -0.28234 -0.08701
O4 0.00357 0.00390 -0.00185
O5 -0.00271 0.00233 -0.00126
O6 -0.00438 -0.00035 0.00704
O7 0.00483 0.00439 -0.00228
O8 -0.00047 0.00033 0.00041
O9 -0.00319 0.00059 -0.00083
O10 0.00095 0.00090 0.00003
O11 0.00094 0.00428 -0.00038
O12 -0.05326 -0.07922 0.02394
Cu1 0.00044 -0.00023 0.00007
Cu2 0.00054 0.00014 -0.00020
Cu3 0.00075 -0.00014 0.00016
Cu4 0.00918 0.00960 -0.01131
Cu5 0.01640 -0.00680 0.00093
Cu6 -0.02256 -0.01149 0.01704
Cu7 -0.00049 -0.00159 0.00108
Cu8 0.00372 -0.00220 0.00063
Rb1 -0.00076 -0.00021 0.00017
Rb2 -0.00071 0.00331 -0.00025
Rb3 -0.00069 -0.02520 0.00181
Rb4 -0.00043 0.00196 -0.00360

B1 moved by 0.00000 0.01500 0.00000
B1 -0.16291 -0.53113 -0.13882
B2 -0.00434 0.00306 0.00415
B3 -0.00110 0.00069 -0.00008
B4 0.00172 0.00595 0.00481
O1 0.00324 -0.00149 -0.00160
O2 -0.02490 0.16194 0.08327
O3 0.14368 0.26541 0.07797
O4 -0.00068 -0.00121 -0.00177
O5 0.00156 -0.00129 0.00188
O6 0.00145 0.00298 -0.00342
O7 -0.00606 -0.00543 0.00294
O8 0.00163 -0.00134 -0.00099
O9 -0.00165 0.00045 0.00079
O10 0.00198 -0.00361 -0.00361
O11 0.00384 -0.00317 0.00032
O12 0.04786 0.07502 -0.01924
Cu1 -0.00042 0.00022 -0.00008
Cu2 -0.00053 -0.00013 0.00022
Cu3 0.00068 0.00017 0.00093
Cu4 -0.01059 -0.00939 0.01016
Cu5 -0.01642 0.00677 -0.00087
Cu6 0.02245 0.01140 -0.01714
Cu7 0.00195 0.00158 0.00001
Cu8 -0.00525 0.00232 -0.00156
Rb1 -0.00110 0.00099 0.00058
Rb2 0.00252 -0.00256 -0.00052
Rb3 -0.00091 0.02451 -0.00119
Rb4 0.00228 -0.00273 0.00285

B1 moved by -0.01500 0.00000 0.00000
B1 0.69726 0.18038 -0.10477
B2 0.00508 -0.00290 -0.00295
B3 -0.01041 -0.00252 0.00652
B4 -0.01160 -0.00313 0.00286
O1 -0.00182 -0.00112 0.00150
O2 -0.08049 0.02775 0.02624
O3 -0.20196 -0.16260 -0.05631
O4 0.00710 0.00230 -0.00322
O5 -0.00747 0.00423 0.00077
O6 0.00881 0.00152 -0.00453
O7 0.00880 0.00293 -0.00087
O8 0.00559 -0.00006 -0.00353
O9 0.00480 0.00266 -0.01105
O10 -0.00179 0.00023 0.00276
O11 0.00837 0.00099 -0.00174
O12 -0.35239 -0.04723 0.10097
Cu1 0.00092 -0.00133 0.00058
Cu2 0.00141 0.00083 0.00142
Cu3 0.00147 -0.00008 0.00158
Cu4 -0.01080 -0.00015 0.01421
Cu5 -0.01569 0.01366 0.00675
Cu6 -0.02853 -0.01650 0.00995
Cu7 -0.00028 -0.00136 -0.00043
Cu8 -0.01876 0.00586 0.02878
Rb1 -0.00250 0.00073 0.00323
Rb2 -0.00794 -0.00108 -0.00997
Rb3 0.00562 -0.00416 -0.00120
Rb4 -0.00281 0.00016 -0.00755

B1 moved by 0.01500 0.00000 0.00000
B1 -0.72661 -0.17453 0.12245
B2 -0.00806 0.00278 0.00621
B3 0.01344 0.00263 -0.00979
B4 0.00868 0.00324 0.00036
O1 0.00668 0.00006 -0.00155
O2 0.07597 -0.02791 -0.02492
O3 0.19676 0.15001 0.05090
O4 -0.00418 0.00038 -0.00037
O5 0.00632 -0.00321 -0.00023
O6 -0.01183 0.00114 0.00817
O7 -0.01007 -0.00393 0.00147
O8 -0.00447 -0.00095 0.00295
O9 -0.00967 -0.00172 0.01100
O10 0.00473 -0.00292 -0.00637
O11 -0.00363 0.00008 0.00173
O12 0.38758 0.05122 -0.11488
Cu1 -0.00092 0.00132 -0.00053
Cu2 -0.00141 -0.00082 -0.00139
Cu3 -0.00005 0.00011 -0.00049
Cu4 0.00953 0.00031 -0.01529
Cu5 0.01571 -0.01349 -0.00675
Cu6 0.02843 0.01610 -0.00978
Cu7 0.00173 0.00135 0.00150
Cu8 0.01772 -0.00554 -0.03001
Rb1 0.00066 0.00005 -0.00250
Rb2 0.00993 0.00188 0.00943
Rb3 -0.00762 0.00333 0.00194
Rb4 0.00463 -0.00094 0.00675

B1 moved by -0.00320 0.00000 -0.01465
B1 0.04687 0.16772 0.36927
B2 -0.00459 0.00184 0.00074
B3 0.00689 0.00099 -0.00544
B4 -0.00240 -0.00374 -0.00060
O1 0.00318 -0.00130 0.00210
O2 -0.00277 -0.07062 -0.13714
O3 -0.09005 -0.10729 -0.11941
O4 0.00255 0.00283 -0.00104
O5 0.00052 -0.00235 0.00316
O6 -0.00503 0.00080 0.00754
O7 0.00336 0.00098 -0.00136
O8 -0.00176 -0.00007 0.00165
O9 -0.00481 -0.00175 0.00257
O10 0.00323 -0.00075 -0.00258
O11 -0.00102 0.00233 -0.00039
O12 0.02874 0.00759 -0.09081
Cu1 0.00153 -0.00006 -0.00189
Cu2 0.00018 -0.00017 -0.00080
Cu3 0.00095 -0.00034 -0.00065
Cu4 0.00747 0.00094 -0.01896
Cu5 0.01620 -0.00135 0.00304
Cu6 -0.00857 0.00342 0.00801
Cu7 -0.00012 -0.00059 0.00154
Cu8 0.01207 0.00203 -0.01283
Rb1 -0.00041 -0.00014 -0.00095
Rb2 -0.00714 0.00052 -0.00364
Rb3 0.00017 -0.00091 0.00581
Rb4 -0.00524 -0.00054 -0.00698

B1 moved by 0.00320 0.00000 0.01465
B1 -0.03514 -0.17225 -0.38285
B2 0.00156 -0.00193 0.00250
B3 -0.00396 -0.00089 0.00223
B4 -0.00051 0.00387 0.00381
O1 0.00167 0.00022 -0.00212
O2 -0.00650 0.07850 0.14382
O3 0.08841 0.10419 0.12047
O4 0.00035 -0.00016 -0.00250
O5 -0.00167 0.00330 -0.00257
O6 0.00212 0.00188 -0.00387
O7 -0.00461 -0.00199 0.00202
O8 0.00293 -0.00095 -0.00222
O9 -0.00001 0.00282 -0.00264
O10 -0.00027 -0.00195 -0.00103
O11 0.00578 -0.00124 0.00033
O12 -0.03352 -0.01058 0.09637
Cu1 -0.00151 0.00005 0.00187
Cu2 -0.00017 0.00018 0.00081
Cu3 0.00049 0.00037 0.00170
Cu4 -0.00903 -0.00092 0.01785
Cu5 -0.01598 0.00137 -0.00293
Cu6 0.00875 -0.00345 -0.00829
Cu7 0.00156 0.00055 -0.00042
Cu8 -0.01344 -0.00206 0.01195
Rb1 -0.00144 0.00093 0.00166
Rb2 0.00920 0.00027 0.00296
Rb3 -0.00202 0.00010 -0.00503
Rb4 0.00692 -0.00025 0.00611

O1 moved by 0.00000 -0.01500 0.00000
B1 0.00088 0.00088 -0.00228
B2 -0.03168 -0.16225 0.08929
B3 0.00102 0.00378 -0.00335
B4 0.00075 0.00013 -0.00123
O1 0.06428 0.27238 -0.12204
O2 -0.00199 -0.00099 0.00081
O3 0.00079 0.00092 -0.00081
O4 0.00078 0.01037 0.00253
O5 0.01211 -0.05621 0.05359
O6 -0.00034 0.00005 0.00312
O7 -0.00149 -0.00044 0.00130
O8 0.00152 -0.00272 -0.00034
O9 -0.00492 0.00397 0.00001
O10 -0.02518 0.00349 0.02559
O11 0.00117 0.00072 0.00213
O12 -0.00043 -0.00242 0.00152
Cu1 -0.00274 -0.00314 0.00627
Cu2 -0.03794 -0.03180 -0.00371
Cu3 0.01953 -0.03523 -0.04286
Cu4 -0.00061 0.00007 -0.00165
Cu5 0.00000 0.00007 -0.00038
Cu6 0.00009 -0.00016 -0.00022
Cu7 0.00279 0.00171 -0.00325
Cu8 -0.00270 -0.00010 -0.00120
Rb1 0.00034 -0.00099 0.00157
Rb2 0.00147 0.00096 -0.00142
Rb3 -0.00206 -0.00141 -0.00122
Rb4 0.00458 -0.00165 -0.00176

O1 moved by 0.00000 0.01500 0.00000
B1 0.00205 -0.00100 -0.00098
B2 0.02411 0.15440 -0.07559
B3 0.00194 -0.00367 0.00010
B4 -0.00363 -0.00001 0.00440
O1 -0.05636 -0.26567 0.10985
O2 -0.00285 -0.00007 -0.00076
O3 0.00038 0.00010 0.00027
O4 0.00215 -0.00759 -0.00616
O5 -0.01274 0.05589 -0.05121
O6 -0.00262 0.00264 0.00044
O7 0.00029 -0.00060 -0.00072
O8 -0.00034 0.00171 -0.00023
O9 0.00033 -0.00299 0.00011
O10 0.02811 -0.00576 -0.02919
O11 0.00365 0.00034 -0.00213
O12 -0.00247 -0.00029 0.00204
Cu1 0.00268 0.00310 -0.00619
Cu2 0.03874 0.03193 0.00365
Cu3 -0.01791 0.03581 0.04363
Cu4 -0.00083 -0.00004 0.00057
Cu5 0.00001 -0.00007 0.00037
Cu6 -0.00007 0.00016 0.00021
Cu7 -0.00134 -0.00170 0.00434
Cu8 0.00124 0.00006 0.00011
Rb1 -0.00219 0.00176 -0.00082
Rb2 0.00038 -0.00019 0.00070
Rb3 0.00019 0.00062 0.00194
Rb4 -0.00291 0.00112 0.00124

O1 moved by -0.01500 0.00000 0.00000
B1 -0.00277 -0.00088 0.00010
B2 -0.07959 -0.02074 0.02114
B3 0.00748 0.00149 -0.00635
B4 0.00574 -0.00072 -0.00243
O1 0.26966 0.05781 -0.12072
O2 -0.00034 -0.00097 -0.00073
O3 0.00333 0.00183 -0.00005
O4 0.00283 0.00368 0.00502
O5 0.02353 0.01127 -0.00906
O6 -0.00710 0.00229 0.00291
O7 -0.00303 -0.00082 0.00105
O8 -0.00296 -0.00004 0.00122
O9 -0.00327 -0.00194 0.00496
O10 -0.05049 -0.03397 0.06748
O11 -0.00042 0.00177 0.00427
O12 0.00133 -0.00148 -0.00115
Cu1 -0.00298 0.00539 -0.00037
Cu2 -0.12806 -0.04559 -0.02289
Cu3 -0.03430 0.02267 0.06178
Cu4 -0.00116 -0.00029 -0.00024
Cu5 -0.00017 0.00012 -0.00036
Cu6 -0.00010 -0.00027 -0.00028
Cu7 0.00297 0.00062 -0.00776
Cu8 -0.00207 -0.00172 -0.00192
Rb1 0.00392 0.00119 0.00334
Rb2 0.00149 0.00026 -0.00095
Rb3 -0.00126 -0.00051 0.00115
Rb4 -0.00221 -0.00045 0.00086

O1 moved by 0.01500 0.00000 0.00000
B1 0.00574 0.00076 -0.00331
B2 0.07689 0.01955 -0.01670
B3 -0.00452 -0.00142 0.00323
B4 -0.00873 0.00083 0.00565
O1 -0.27488 -0.06286 0.11822
O2 -0.00451 -0.00010 0.00075
O3 -0.00216 -0.00082 -0.00053
O4 0.00008 -0.00108 -0.00882
O5 -0.02497 -0.00957 0.00918
O6 0.00419 0.00042 0.00063
O7 0.00186 -0.00019 -0.00048
O8 0.00411 -0.00096 -0.00180
O9 -0.00129 0.00332 -0.00489
O10 0.05269 0.03074 -0.06973
O11 0.00526 -0.00072 -0.00428
O12 -0.00427 -0.00120 0.00472
Cu1 0.00305 -0.00541 0.00028
Cu2 0.13912 0.05034 0.02437
Cu3 0.03536 -0.02276 -0.06176
Cu4 -0.00029 0.00032 -0.00082
Cu5 0.00017 -0.00011 0.00035
Cu6 0.00009 0.00027 0.00028
Cu7 -0.00155 -0.00064 0.00891
Cu8 0.00065 0.00169 0.00084
Rb1 -0.00586 -0.00043 -0.00262
Rb2 0.00036 0.00052 0.00022
Rb3 -0.00057 -0.00026 -0.00039
Rb4 0.00398 -0.00021 -0.00151

O1 moved by -0.00320 0.00000 -0.01465
B1 0.00204 0.00130 0.00053
B2 0.00495 0.06763 -0.13724
B3 0.00108 0.00073 -0.00263
B4 -0.01073 -0.00090 0.00572
O1 -0.05651 -0.09459 0.31269
O2 -0.00270 -0.00139 -0.00190
O3 0.00001 -0.00030 -0.00284
O4 0.01530 -0.00224 -0.00708
O5 -0.00738 0.05775 -0.01322
O6 -0.00277 0.00184 0.00347
O7 0.00279 0.00046 -0.00142
O8 0.00027 -0.00142 0.00103
O9 0.00225 -0.00002 0.00922
O10 0.04738 0.02058 -0.02040
O11 0.00601 -0.00129 -0.00582
O12 -0.00182 -0.00118 0.00092
Cu1 0.00627 -0.00081 -0.00435
Cu2 -0.04053 -0.00930 -0.02224
Cu3 0.03581 -0.03448 -0.11997
Cu4 -0.00081 -0.00015 -0.00015
Cu5 -0.00017 -0.00008 0.00068
Cu6 -0.00121 0.00002 0.00121
Cu7 -0.00050 0.00034 0.00797
Cu8 -0.00199 -0.00160 -0.00295
Rb1 0.00030 0.00118 -0.00175
Rb2 0.00011 0.00018 0.00094
Rb3 0.00067 -0.00034 0.00367
Rb4 0.00188 -0.00194 -0.00411

O1 moved by 0.00320 0.00000 0.01465
B1 0.00087 -0.00145 -0.00376
B2 -0.01179 -0.07572 0.14656
B3 0.00191 -0.00058 -0.00062
B4 0.00772 0.00101 -0.00247
O1 0.06113 0.10606 -0.30986
O2 -0.00214 0.00033 0.00193
O3 0.00117 0.00133 0.00230
O4 -0.01205 0.00474 0.00312
O5 0.00627 -0.05784 0.01357
O6 -0.00017 0.00085 0.00011
O7 -0.00394 -0.00147 0.00198
O8 0.00091 0.00036 -0.00158
O9 -0.00695 0.00120 -0.00919
O10 -0.04506 -0.02348 0.01640
O11 -0.00113 0.00233 0.00575
O12 -0.00108 -0.00151 0.00262
Cu1 -0.00638 0.00087 0.00433
Cu2 0.04059 0.00919 0.02163
Cu3 -0.03007 0.03136 0.11381
Cu4 -0.00062 0.00017 -0.00093
Cu5 0.00017 0.00008 -0.00069
Cu6 0.00122 -0.00002 -0.00121
Cu7 0.00196 -0.00035 -0.00689
Cu8 0.00054 0.00156 0.00185
Rb1 -0.00218 -0.00041 0.00247
Rb2 0.00173 0.00060 -0.00167
Rb3 -0.00254 -0.00043 -0.00294
Rb4 -0.00008 0.00121 0.00340

O3 moved by 0.00000 -0.01500 0.00000
B1 -0.14560 -0.26509 -0.07171
B2 -0.00519 0.00175 0.00534
B3 0.00102 0.00089 -0.00197
B4 0.00194 0.00495 0.00237
O1 0.00375 -0.00012 -0.00114
O2 -0.01260 -0.05594 -0.05595
O3 0.25054 0.37662 0.09163
O4 -0.00055 -0.00051 -0.00032
O5 0.00112 -0.00212 -0.00022
O6 -0.00061 0.00192 0.00175
O7 -0.00864 0.00418 0.00463
O8 0.00084 -0.00125 -0.00016
O9 -0.00273 0.00061 0.00107
O10 0.00280 -0.00285 -0.00547
O11 0.00197 -0.00167 0.00100
O12 -0.05558 -0.01405 0.00451
Cu1 -0.00065 0.00039 -0.00004
Cu2 -0.00052 -0.00031 -0.00015
Cu3 0.00078 0.00005 0.00016
Cu4 -0.00574 -0.00461 0.00350
Cu5 -0.00594 -0.00025 -0.00135
Cu6 -0.03192 -0.03405 0.02777
Cu7 -0.00011 -0.00041 -0.00017
Cu8 0.00132 -0.00141 -0.00586
Rb1 -0.00092 0.00070 0.00014
Rb2 0.00288 -0.00043 0.00060
Rb3 0.00654 -0.00437 -0.00157
Rb4 0.00179 -0.00262 0.00161

O3 moved by 0.00000 0.01500 0.00000
B1 0.16725 0.28267 0.07676
B2 0.00224 -0.00188 -0.00207
B3 0.00191 -0.00077 -0.00126
B4 -0.00493 -0.00486 0.00083
O1 0.00110 -0.00094 0.00110
O2 0.00824 0.05616 0.05784
O3 -0.26960 -0.39432 -0.10234
O4 0.00352 0.00321 -0.00324
O5 -0.00229 0.00313 0.00076
O6 -0.00231 0.00077 0.00182
O7 0.00733 -0.00504 -0.00388
O8 0.00034 0.00022 -0.00040
O9 -0.00211 0.00045 -0.00104
O10 0.00010 0.00014 0.00185
O11 0.00289 0.00275 -0.00102
O12 0.05332 0.01102 -0.00081
Cu1 0.00064 -0.00038 0.00005
Cu2 0.00052 0.00030 0.00015
Cu3 0.00066 -0.00002 0.00091
Cu4 0.00440 0.00469 -0.00465
Cu5 0.00600 0.00025 0.00135
Cu6 0.03186 0.03438 -0.02792
Cu7 0.00157 0.00041 0.00125
Cu8 -0.00277 0.00139 0.00481
Rb1 -0.00093 0.00008 0.00060
Rb2 -0.00104 0.00123 -0.00134
Rb3 -0.00793 0.00313 0.00226
Rb4 0.00005 0.00182 -0.00239

O3 moved by -0.01500 0.00000 0.00000
B1 -0.19459 -0.14546 -0.04683
B2 -0.00841 0.00207 0.00423
B3 0.00650 0.00111 -0.00511
B4 0.00801 0.00555 0.00367
O1 0.00518 -0.00033 -0.00120
O2 0.02170 -0.01331 -0.01259
O3 0.38582 0.25474 -0.03893
O4 -0.00475 0.00014 -0.00188
O5 0.00388 -0.00120 0.00141
O6 -0.00527 0.00139 0.00352
O7 -0.00590 -0.00862 0.00554
O8 -0.00157 -0.00076 0.00116
O9 -0.00486 -0.00036 0.00399
O10 0.00464 -0.00309 -0.00575
O11 -0.00112 -0.00039 0.00042
O12 -0.07820 -0.05935 0.00955
Cu1 -0.00008 0.00057 -0.00052
Cu2 -0.00078 -0.00036 -0.00052
Cu3 0.00044 0.00006 0.00007
Cu4 -0.00141 -0.00085 0.00118
Cu5 -0.00320 0.00064 -0.00035
Cu6 -0.12160 -0.03577 0.09047
Cu7 -0.00013 -0.00118 0.00034
Cu8 0.00291 -0.00278 -0.01162
Rb1 -0.00049 0.00045 -0.00083
Rb2 0.00424 0.00033 0.00231
Rb3 -0.00821 0.00554 0.00152
Rb4 -0.00274 0.00121 -0.00324

O3 moved by 0.01500 0.00000 0.00000
B1 0.20414 0.15932 0.04888
B2 0.00538 -0.00220 -0.00101
B3 -0.00355 -0.00098 0.00188
B4 -0.01086 -0.00534 -0.00036
O1 -0.00031 -0.00073 0.00118
O2 -0.02681 0.01154 0.01197
O3 -0.38668 -0.26527 0.02715
O4 0.00760 0.00253 -0.00168
O5 -0.00504 0.00221 -0.00082
O6 0.00236 0.00131 0.00006
O7 0.00445 0.00734 -0.00460
O8 0.00274 -0.00026 -0.00173
O9 0.00003 0.00142 -0.00397
O10 -0.00169 0.00038 0.00213
O11 0.00595 0.00146 -0.00047
O12 0.07717 0.05843 -0.00632
Cu1 0.00009 -0.00058 0.00052
Cu2 0.00079 0.00037 0.00052
Cu3 0.00101 -0.00003 0.00099
Cu4 -0.00010 0.00079 -0.00223
Cu5 0.00313 -0.00065 0.00032
Cu6 0.11566 0.03278 -0.08376
Cu7 0.00157 0.00116 0.00075
Cu8 -0.00435 0.00282 0.01061
Rb1 -0.00137 0.00033 0.00155
Rb2 -0.00238 0.00044 -0.00307
Rb3 0.00659 -0.00668 -0.00079
Rb4 0.00448 -0.00191 0.00229

O3 moved by -0.00320 0.00000 -0.01465
B1 -0.09218 -0.11104 -0.12125
B2 -0.00247 0.00194 0.00495
B3 -0.00061 -0.00040 0.00027
B4 -0.00063 -0.00134 0.00061
O1 0.00325 -0.00102 -0.00292
O2 -0.00622 -0.05378 -0.01410
O3 0.05120 0.14849 0.18601
O4 0.00166 0.00194 -0.00289
O5 0.00148 0.00062 -0.00027
O6 -0.00023 0.00162 -0.00316
O7 0.00317 0.00193 0.00828
O8 0.00153 -0.00068 -0.00128
O9 -0.00221 0.00133 -0.00099
O10 0.00033 -0.00376 -0.00290
O11 0.00315 0.00039 0.00106
O12 -0.00847 -0.00681 0.02862
Cu1 -0.00114 0.00034 0.00098
Cu2 -0.00062 -0.00014 0.00026
Cu3 -0.00008 0.00049 0.00223
Cu4 -0.00272 -0.00390 0.00085
Cu5 -0.00498 0.00009 -0.00148
Cu6 0.05824 0.01980 -0.07440
Cu7 0.00154 0.00035 -0.00160
Cu8 0.00006 -0.00122 -0.00276
Rb1 -0.00081 0.00065 0.00217
Rb2 0.00232 0.00049 0.00081
Rb3 -0.00229 0.00150 -0.00232
Rb4 -0.00228 0.00213 -0.00478

O3 moved by 0.00320 0.00000 0.01465
B1 0.09752 0.11490 0.11619
B2 -0.00051 -0.00204 -0.00169
B3 0.00358 0.00052 -0.00350
B4 -0.00237 0.00144 0.00263
O1 0.00161 -0.00006 0.00283
O2 0.00125 0.05389 0.01404
O3 -0.04907 -0.15163 -0.18456
O4 0.00128 0.00074 -0.00069
O5 -0.00261 0.00040 0.00083
O6 -0.00271 0.00107 0.00667
O7 -0.00452 -0.00298 -0.00773
O8 -0.00037 -0.00034 0.00071
O9 -0.00266 -0.00026 0.00103
O10 0.00257 0.00103 -0.00071
O11 0.00170 0.00068 -0.00109
O12 0.00514 0.00376 -0.02506
Cu1 0.00112 -0.00033 -0.00097
Cu2 0.00060 0.00013 -0.00026
Cu3 0.00151 -0.00046 -0.00114
Cu4 0.00125 0.00394 -0.00189
Cu5 0.00504 -0.00008 0.00145
Cu6 -0.06047 -0.02063 0.07497
Cu7 -0.00006 -0.00036 0.00265
Cu8 -0.00150 0.00119 0.00162
Rb1 -0.00104 0.00013 -0.00141
Rb2 -0.00048 0.00028 -0.00152
Rb3 0.00040 -0.00225 0.00303
Rb4 0.00377 -0.00267 0.00356

O4 moved by 0.00000 -0.01500 0.00000
B1 0.00247 0.00250 -0.00030
B2 -0.00164 -0.00171 0.00219
B3 -0.00011 0.00234 -0.00189
B4 -0.05167 -0.07792 0.02200
O1 0.00478 0.00850 -0.00400
O2 -0.00338 -0.00183 -0.00029
O3 -0.00062 -0.00135 0.00059
O4 0.06051 0.12104 0.05631
O5 -0.00063 0.00109 0.00002
O6 -0.00082 0.00055 0.00135
O7 -0.05922 -0.01324 0.00772
O8 0.00234 -0.00202 0.00180
O9 -0.00256 -0.00054 0.00022
O10 0.00238 -0.00066 -0.00341
O11 0.03467 0.00533 -0.02957
O12 -0.00224 -0.00268 0.00081
Cu1 0.00085 -0.00042 0.00016
Cu2 -0.00033 -0.00003 -0.00040
Cu3 0.01516 -0.03293 -0.04984
Cu4 -0.00032 0.00040 -0.00082
Cu5 -0.00113 0.00051 -0.00126
Cu6 0.00209 0.00231 -0.00507
Cu7 0.00011 -0.00181 0.00271
Cu8 -0.00073 0.00022 -0.00026
Rb1 -0.00086 -0.00028 0.00092
Rb2 0.00084 -0.00532 0.00017
Rb3 -0.00073 -0.00188 0.00051
Rb4 0.00080 -0.00017 -0.00037

O4 moved by 0.00000 0.01500 0.00000
B1 0.00054 -0.00260 -0.00293
B2 -0.00126 0.00161 0.00100
B3 0.00304 -0.00218 -0.00135
B4 0.04651 0.07633 -0.01805
O1 0.00002 -0.00945 0.00419
O2 -0.00151 0.00076 0.00032
O3 0.00176 0.00236 -0.00117
O4 -0.05578 -0.11426 -0.06062
O5 -0.00055 -0.00006 0.00057
O6 -0.00209 0.00213 0.00220
O7 0.05853 0.01183 -0.00718
O8 -0.00113 0.00098 -0.00233
O9 -0.00229 0.00159 -0.00018
O10 0.00050 -0.00204 -0.00014
O11 -0.03003 -0.00392 0.02966
O12 -0.00071 0.00000 0.00273
Cu1 -0.00085 0.00043 -0.00018
Cu2 0.00030 0.00001 0.00039
Cu3 -0.01380 0.03148 0.05066
Cu4 -0.00112 -0.00037 -0.00026
Cu5 0.00121 -0.00052 0.00127
Cu6 -0.00200 -0.00232 0.00504
Cu7 0.00138 0.00182 -0.00170
Cu8 -0.00072 -0.00025 -0.00080
Rb1 -0.00097 0.00105 -0.00016
Rb2 0.00106 0.00510 -0.00086
Rb3 -0.00112 0.00111 0.00027
Rb4 0.00106 -0.00061 -0.00038

O4 moved by -0.01500 0.00000 0.00000
B1 0.00705 0.00205 -0.00170
B2 0.00879 0.00284 -0.00424
B3 -0.00174 0.00056 0.00086
B4 -0.35260 -0.04717 0.10591
O1 0.00388 -0.00113 0.01375
O2 -0.00804 -0.00169 -0.00009
O3 -0.00554 -0.00151 0.00123
O4 0.51270 0.05567 -0.23317
O5 -0.00437 -0.00034 0.00237
O6 0.00036 0.00071 -0.00115
O7 -0.07743 -0.05416 0.01012
O8 0.00372 -0.00185 -0.00212
O9 0.00035 0.00155 -0.00097
O10 -0.00568 -0.00227 0.00355
O11 -0.04872 0.02682 0.05785
O12 -0.00428 -0.00211 0.00296
Cu1 -0.00097 0.00113 0.00017
Cu2 -0.00136 -0.00070 -0.00075
Cu3 -0.04059 0.01675 0.06109
Cu4 -0.00013 0.00082 -0.00031
Cu5 0.00721 -0.00280 0.00127
Cu6 0.00962 0.00247 -0.00739
Cu7 0.00436 0.00341 -0.00665
Cu8 -0.00110 0.00013 -0.00116
Rb1 0.00164 0.00008 0.00311
Rb2 -0.00528 0.00128 0.00170
Rb3 -0.00386 0.00015 -0.00399
Rb4 0.00203 -0.00070 -0.00225

O4 moved by 0.01500 0.00000 0.00000
B1 -0.00423 -0.00220 -0.00149
B2 -0.01184 -0.00299 0.00758
B3 0.00479 -0.00047 -0.00414
B4 0.38738 0.05423 -0.11986
O1 0.00112 0.00024 -0.01365
O2 0.00325 0.00059 0.00010
O3 0.00681 0.00256 -0.00186
O4 -0.55057 -0.06093 0.24778
O5 0.00326 0.00136 -0.00184
O6 -0.00334 0.00199 0.00478
O7 0.07793 0.05476 -0.00989
O8 -0.00261 0.00085 0.00155
O9 -0.00525 -0.00049 0.00102
O10 0.00871 -0.00040 -0.00723
O11 0.05446 -0.02647 -0.05931
O12 0.00143 -0.00057 0.00058
Cu1 0.00096 -0.00113 -0.00019
Cu2 0.00134 0.00070 0.00076
Cu3 0.04254 -0.01683 -0.05920
Cu4 -0.00130 -0.00080 -0.00080
Cu5 -0.00726 0.00281 -0.00130
Cu6 -0.00973 -0.00246 0.00748
Cu7 -0.00296 -0.00349 0.00779
Cu8 -0.00033 -0.00015 0.00010
Rb1 -0.00349 0.00070 -0.00241
Rb2 0.00716 -0.00043 -0.00246
Rb3 0.00196 -0.00094 0.00454
Rb4 -0.00020 -0.00008 0.00155

O4 moved by -0.00320 0.00000 -0.01465
B1 0.00132 0.00036 -0.00061
B2 -0.00544 -0.00451 0.00738
B3 0.00522 -0.00161 -0.00281
B4 0.02367 0.01021 -0.09005
O1 0.00929 0.00361 -0.00349
O2 -0.00252 -0.00209 0.00146
O3 -0.00086 0.00150 -0.00102
O4 -0.11545 0.06939 0.27405
O5 0.00028 0.00036 -0.00456
O6 -0.00395 0.00162 0.00376
O7 -0.00982 -0.00969 0.02758
O8 -0.00257 0.00275 -0.00093
O9 -0.00468 0.00050 -0.00042
O10 0.00515 0.00005 -0.00682
O11 0.05864 -0.02070 -0.02031
O12 -0.00092 -0.00245 -0.00160
Cu1 -0.00093 0.00065 -0.00087
Cu2 -0.00075 -0.00117 -0.00077
Cu3 0.05065 -0.04853 -0.17102
Cu4 0.00023 0.00039 -0.00230
Cu5 -0.00354 0.00104 -0.00191
Cu6 0.00167 -0.00128 -0.00045
Cu7 0.00013 -0.00207 0.00494
Cu8 -0.00120 0.00040 0.00250
Rb1 0.00016 0.00044 0.00025
Rb2 0.00020 0.00063 -0.00478
Rb3 -0.00451 0.00011 -0.00848
Rb4 0.00052 0.00009 0.00129

O4 moved by 0.00320 0.00000 0.01465
B1 0.00170 -0.00047 -0.00264
B2 0.00257 0.00446 -0.00421
B3 -0.00231 0.00173 -0.00038
B4 -0.02889 -0.01040 0.09503
O1 -0.00482 -0.00458 0.00382
O2 -0.00233 0.00101 -0.00139
O3 0.00196 -0.00049 0.00048
O4 0.12733 -0.06979 -0.29071
O5 -0.00148 0.00065 0.00511
O6 0.00105 0.00106 -0.00023
O7 0.00785 0.00835 -0.02699
O8 0.00378 -0.00382 0.00036
O9 -0.00014 0.00058 0.00045
O10 -0.00231 -0.00276 0.00331
O11 -0.05338 0.02145 0.02077
O12 -0.00203 -0.00024 0.00521
Cu1 0.00092 -0.00064 0.00088
Cu2 0.00074 0.00116 0.00074
Cu3 -0.05480 0.05241 0.18354
Cu4 -0.00167 -0.00036 0.00123
Cu5 0.00361 -0.00108 0.00190
Cu6 -0.00158 0.00133 0.00034
Cu7 0.00137 0.00207 -0.00394
Cu8 -0.00025 -0.00043 -0.00359
Rb1 -0.00200 0.00034 0.00051
Rb2 0.00161 0.00022 0.00404
Rb3 0.00216 -0.00086 0.00837
Rb4 0.00134 -0.00088 -0.00204

Cu1 moved by 0.00000 -0.01500 0.00000
B1 0.00012 -0.00028 -0.00138
B2 0.01475 -0.01175 -0.00529
B3 0.01785 -0.01114 -0.00887
B4 -0.00278 -0.00017 0.00184
O1 0.00778 -0.00356 -0.00213
O2 -0.00214 -0.00070 -0.00006
O3 0.00117 0.00090 -0.00007
O4 0.00256 0.00092 -0.00134
O5 0.03329 -0.03385 -0.02757
O6 -0.00385 0.00360 0.00369
O7 -0.00002 -0.00013 0.00050
O8 0.03520 -0.03456 -0.02875
O9 0.00303 -0.00268 -0.00195
O10 -0.00109 0.00103 0.00006
O11 0.00269 0.00038 -0.00009
O12 -0.00031 -0.00178 0.00217
Cu1 -0.09845 0.08975 0.06894
Cu2 -0.00703 0.00513 -0.00066
Cu3 -0.00061 -0.00008 0.00300
Cu4 -0.00025 0.00014 -0.00120
Cu5 0.00004 -0.00005 -0.00002
Cu6 0.00000 -0.00001 -0.00011
Cu7 0.00121 0.00012 -0.00014
Cu8 -0.00199 -0.00024 0.00207
Rb1 -0.00086 0.00051 0.00073
Rb2 0.00028 -0.00024 -0.00206
Rb3 -0.00159 -0.00103 -0.00133
Rb4 0.00098 -0.00024 0.00000

Cu1 moved by -0.01500 0.00000 0.00000
B1 0.00239 0.00038 -0.00026
B2 -0.03015 0.02257 -0.00093
B3 -0.02681 0.02244 -0.00436
B4 -0.00055 0.00049 0.00297
O1 -0.00058 -0.00316 0.00712
O2 -0.00252 -0.00061 -0.00120
O3 0.00050 -0.00013 -0.00142
O4 0.00049 0.00219 -0.00251
O5 -0.12235 0.03402 0.09065
O6 0.00824 -0.00072 0.00136
O7 -0.00067 -0.00115 -0.00086
O8 -0.11491 0.02984 0.08279
O9 -0.00546 -0.00227 0.00715
O10 0.01111 -0.00337 -0.00226
O11 0.00233 0.00045 -0.00124
O12 -0.00242 -0.00049 0.00104
Cu1 0.28508 -0.09852 -0.18033
Cu2 0.00191 0.00627 -0.00043
Cu3 0.00107 -0.00211 -0.00276
Cu4 -0.00146 -0.00023 0.00161
Cu5 -0.00013 -0.00001 0.00031
Cu6 -0.00064 0.00000 0.00073
Cu7 -0.00002 -0.00026 0.00268
Cu8 -0.00033 -0.00218 -0.00376
Rb1 -0.00439 -0.00182 0.00044
Rb2 0.00237 0.00089 0.00152
Rb3 0.00051 0.00011 0.00225
Rb4 -0.00261 -0.00263 -0.00027

Cu1 moved by -0.00320 0.00000 -0.01465
B1 0.00219 0.00010 -0.00332
B2 0.00218 -0.01209 0.00719
B3 0.00494 -0.01170 0.00376
B4 -0.00071 0.00023 -0.00011
O1 0.00152 0.00499 -0.00284
O2 -0.00271 -0.00034 0.00102
O3 0.00006 0.00033 0.00056
O4 0.00141 0.00170 -0.00286
O5 0.05763 -0.01936 -0.07400
O6 -0.00660 0.00581 0.00291
O7 -0.00112 -0.00070 0.00113
O8 0.06187 -0.02146 -0.07554
O9 -0.00345 0.00602 -0.00266
O10 -0.00381 0.00318 -0.00072
O11 0.00212 0.00073 0.00100
O12 -0.00147 -0.00100 0.00071
Cu1 -0.11525 0.04635 0.15417
Cu2 -0.00201 0.00094 -0.00053
Cu3 0.00048 -0.00181 0.00061
Cu4 0.00005 0.00035 -0.00159
Cu5 0.00013 -0.00007 -0.00014
Cu6 0.00058 0.00010 -0.00036
Cu7 0.00151 0.00032 -0.00053
Cu8 -0.00085 -0.00200 -0.00033
Rb1 0.00048 0.00141 0.00074
Rb2 0.00018 -0.00098 -0.00456
Rb3 -0.00169 -0.00172 -0.00372
Rb4 0.00233 0.00065 -0.00001

Cu2 moved by 0.00000 -0.01500 0.00000
B1 0.00230 0.00008 -0.00197
B2 -0.01518 -0.00665 0.00586
B3 -0.01198 -0.00692 0.00286
B4 -0.00065 0.00019 0.00126
O1 -0.04634 -0.03247 0.00087
O2 -0.00253 -0.00047 0.00012
O3 0.00022 0.00021 -0.00034
O4 0.00076 0.00132 -0.00283
O5 -0.00120 0.00018 0.00037
O6 0.00137 0.00189 0.00002
O7 -0.00095 -0.00081 0.00022
O8 -0.00009 -0.00067 -0.00026
O9 -0.04945 -0.03126 0.00113
O10 0.00424 -0.00086 -0.00341
O11 0.00231 0.00060 0.00009
O12 -0.00216 -0.00136 0.00075
Cu1 0.00627 0.00513 -0.00041
Cu2 0.12620 0.09647 0.03536
Cu3 -0.00613 -0.01165 -0.02094
Cu4 -0.00097 0.00008 0.00000
Cu5 -0.00004 0.00003 -0.00001
Cu6 0.00001 -0.00005 0.00007
Cu7 0.00048 0.00006 0.00106
Cu8 -0.00722 -0.01163 -0.02156
Rb1 -0.00091 0.00015 0.00010
Rb2 0.00130 -0.00007 0.00074
Rb3 -0.00055 -0.00085 0.00150
Rb4 0.00090 -0.00066 -0.00065

Cu2 moved by -0.01500 0.00000 0.00000
B1 0.00290 0.00048 -0.00175
B2 -0.01731 -0.01657 0.02158
B3 -0.01410 -0.01625 0.01821
B4 -0.00008 0.00059 0.00149
O1 -0.13677 -0.04154 -0.01326
O2 -0.00260 -0.00052 -0.00011
O3 -0.00021 -0.00001 -0.00073
O4 0.00011 0.00101 -0.00228
O5 -0.00375 0.00645 -0.00417
O6 0.00579 0.00250 -0.00347
O7 -0.00136 -0.00103 -0.00018
O8 -0.00258 0.00549 -0.00470
O9 -0.13041 -0.03529 -0.01154
O10 0.00868 -0.00016 -0.00702
O11 0.00226 0.00054 -0.00016
O12 -0.00281 -0.00165 0.00135
Cu1 0.00191 -0.00703 -0.00248
Cu2 0.30270 0.12635 0.05363
Cu3 -0.00036 -0.01392 -0.02475
Cu4 -0.00120 -0.00023 0.00071
Cu5 -0.00006 0.00004 0.00003
Cu6 -0.00013 -0.00004 0.00016
Cu7 0.00024 -0.00025 0.00179
Cu8 -0.00197 -0.01378 -0.02554
Rb1 -0.00600 0.00267 0.00206
Rb2 0.00160 0.00049 -0.00049
Rb3 -0.00025 -0.00028 0.00023
Rb4 -0.00425 0.00196 0.00139

Cu2 moved by -0.00320 0.00000 -0.01465
B1 0.00315 -0.00014 -0.00274
B2 0.00181 -0.00430 0.00723
B3 0.00468 -0.00446 0.00435
B4 0.00020 -0.00004 0.00047
O1 -0.04971 -0.01264 -0.01927
O2 -0.00280 -0.00017 0.00074
O3 -0.00009 0.00025 -0.00002
O4 0.00044 0.00089 -0.00249
O5 -0.00152 0.00306 -0.00204
O6 0.00137 0.00284 -0.00157
O7 -0.00127 -0.00076 0.00057
O8 -0.00049 0.00214 -0.00264
O9 -0.05337 -0.01092 -0.01979
O10 0.00423 0.00013 -0.00502
O11 0.00203 0.00090 0.00072
O12 -0.00249 -0.00180 0.00111
Cu1 -0.00001 -0.00215 -0.00097
Cu2 0.11689 0.06150 0.09825
Cu3 -0.01119 -0.01867 -0.02718
Cu4 -0.00070 0.00017 -0.00011
Cu5 0.00002 0.00002 -0.00008
Cu6 0.00027 0.00001 -0.00017
Cu7 0.00075 0.00016 0.00095
Cu8 -0.01169 -0.01755 -0.02702
Rb1 -0.00135 0.00058 0.00095
Rb2 0.00110 0.00100 -0.00260
Rb3 -0.00075 0.00018 -0.00180
Rb4 0.00049 -0.00022 0.00017

Cu3 moved by 0.00000 -0.01500 0.00000
B1 0.00137 -0.00022 -0.00196
B2 -0.00122 0.00962 0.00047
B3 0.00285 -0.00154 -0.00133
B4 0.00406 -0.00227 0.00249
O1 0.02492 -0.03609 -0.03794
O2 -0.00212 -0.00049 0.00012
O3 0.00063 0.00054 0.00020
O4 0.01838 -0.03019 -0.05731
O5 0.00031 -0.00420 0.00411
O6 -0.00229 0.00173 0.00158
O7 -0.00336 -0.00187 -0.00034
O8 0.00175 -0.00091 -0.00089
O9 -0.00414 0.00046 -0.00122
O10 -0.00204 -0.00319 0.00111
O11 0.00188 0.00219 -0.00027
O12 -0.00131 -0.00111 0.00217
Cu1 -0.00216 -0.00022 -0.00144
Cu2 -0.01375 -0.01160 -0.01522
Cu3 -0.02371 0.08591 0.10678
Cu4 -0.00083 0.00104 -0.00014
Cu5 0.00023 0.00007 -0.00023
Cu6 0.00024 0.00013 -0.00039
Cu7 0.00116 -0.00020 -0.00043
Cu8 -0.00087 -0.00009 -0.00055
Rb1 0.00007 0.00080 0.00076
Rb2 -0.00015 -0.00707 0.00104
Rb3 -0.00128 -0.00023 -0.00021
Rb4 0.00135 -0.00102 -0.00098

Cu3 moved by 0.00000 0.01500 0.00000
B1 0.00156 0.00009 -0.00127
B2 -0.00168 -0.00937 0.00248
B3 0.00015 0.00163 -0.00191
B4 -0.00734 0.00225 0.00079
O1 -0.02052 0.03494 0.03931
O2 -0.00273 -0.00059 -0.00008
O3 0.00054 0.00048 -0.00075
O4 -0.01521 0.03421 0.05321
O5 -0.00133 0.00510 -0.00355
O6 -0.00067 0.00097 0.00200
O7 0.00224 0.00093 0.00091
O8 -0.00058 -0.00009 0.00034
O9 -0.00073 0.00062 0.00127
O10 0.00487 0.00043 -0.00464
O11 0.00314 -0.00122 0.00016
O12 -0.00159 -0.00158 0.00137
Cu1 0.00213 0.00010 0.00153
Cu2 0.01395 0.01168 0.01578
Cu3 0.02506 -0.08717 -0.10691
Cu4 -0.00058 -0.00100 -0.00094
Cu5 -0.00025 -0.00007 0.00022
Cu6 -0.00025 -0.00013 0.00040
Cu7 0.00028 0.00016 0.00150
Cu8 -0.00057 0.00006 -0.00050
Rb1 -0.00189 -0.00002 -0.00003
Rb2 0.00207 0.00790 -0.00192
Rb3 -0.00056 -0.00054 0.00098
Rb4 0.00050 0.00021 0.00024

Cu3 moved by -0.01500 0.00000 0.00000
B1 0.00222 -0.00003 -0.00154
B2 -0.01161 -0.00985 0.01226
B3 0.00050 0.00129 -0.00228
B4 -0.01992 0.00446 0.01856
O1 -0.03227 0.01859 0.04227
O2 -0.00285 -0.00064 0.00001
O3 0.00031 0.00058 -0.00104
O4 -0.04036 0.01568 0.06020
O5 -0.00119 0.00556 -0.00161
O6 -0.00090 0.00095 0.00265
O7 0.00313 0.00160 0.00028
O8 -0.00028 0.00032 0.00074
O9 -0.00382 -0.00145 -0.00097
O10 0.00507 -0.00073 -0.00322
O11 0.00478 -0.00158 -0.00181
O12 -0.00184 -0.00136 0.00136
Cu1 0.00037 -0.00129 -0.00025
Cu2 -0.00129 -0.00663 -0.01130
Cu3 0.10544 -0.02465 -0.11826
Cu4 0.00048 0.00014 -0.00061
Cu5 -0.00049 0.00025 0.00013
Cu6 -0.00074 -0.00048 0.00096
Cu7 -0.00018 -0.00046 0.00196
Cu8 -0.00131 -0.00016 0.00000
Rb1 -0.00496 -0.00014 -0.00024
Rb2 0.00122 0.00013 -0.00012
Rb3 0.00000 -0.00041 0.00143
Rb4 0.00049 0.00033 0.00044

Cu3 moved by 0.01500 0.00000 0.00000
B1 0.00070 -0.00010 -0.00168
B2 0.00871 0.00991 -0.00907
B3 0.00251 -0.00114 -0.00100
B4 0.01656 -0.00451 -0.01551
O1 0.03737 -0.01884 -0.04024
O2 -0.00199 -0.00043 0.00002
O3 0.00088 0.00045 0.00047
O4 0.04275 -0.01326 -0.06568
O5 0.00012 -0.00459 0.00216
O6 -0.00207 0.00174 0.00095
O7 -0.00413 -0.00249 0.00028
O8 0.00143 -0.00136 -0.00128
O9 -0.00110 0.00248 0.00103
O10 -0.00225 -0.00200 -0.00035
O11 0.00026 0.00255 0.00169
O12 -0.00107 -0.00134 0.00216
Cu1 -0.00037 0.00130 0.00029
Cu2 0.00104 0.00673 0.01160
Cu3 -0.10334 0.02411 0.11909
Cu4 -0.00190 -0.00010 -0.00047
Cu5 0.00047 -0.00024 -0.00014
Cu6 0.00074 0.00048 -0.00096
Cu7 0.00162 0.00042 -0.00088
Cu8 -0.00013 0.00014 -0.00104
Rb1 0.00304 0.00091 0.00099
Rb2 0.00060 0.00066 -0.00062
Rb3 -0.00183 -0.00037 -0.00066
Rb4 0.00136 -0.00111 -0.00116

Cu3 moved by -0.00320 0.00000 -0.01465
B1 0.00265 -0.00043 -0.00299
B2 0.01063 0.00838 -0.01754
B3 0.00033 -0.00021 -0.00055
B4 0.02340 0.00206 -0.01352
O1 0.05312 -0.03715 -0.11751
O2 -0.00223 0.00053 0.00035
O3 0.00008 0.00016 0.00133
O4 0.05449 -0.04666 -0.18439
O5 0.00094 -0.00241 0.00094
O6 -0.00110 0.00154 0.00015
O7 -0.01067 -0.00528 0.00047
O8 0.00019 0.00037 -0.00215
O9 -0.00402 -0.00049 -0.00228
O10 -0.00485 -0.00338 0.00389
O11 -0.00521 0.00377 0.00882
O12 -0.00216 -0.00108 0.00487
Cu1 -0.00304 0.00210 0.00086
Cu2 -0.02432 -0.02158 -0.02351
Cu3 -0.09438 0.09904 0.35166
Cu4 -0.00053 -0.00035 0.00077
Cu5 0.00112 -0.00047 0.00018
Cu6 0.00193 0.00055 -0.00131
Cu7 0.00192 0.00083 -0.00267
Cu8 -0.00033 -0.00007 -0.00149
Rb1 0.00068 0.00071 0.00237
Rb2 0.00236 0.00134 -0.00055
Rb3 -0.00280 -0.00045 -0.00426
Rb4 0.00180 -0.00135 -0.00195

Cu3 moved by 0.00320 0.00000 0.01465
B1 0.00029 0.00030 -0.00023
B2 -0.01387 -0.00838 0.02102
B3 0.00264 0.00031 -0.00265
B4 -0.02625 -0.00199 0.01652
O1 -0.05286 0.03944 0.12504
O2 -0.00261 -0.00160 -0.00032
O3 0.00110 0.00087 -0.00191
O4 -0.04552 0.04547 0.16899
O5 -0.00211 0.00339 -0.00026
O6 -0.00183 0.00116 0.00342
O7 0.00951 0.00428 0.00011
O8 0.00095 -0.00137 0.00158
O9 -0.00074 0.00163 0.00235
O10 0.00771 0.00065 -0.00746
O11 0.01011 -0.00276 -0.00885
O12 -0.00076 -0.00161 -0.00132
Cu1 0.00318 -0.00230 -0.00069
Cu2 0.02533 0.02281 0.02484
Cu3 0.09330 -0.09954 -0.34797
Cu4 -0.00091 0.00038 -0.00186
Cu5 -0.00112 0.00047 -0.00018
Cu6 -0.00193 -0.00055 0.00131
Cu7 -0.00048 -0.00086 0.00374
Cu8 -0.00110 0.00004 0.00041
Rb1 -0.00252 0.00007 -0.00164
Rb2 -0.00048 -0.00053 -0.00020
Rb3 0.00094 -0.00033 0.00497
Rb4 0.00005 0.00056 0.00122

Rb1 moved by 0.00000 -0.01500 0.00000
B1 0.00182 -0.00066 -0.00225
B2 -0.00005 0.00289 0.00115
B3 0.00509 -0.02474 -0.00184
B4 -0.00091 0.00242 0.00136
O1 0.00326 -0.00190 0.00062
O2 -0.00229 0.00005 0.00022
O3 0.00065 0.00083 -0.00003
O4 0.00115 0.00067 -0.00166
O5 -0.00051 -0.00034 0.00017
O6 -0.00234 -0.00335 0.00181
O7 0.00096 -0.00273 0.00236
O8 -0.00570 -0.00452 -0.00085
O9 -0.00260 -0.00071 -0.00151
O10 0.00092 -0.00284 -0.00217
O11 0.00255 -0.00049 -0.00010
O12 -0.00177 -0.00113 0.00234
Cu1 -0.00225 0.00014 0.00155
Cu2 0.00230 -0.00026 -0.00032
Cu3 0.00019 0.00043 0.00098
Cu4 -0.00041 -0.00750 -0.00167
Cu5 -0.00011 -0.00046 -0.00059
Cu6 -0.00051 -0.00064 0.00149
Cu7 0.00075 0.00014 0.00058
Cu8 0.00000 -0.00062 -0.00167
Rb1 -0.00027 0.04935 0.00175
Rb2 0.00090 -0.00039 -0.00058
Rb3 -0.00088 -0.00023 0.00034
Rb4 0.00008 -0.00346 -0.00149

Rb1 moved by 0.00000 0.01500 0.00000
B1 0.00114 0.00053 -0.00100
B2 -0.00301 -0.00297 0.00205
B3 -0.00240 0.02497 -0.00124
B4 -0.00201 -0.00227 0.00191
O1 0.00164 0.00086 -0.00065
O2 -0.00256 -0.00111 -0.00015
O3 0.00053 0.00021 -0.00054
O4 0.00177 0.00201 -0.00191
O5 -0.00062 0.00132 0.00040
O6 -0.00063 0.00707 0.00186
O7 -0.00216 0.00171 -0.00187
O8 0.00652 0.00298 0.00031
O9 -0.00236 0.00207 0.00166
O10 0.00200 0.00014 -0.00141
O11 0.00231 0.00154 0.00006
O12 -0.00115 -0.00157 0.00123
Cu1 0.00221 -0.00014 -0.00153
Cu2 -0.00233 0.00025 0.00032
Cu3 0.00124 -0.00039 0.00010
Cu4 -0.00094 0.00747 0.00037
Cu5 0.00010 0.00046 0.00057
Cu6 0.00049 0.00063 -0.00149
Cu7 0.00070 -0.00017 0.00047
Cu8 -0.00144 0.00061 0.00059
Rb1 -0.00081 -0.04949 -0.00114
Rb2 0.00094 0.00117 -0.00017
Rb3 -0.00097 -0.00054 0.00040
Rb4 0.00181 0.00267 0.00080

Rb1 moved by -0.01500 0.00000 0.00000
B1 -0.00011 0.00011 -0.00074
B2 -0.01038 0.00156 -0.00469
B3 0.00814 -0.00006 -0.00195
B4 -0.00517 -0.00127 -0.00385
O1 0.00735 0.00074 0.00020
O2 -0.00186 -0.00108 -0.00093
O3 0.00103 0.00052 -0.00027
O4 0.00401 0.00140 -0.00121
O5 0.00273 -0.00145 0.00098
O6 -0.00769 0.00143 0.00242
O7 -0.00425 0.00039 -0.00212
O8 -0.00695 -0.00794 -0.00003
O9 -0.00557 0.00435 0.00177
O10 -0.00139 -0.00155 -0.00448
O11 0.00207 0.00166 0.00171
O12 -0.00034 -0.00148 0.00112
Cu1 -0.00353 0.00003 0.00221
Cu2 -0.00515 0.00002 0.00070
Cu3 -0.00322 0.00099 0.00303
Cu4 -0.00043 0.00112 0.00087
Cu5 0.00067 -0.00037 0.00004
Cu6 0.00144 0.00065 -0.00108
Cu7 0.00164 0.00035 -0.00157
Cu8 -0.00115 0.00041 0.00045
Rb1 0.02922 0.00076 0.00997
Rb2 -0.00010 0.00041 -0.00101
Rb3 -0.00149 -0.00043 0.00063
Rb4 0.00049 -0.00125 -0.00215

Rb1 moved by 0.01500 0.00000 0.00000
B1 0.00305 -0.00023 -0.00248
B2 0.00749 -0.00167 0.00813
B3 -0.00509 0.00016 -0.00130
B4 0.00226 0.00144 0.00697
O1 -0.00244 -0.00179 -0.00021
O2 -0.00298 0.00001 0.00097
O3 0.00015 0.00050 -0.00031
O4 -0.00111 0.00129 -0.00230
O5 -0.00389 0.00248 -0.00045
O6 0.00474 0.00122 0.00115
O7 0.00297 -0.00136 0.00248
O8 0.00785 0.00652 -0.00051
O9 0.00062 -0.00313 -0.00159
O10 0.00443 -0.00115 0.00106
O11 0.00276 -0.00059 -0.00173
O12 -0.00257 -0.00121 0.00244
Cu1 0.00348 -0.00008 -0.00219
Cu2 0.00509 0.00004 -0.00066
Cu3 0.00478 -0.00097 -0.00199
Cu4 -0.00105 -0.00109 -0.00191
Cu5 -0.00068 0.00038 -0.00003
Cu6 -0.00144 -0.00066 0.00110
Cu7 -0.00019 -0.00037 0.00265
Cu8 -0.00027 -0.00044 -0.00154
Rb1 -0.03089 0.00023 -0.00955
Rb2 0.00195 0.00037 0.00026
Rb3 -0.00036 -0.00035 0.00010
Rb4 0.00133 0.00047 0.00142

Rb1 moved by -0.00320 0.00000 -0.01465
B1 0.00395 -0.00022 -0.00335
B2 -0.01274 0.00017 -0.00095
B3 0.00138 -0.00143 0.00404
B4 -0.00933 -0.00335 -0.00460
O1 0.00636 0.00089 -0.00269
O2 -0.00288 0.00039 0.00124
O3 -0.00049 0.00028 0.00176
O4 0.00473 0.00188 -0.00239
O5 0.00273 -0.00085 0.00102
O6 -0.00076 0.00082 -0.00294
O7 -0.00426 0.00172 -0.00405
O8 0.00014 -0.00017 -0.00315
O9 -0.00197 -0.00009 -0.00358
O10 -0.00306 -0.00151 -0.00944
O11 0.00312 0.00232 0.00349
O12 -0.00309 -0.00137 0.00372
Cu1 -0.00065 0.00037 0.00081
Cu2 0.00061 -0.00027 0.00033
Cu3 -0.00075 0.00061 0.00322
Cu4 -0.00041 -0.00121 -0.00044
Cu5 0.00002 -0.00120 -0.00220
Cu6 0.00215 0.00183 -0.00484
Cu7 0.00195 0.00064 -0.00473
Cu8 -0.00003 -0.00052 -0.00209
Rb1 0.01489 0.00172 0.03639
Rb2 0.00008 0.00059 -0.00010
Rb3 -0.00079 -0.00037 -0.00139
Rb4 -0.00090 -0.00168 -0.00309

Rb1 moved by 0.00320 0.00000 0.01465
B1 -0.00097 0.00011 0.00011
B2 0.01002 -0.00026 0.00425
B3 0.00162 0.00155 -0.00733
B4 0.00623 0.00354 0.00774
O1 -0.00155 -0.00199 0.00271
O2 -0.00198 -0.00145 -0.00121
O3 0.00164 0.00073 -0.00233
O4 -0.00176 0.00080 -0.00118
O5 -0.00395 0.00188 -0.00046
O6 -0.00216 0.00178 0.00650
O7 0.00270 -0.00257 0.00409
O8 0.00103 -0.00082 0.00259
O9 -0.00296 0.00123 0.00371
O10 0.00653 -0.00119 0.00677
O11 0.00176 -0.00126 -0.00352
O12 0.00015 -0.00132 -0.00014
Cu1 0.00069 -0.00037 -0.00084
Cu2 -0.00058 0.00027 -0.00034
Cu3 0.00217 -0.00058 -0.00213
Cu4 -0.00103 0.00121 -0.00058
Cu5 -0.00002 0.00115 0.00214
Cu6 -0.00215 -0.00176 0.00471
Cu7 -0.00048 -0.00067 0.00585
Cu8 -0.00141 0.00049 0.00099
Rb1 -0.01701 -0.00121 -0.03595
Rb2 0.00176 0.00018 -0.00062
Rb3 -0.00106 -0.00041 0.00212
Rb4 0.00277 0.00092 0.00233
```

### The modes' shifts

Each relaxed mode's eigenvector was applied to the two cells' dynamical matrices, which gives its frequency in each to first order and keeps the modes paired. The bulk modulus from the two cells is 0.5232/0.02400 = 21.8 GPa. For the highest mode the slope is (1384.75 − 1382.92)/0.5232 = 3.49 cm⁻¹ per GPa, and its Grüneisen parameter, the modulus times the slope over the frequency, is 21.8 × 3.49/1384.1 = 0.05. An error bar is half the difference between the slopes from squeezing and from stretching, so it holds both the noise and the curvature.

| cm⁻¹ | Symmetry | Squeezed | Stretched | Slope (cm⁻¹ per GPa) | Grüneisen parameter | Kinetic energy and motion |
| --- | --- | --- | --- | --- | --- | --- |
| 32.90 | Au | 33.67 | 32.45 | 2.34 ± 0.62 | 1.55 | Cu 66%, O 16%, Rb 16% |
| 45.76 | Bu | 46.00 | 45.64 | 0.68 ± 0.23 | 0.33 | Rb 39%, Cu 36%, O 21% |
| 55.59 | Au | 57.72 | 53.80 | 7.49 ± 0.61 | 2.94 | Rb 47%, Cu 45% |
| 56.89 | Ag | 57.72 | 56.22 | 2.87 ± 0.28 | 1.10 | Rb 84% |
| 59.43 | Bg | 59.19 | 59.68 | -0.93 ± 0.02 | -0.34 | Cu 44%, Rb 39% |
| 61.71 | Au | 62.01 | 61.56 | 0.86 ± 0.29 | 0.30 | Cu 43%, Rb 30%, O 24% |
| 66.06 | Bg | 67.47 | 64.87 | 4.96 ± 0.39 | 1.64 | Rb 95% |
| 66.87 | Bu | 67.97 | 66.04 | 3.69 ± 0.50 | 1.20 | Cu 69%, Rb 20% |
| 68.72 | Ag | 69.44 | 68.08 | 2.61 ± 0.15 | 0.83 | Rb 68%, Cu 22% |
| 75.91 | Bu | 76.65 | 75.29 | 2.59 ± 0.20 | 0.75 | Cu 74% |
| 75.98 | Ag | 76.81 | 75.27 | 2.93 ± 0.21 | 0.84 | Rb 55%, O 22%, Cu 18% |
| 83.02 | Au | 83.22 | 82.89 | 0.63 ± 0.15 | 0.16 | Cu 64%, Rb 31% |
| 86.63 | Bu | 87.84 | 85.51 | 4.46 ± 0.15 | 1.12 | Cu 47%, Rb 46% |
| 91.48 | Bg | 93.13 | 89.88 | 6.22 ± 0.05 | 1.48 | Rb 91% |
| 95.44 | Au | 96.60 | 94.43 | 4.15 ± 0.25 | 0.95 | Cu 59%, Rb 23%, O 17% |
| 96.00 | Bu | 97.22 | 94.87 | 4.48 ± 0.12 | 1.02 | Cu 53%, Rb 43% |
| 99.30 | Au | 100.65 | 98.04 | 4.98 ± 0.11 | 1.09 | Cu 52%, Rb 42% |
| 99.86 | Ag | 101.02 | 98.81 | 4.22 ± 0.17 | 0.92 | Cu 68%, Rb 22% |
| 104.61 | Bu | 105.96 | 103.36 | 4.97 ± 0.15 | 1.04 | Cu 67%, Rb 27% |
| 109.20 | Ag | 110.70 | 107.70 | 5.72 ± 0.06 | 1.14 | Cu 49%, Rb 35% |
| 109.21 | Au | 109.86 | 108.62 | 2.38 ± 0.09 | 0.48 | Cu 76% |
| 112.56 | Bg | 114.38 | 110.83 | 6.78 ± 0.12 | 1.31 | Rb 51%, Cu 47% |
| 115.87 | Au | 117.88 | 113.94 | 7.53 ± 0.11 | 1.42 | Rb 52%, Cu 45% |
| 117.94 | Bu | 119.30 | 116.66 | 5.05 ± 0.11 | 0.93 | Cu 70%, Rb 29% |
| 134.54 | Bu | 135.06 | 134.20 | 1.64 ± 0.30 | 0.27 | Cu 57%, O 28% |
| 136.12 | Bg | 137.67 | 134.65 | 5.76 ± 0.09 | 0.92 | Cu 82% |
| 136.91 | Ag | 138.52 | 135.40 | 5.96 ± 0.16 | 0.95 | Cu 78% |
| 141.16 | Au | 141.68 | 140.73 | 1.82 ± 0.16 | 0.28 | Cu 80% |
| 151.03 | Ag | 153.43 | 149.04 | 8.38 ± 0.72 | 1.21 | O 71% |
| 155.73 | Bu | 156.17 | 155.32 | 1.64 ± 0.05 | 0.23 | Cu 76%, O 18% |
| 163.29 | Bg | 164.37 | 162.34 | 3.88 ± 0.21 | 0.52 | O 58%, Cu 33% |
| 170.59 | Au | 170.89 | 170.35 | 1.03 ± 0.11 | 0.13 | Cu 74%, O 22% |
| 177.05 | Ag | 181.27 | 173.04 | 15.73 ± 0.24 | 1.94 | O 73%, Rb 17% |
| 181.62 | Bg | 185.62 | 177.97 | 14.62 ± 0.55 | 1.75 | O 82%; turns BO₃ groups |
| 188.26 | Au | 189.78 | 186.82 | 5.66 ± 0.10 | 0.66 | O 47%, Cu 46% |
| 195.21 | Bu | 196.23 | 194.31 | 3.66 ± 0.22 | 0.41 | Cu 58%, O 36% |
| 202.07 | Bg | 202.99 | 201.32 | 3.19 ± 0.31 | 0.34 | O 69%; shifts BO₃ groups |
| 211.30 | Bu | 212.80 | 209.88 | 5.59 ± 0.10 | 0.58 | Cu 57%, O 40% |
| 222.80 | Au | 223.60 | 222.27 | 2.55 ± 0.50 | 0.25 | O 68%, Cu 26% |
| 238.85 | Bu | 241.27 | 236.62 | 8.91 ± 0.31 | 0.81 | O 75%, Cu 16% |
| 240.66 | Ag | 242.19 | 239.30 | 5.51 ± 0.29 | 0.50 | O 81% |
| 245.35 | Au | 246.57 | 244.23 | 4.47 ± 0.17 | 0.40 | O 67%, Cu 22% |
| 249.08 | Bg | 249.17 | 249.12 | 0.09 ± 0.23 | 0.01 | O 52%, Cu 40% |
| 265.60 | Bu | 266.75 | 264.59 | 4.11 ± 0.24 | 0.34 | O 76%, Cu 16% |
| 309.40 | Au | 310.54 | 308.29 | 4.31 ± 0.01 | 0.30 | Cu 64%, O 29% |
| 360.66 | Bg | 361.21 | 360.05 | 2.22 ± 0.15 | 0.13 | O 89%; turns BO₃ groups |
| 368.97 | Ag | 369.74 | 368.08 | 3.17 ± 0.23 | 0.19 | O 88%; turns BO₃ groups |
| 396.52 | Ag | 395.84 | 397.28 | -2.75 ± 0.19 | -0.15 | O 89%; turns BO₃ groups, stretching Cu–O |
| 428.68 | Bg | 429.51 | 427.89 | 3.08 ± 0.04 | 0.16 | O 72%, Cu 17%; stretches Cu–O |
| 431.81 | Au | 432.14 | 431.43 | 1.36 ± 0.13 | 0.07 | O 73%, Cu 22% |
| 441.75 | Bu | 442.71 | 440.67 | 3.89 ± 0.25 | 0.19 | O 64%, Cu 28% |
| 466.36 | Au | 467.44 | 465.24 | 4.21 ± 0.14 | 0.20 | O 61%, B 20%, Cu 19%; stretches Cu–O |
| 471.42 | Bu | 470.45 | 472.39 | -3.71 ± 0.03 | -0.17 | O 61%, Cu 28%; stretches Cu–O |
| 495.09 | Bg | 496.82 | 493.28 | 6.78 ± 0.22 | 0.30 | O 87%; stretches Cu–O |
| 534.96 | Au | 536.21 | 533.61 | 4.97 ± 0.23 | 0.20 | O 69%, Cu 25%; stretches Cu–O |
| 557.66 | Ag | 558.99 | 556.27 | 5.20 ± 0.20 | 0.20 | O 70%, Cu 22%; stretches Cu–O |
| 585.46 | Bu | 587.00 | 583.80 | 6.10 ± 0.28 | 0.23 | O 60%, Cu 32%; stretches Cu–O |
| 610.59 | Bg | 611.81 | 609.28 | 4.84 ± 0.22 | 0.17 | O 94%; bends BO₃ groups |
| 618.22 | Ag | 619.68 | 616.66 | 5.78 ± 0.25 | 0.20 | O 79%; bends BO₃ groups |
| 630.63 | Bu | 631.97 | 629.20 | 5.29 ± 0.21 | 0.18 | O 82%; bends BO₃ groups |
| 637.64 | Au | 638.89 | 636.28 | 4.99 ± 0.26 | 0.17 | O 87%; bends BO₃ groups |
| 669.44 | Ag | 669.15 | 669.66 | -0.96 ± 0.12 | -0.03 | O 79%, B 21%; bends BO₃ groups |
| 690.88 | Bg | 690.67 | 691.10 | -0.82 ± 0.02 | -0.03 | O 59%, B 35%; bends BO₃ groups |
| 692.16 | Bu | 692.20 | 692.09 | 0.20 ± 0.07 | 0.01 | O 60%, B 33%; bends BO₃ groups |
| 695.52 | Au | 695.36 | 695.75 | -0.76 ± 0.13 | -0.02 | B 49%, O 45%; bends BO₃ groups |
| 724.61 | Bg | 725.33 | 723.88 | 2.77 ± 0.03 | 0.08 | O 50%, B 47%; bends BO₃ groups |
| 725.73 | Ag | 726.61 | 724.92 | 3.23 ± 0.12 | 0.10 | B 58%, O 40%; bends BO₃ groups |
| 732.44 | Bu | 732.98 | 731.85 | 2.15 ± 0.12 | 0.06 | O 52%, B 42%; bends BO₃ groups |
| 737.83 | Au | 738.34 | 737.21 | 2.16 ± 0.23 | 0.06 | O 61%, B 31%; bends BO₃ groups |
| 920.74 | Ag | 921.69 | 919.62 | 3.97 ± 0.39 | 0.09 | O 91%; stretches B–O |
| 922.85 | Bu | 923.72 | 921.80 | 3.66 ± 0.39 | 0.09 | O 89%; stretches B–O |
| 930.10 | Bg | 930.97 | 929.05 | 3.66 ± 0.38 | 0.09 | O 91%; stretches B–O |
| 933.10 | Au | 933.93 | 932.09 | 3.53 ± 0.40 | 0.08 | O 89%; stretches B–O |
| 1148.47 | Bu | 1149.74 | 1146.91 | 5.42 ± 0.61 | 0.10 | B 64%, O 36%; stretches B–O out of phase |
| 1156.92 | Ag | 1157.64 | 1155.90 | 3.34 ± 0.61 | 0.06 | B 65%, O 35%; stretches B–O out of phase |
| 1174.06 | Au | 1175.61 | 1172.24 | 6.44 ± 0.60 | 0.12 | B 64%, O 36%; stretches B–O out of phase |
| 1182.34 | Bg | 1182.92 | 1181.48 | 2.76 ± 0.58 | 0.05 | B 65%, O 34%; stretches B–O out of phase |
| 1341.73 | Au | 1342.99 | 1339.98 | 5.74 ± 1.00 | 0.09 | B 73%, O 27%; stretches B–O out of phase |
| 1345.96 | Bu | 1347.17 | 1344.26 | 5.55 ± 1.00 | 0.09 | B 73%, O 27%; stretches B–O out of phase |
| 1351.73 | Ag | 1352.87 | 1350.10 | 5.30 ± 1.00 | 0.09 | B 73%, O 27%; stretches B–O out of phase |
| 1384.09 | Bg | 1384.75 | 1382.92 | 3.49 ± 1.01 | 0.05 | B 72%, O 28%; stretches B–O out of phase |

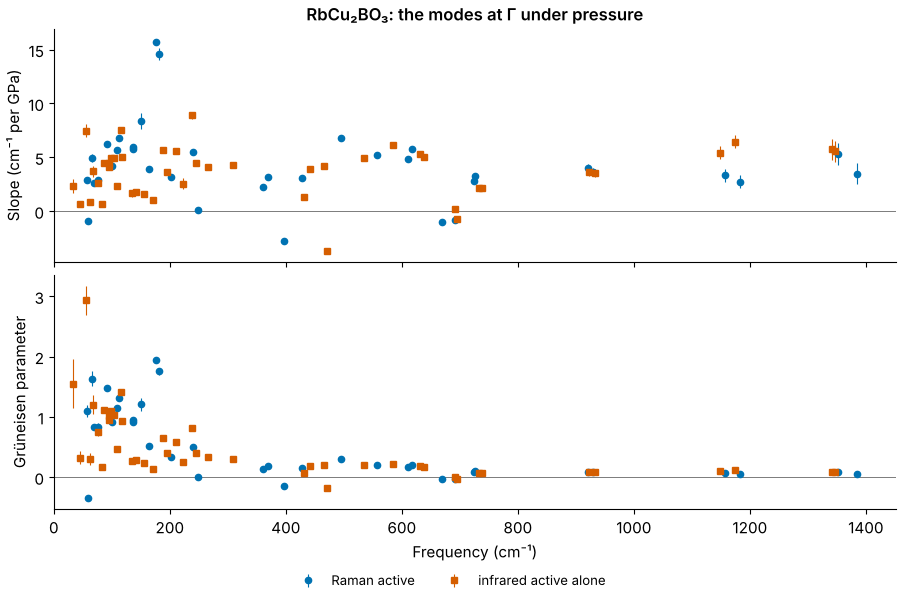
The slope with pressure (top) and the Grüneisen parameter (bottom) of each mode at Γ of polymorph S13 of RbCu2BO3. An error bar is half the difference between the slopes from squeezing and from stretching.

The error bars are numerical, and rounded up. They leave out the functional's own error, which is usually the larger, and all effects of temperature.


```
Our DFT code, r²SCAN+rVV10, the forces in the squeezed cell: 28 atoms (P2_1/c at rest), 4×3×3 k-points, 500 eV, 4 s (median of 43 runs) on one NVIDIA GB200 GPU
Our DFT code, r²SCAN+rVV10, the forces in the stretched cell: 28 atoms (P2_1/c at rest), 4×3×3 k-points, 500 eV, 4 s (median of 43 runs) on one NVIDIA GB200 GPU
```

## Photoelasticity: polymorph S13 of RbCu2BO3

The modes are from r²SCAN+rVV10, and the response to a field from r²SCAN, in our DFT code.

A strain changes the refractive indices. The photoelastic tensor p is the slope of the inverse of ε∞ against the strain.

The relaxed cell was strained in each of the six ways, in both senses, with the atoms held at their fractional places. The stress in GPa, positive in tension, and the forces in eV/Å are from r²SCAN+rVV10 on a mesh of 5×4×3 k-points. ε∞ is from r²SCAN on a mesh of 3×3×2. Shears are engineering strains, and tensors are listed as xx, yy, zz, yz, xz and xy. Our DFT code returned:

```
strain xx +1%
stress 1.9165 0.5827 0.7069 0.0000 -0.4962 0.0000
ε∞ 3.151658 3.572612 3.346284 0.000000 -0.003645 0.000000
B1 0.12811 -0.04287 -0.09518
B2 -0.12811 -0.04287 0.09518
B3 0.12811 0.04287 -0.09518
B4 -0.12811 0.04287 0.09518
O1 0.07616 0.00963 0.04797
O2 -0.07616 0.00963 -0.04797
O3 0.10140 0.10345 0.09438
O4 0.41571 0.08727 -0.13258
O5 -0.10140 0.10345 -0.09438
O6 -0.41571 0.08727 0.13258
O7 -0.10140 -0.10345 -0.09438
O8 0.10140 -0.10345 0.09438
O9 -0.07616 -0.00963 -0.04797
O10 0.41571 -0.08727 -0.13258
O11 0.07616 -0.00963 0.04797
O12 -0.41571 -0.08727 0.13258
Cu1 0.00000 0.00000 0.00000
Cu2 0.00000 0.00000 0.00000
Cu3 0.01541 0.00945 0.02239
Cu4 -0.01541 0.00945 -0.02239
Cu5 0.00000 0.00000 0.00000
Cu6 0.00000 0.00000 0.00000
Cu7 0.01541 -0.00945 0.02239
Cu8 -0.01541 -0.00945 -0.02239
Rb1 -0.01203 -0.00384 0.01032
Rb2 0.01203 -0.00384 -0.01032
Rb3 -0.01203 0.00384 0.01032
Rb4 0.01203 0.00384 -0.01032

strain xx -1%
stress -2.0453 -0.6132 -0.7594 0.0000 0.5415 0.0000
ε∞ 3.169559 3.612740 3.379936 0.000000 0.013123 0.000000
B1 -0.15054 0.04322 0.10658
B2 0.15054 0.04322 -0.10658
B3 -0.15054 -0.04322 0.10658
B4 0.15054 -0.04322 -0.10658
O1 -0.08971 -0.01663 -0.05241
O2 0.08971 -0.01663 0.05241
O3 -0.10124 -0.10867 -0.10445
O4 -0.44668 -0.09342 0.14376
O5 0.10124 -0.10867 0.10445
O6 0.44668 -0.09342 -0.14376
O7 0.10124 0.10867 0.10445
O8 -0.10124 0.10867 -0.10445
O9 0.08971 0.01663 0.05241
O10 -0.44668 0.09342 0.14376
O11 -0.08971 0.01663 -0.05241
O12 0.44668 0.09342 -0.14376
Cu1 0.00000 0.00000 0.00000
Cu2 0.00000 0.00000 0.00000
Cu3 -0.01521 -0.00863 -0.02084
Cu4 0.01521 -0.00863 0.02084
Cu5 0.00000 0.00000 0.00000
Cu6 0.00000 0.00000 0.00000
Cu7 -0.01521 0.00863 -0.02084
Cu8 0.01521 0.00863 0.02084
Rb1 0.01149 0.00394 -0.01067
Rb2 -0.01149 0.00394 0.01067
Rb3 0.01149 -0.00394 -0.01067
Rb4 -0.01149 -0.00394 0.01067

strain yy +1%
stress 0.5805 1.0350 0.4657 0.0000 -0.0212 0.0000
ε∞ 3.144419 3.566851 3.344829 0.000000 0.000185 0.000000
B1 -0.12156 -0.07232 -0.00170
B2 0.12156 -0.07232 0.00170
B3 -0.12156 0.07232 -0.00170
B4 0.12156 0.07232 0.00170
O1 0.03245 -0.15771 0.11212
O2 -0.03245 -0.15771 -0.11212
O3 0.15074 0.23818 0.12634
O4 0.05068 -0.00733 -0.00068
O5 -0.15074 0.23818 -0.12634
O6 -0.05068 -0.00733 0.00068
O7 -0.15074 -0.23818 -0.12634
O8 0.15074 -0.23818 0.12634
O9 -0.03245 0.15771 -0.11212
O10 0.05068 0.00733 -0.00068
O11 0.03245 0.15771 0.11212
O12 -0.05068 0.00733 0.00068
Cu1 0.00000 0.00000 0.00000
Cu2 0.00000 0.00000 0.00000
Cu3 0.01377 0.01686 0.01757
Cu4 -0.01377 0.01686 -0.01757
Cu5 0.00000 0.00000 0.00000
Cu6 0.00000 0.00000 0.00000
Cu7 0.01377 -0.01686 0.01757
Cu8 -0.01377 -0.01686 -0.01757
Rb1 -0.02332 0.02615 0.00380
Rb2 0.02332 0.02615 -0.00380
Rb3 -0.02332 -0.02615 0.00380
Rb4 0.02332 -0.02615 -0.00380

strain yy -1%
stress -0.6152 -1.0874 -0.5033 0.0000 0.0311 0.0000
ε∞ 3.176463 3.618667 3.381004 0.000000 0.009563 0.000000
B1 0.13412 0.07698 -0.00020
B2 -0.13412 0.07698 0.00020
B3 0.13412 -0.07698 -0.00020
B4 -0.13412 -0.07698 0.00020
O1 -0.03013 0.16258 -0.12055
O2 0.03013 0.16258 0.12055
O3 -0.16027 -0.24812 -0.13669
O4 -0.04993 0.01232 -0.00316
O5 0.16027 -0.24812 0.13669
O6 0.04993 0.01232 0.00316
O7 0.16027 0.24812 0.13669
O8 -0.16027 0.24812 -0.13669
O9 0.03013 -0.16258 0.12055
O10 -0.04993 -0.01232 -0.00316
O11 -0.03013 -0.16258 -0.12055
O12 0.04993 -0.01232 0.00316
Cu1 0.00000 0.00000 0.00000
Cu2 0.00000 0.00000 0.00000
Cu3 -0.01502 -0.01575 -0.01601
Cu4 0.01502 -0.01575 0.01601
Cu5 0.00000 0.00000 0.00000
Cu6 0.00000 0.00000 0.00000
Cu7 -0.01502 0.01575 -0.01601
Cu8 0.01502 0.01575 0.01601
Rb1 0.02470 -0.02962 -0.00403
Rb2 -0.02470 -0.02962 0.00403
Rb3 0.02470 0.02962 -0.00403
Rb4 -0.02470 0.02962 0.00403

strain zz +1%
stress 0.7055 0.4728 1.6156 0.0000 -0.5114 0.0000
ε∞ 3.145785 3.571148 3.352494 0.000000 -0.002728 0.000000
B1 0.00659 0.02934 0.03248
B2 -0.00659 0.02934 -0.03248
B3 0.00659 -0.02934 0.03248
B4 -0.00659 -0.02934 -0.03248
O1 0.02009 -0.15123 -0.01673
O2 -0.02009 -0.15123 0.01673
O3 -0.07432 0.03266 0.09718
O4 -0.00936 0.03555 0.13799
O5 0.07432 0.03266 -0.09718
O6 0.00936 0.03555 -0.13799
O7 0.07432 -0.03266 -0.09718
O8 -0.07432 -0.03266 0.09718
O9 -0.02009 0.15123 0.01673
O10 -0.00936 -0.03555 0.13799
O11 0.02009 0.15123 -0.01673
O12 0.00936 -0.03555 -0.13799
Cu1 0.00000 0.00000 0.00000
Cu2 0.00000 0.00000 0.00000
Cu3 0.04662 -0.00535 -0.02676
Cu4 -0.04662 -0.00535 0.02676
Cu5 0.00000 0.00000 0.00000
Cu6 0.00000 0.00000 0.00000
Cu7 0.04662 0.00535 -0.02676
Cu8 -0.04662 0.00535 0.02676
Rb1 0.00166 0.00707 0.00733
Rb2 -0.00166 0.00707 -0.00733
Rb3 0.00166 -0.00707 0.00733
Rb4 -0.00166 -0.00707 -0.00733

strain zz -1%
stress -0.7611 -0.4963 -1.7385 0.0000 0.5628 0.0000
ε∞ 3.175319 3.614231 3.373797 0.000000 0.012371 0.000000
B1 -0.00190 -0.03297 -0.03841
B2 0.00190 -0.03297 0.03841
B3 -0.00190 0.03297 -0.03841
B4 0.00190 0.03297 0.03841
O1 -0.02187 0.16177 0.02565
O2 0.02187 0.16177 -0.02565
O3 0.07915 -0.03400 -0.10114
O4 0.01903 -0.04054 -0.15927
O5 -0.07915 -0.03400 0.10114
O6 -0.01903 -0.04054 0.15927
O7 -0.07915 0.03400 0.10114
O8 0.07915 0.03400 -0.10114
O9 0.02187 -0.16177 -0.02565
O10 0.01903 0.04054 -0.15927
O11 -0.02187 -0.16177 0.02565
O12 -0.01903 0.04054 0.15927
Cu1 0.00000 0.00000 0.00000
Cu2 0.00000 0.00000 0.00000
Cu3 -0.05051 0.00681 0.03271
Cu4 0.05051 0.00681 -0.03271
Cu5 0.00000 0.00000 0.00000
Cu6 0.00000 0.00000 0.00000
Cu7 -0.05051 -0.00681 0.03271
Cu8 0.05051 -0.00681 -0.03271
Rb1 -0.00229 -0.00792 -0.00751
Rb2 0.00229 -0.00792 0.00751
Rb3 -0.00229 0.00792 -0.00751
Rb4 0.00229 0.00792 0.00751

strain yz +2%
stress -0.0154 -0.0173 -0.0333 0.9794 0.0128 -0.0711
ε∞ 3.160826 3.591676 3.362568 -0.000140 0.004525 -0.007619
B1 -0.13252 -0.00514 0.06920
B2 -0.14791 -0.00670 0.08938
B3 0.14791 0.00670 -0.08938
B4 0.13252 0.00514 -0.06920
O1 0.15665 0.29087 -0.37921
O2 0.14939 -0.26697 -0.36269
O3 0.16095 0.26200 0.09323
O4 -0.03597 -0.00695 0.06799
O5 0.16288 -0.27554 0.10071
O6 -0.03788 0.00902 0.07659
O7 -0.16095 -0.26200 -0.09323
O8 -0.16288 0.27554 -0.10071
O9 -0.15665 -0.29087 0.37921
O10 0.03788 -0.00902 -0.07659
O11 -0.14939 0.26697 0.36269
O12 0.03597 0.00695 -0.06799
Cu1 0.00000 0.00000 0.00000
Cu2 0.00000 0.00000 0.00000
Cu3 0.03118 0.01359 0.02728
Cu4 0.03345 -0.01597 0.03217
Cu5 0.00000 0.00000 0.00000
Cu6 0.00000 0.00000 0.00000
Cu7 -0.03345 0.01597 -0.03217
Cu8 -0.03118 -0.01359 -0.02728
Rb1 0.00242 0.00737 0.01191
Rb2 0.00161 -0.00849 0.01070
Rb3 -0.00161 0.00849 -0.01070
Rb4 -0.00242 -0.00737 -0.01191

strain yz -2%
stress -0.0154 -0.0173 -0.0333 -0.9794 0.0128 0.0711
ε∞ 3.160826 3.591676 3.362568 0.000140 0.004525 0.007619
B1 0.14791 -0.00670 -0.08938
B2 0.13252 -0.00514 -0.06920
B3 -0.13252 0.00514 0.06920
B4 -0.14791 0.00670 0.08938
O1 -0.14940 -0.26697 0.36269
O2 -0.15665 0.29087 0.37921
O3 -0.16288 -0.27554 -0.10071
O4 0.03788 0.00902 -0.07659
O5 -0.16094 0.26200 -0.09323
O6 0.03597 -0.00695 -0.06799
O7 0.16288 0.27554 0.10071
O8 0.16094 -0.26200 0.09323
O9 0.14940 0.26697 -0.36269
O10 -0.03597 0.00695 0.06799
O11 0.15665 -0.29087 -0.37921
O12 -0.03788 -0.00902 0.07659
Cu1 0.00000 0.00000 0.00000
Cu2 0.00000 0.00000 0.00000
Cu3 -0.03345 -0.01597 -0.03217
Cu4 -0.03118 0.01359 -0.02728
Cu5 0.00000 0.00000 0.00000
Cu6 0.00000 0.00000 0.00000
Cu7 0.03118 -0.01359 0.02728
Cu8 0.03345 0.01597 0.03217
Rb1 -0.00161 -0.00849 -0.01070
Rb2 -0.00242 0.00737 -0.01191
Rb3 0.00242 -0.00737 0.01191
Rb4 0.00161 0.00849 0.01070

strain xz +2%
stress -1.0736 -0.0629 -1.1281 0.0000 1.4056 0.0000
ε∞ 3.152354 3.582809 3.343049 0.000000 0.008386 0.000000
B1 -0.21908 -0.14340 0.01468
B2 0.21908 -0.14340 -0.01468
B3 -0.21908 0.14340 0.01468
B4 0.21908 0.14340 -0.01468
O1 0.15252 0.11881 0.00145
O2 -0.15252 0.11881 -0.00145
O3 0.24080 0.18571 -0.12322
O4 -0.28597 -0.02512 0.01435
O5 -0.24080 0.18571 0.12322
O6 0.28597 -0.02512 -0.01435
O7 -0.24080 -0.18571 0.12322
O8 0.24080 -0.18571 -0.12322
O9 -0.15252 -0.11881 -0.00145
O10 -0.28597 0.02512 0.01435
O11 0.15252 -0.11881 0.00145
O12 0.28597 0.02512 -0.01435
Cu1 0.00000 0.00000 0.00000
Cu2 0.00000 0.00000 0.00000
Cu3 -0.01529 0.04456 0.07672
Cu4 0.01529 0.04456 -0.07672
Cu5 0.00000 0.00000 0.00000
Cu6 0.00000 0.00000 0.00000
Cu7 -0.01529 -0.04456 0.07672
Cu8 0.01529 -0.04456 -0.07672
Rb1 0.01925 0.00187 0.00365
Rb2 -0.01925 0.00187 -0.00365
Rb3 0.01925 -0.00187 0.00365
Rb4 -0.01925 -0.00187 -0.00365

strain xz -2%
stress 1.0012 0.0419 1.0187 0.0000 -1.3631 0.0000
ε∞ 3.169557 3.602842 3.383751 0.000000 0.000227 0.000000
B1 0.20740 0.14136 -0.01638
B2 -0.20740 0.14136 0.01638
B3 0.20740 -0.14136 -0.01638
B4 -0.20740 -0.14136 0.01638
O1 -0.14390 -0.10812 0.00170
O2 0.14390 -0.10812 -0.00170
O3 -0.21900 -0.18153 0.10730
O4 0.26948 0.02503 -0.01984
O5 0.21900 -0.18153 -0.10730
O6 -0.26948 0.02503 0.01984
O7 0.21900 0.18153 -0.10730
O8 -0.21900 0.18153 0.10730
O9 0.14390 0.10812 -0.00170
O10 0.26948 -0.02503 -0.01984
O11 -0.14390 0.10812 0.00170
O12 -0.26948 -0.02503 0.01984
Cu1 0.00000 0.00000 0.00000
Cu2 0.00000 0.00000 0.00000
Cu3 0.01305 -0.04581 -0.07634
Cu4 -0.01305 -0.04581 0.07634
Cu5 0.00000 0.00000 0.00000
Cu6 0.00000 0.00000 0.00000
Cu7 0.01305 0.04581 -0.07634
Cu8 -0.01305 0.04581 0.07634
Rb1 -0.01978 -0.00364 -0.00524
Rb2 0.01978 -0.00364 0.00524
Rb3 -0.01978 0.00364 -0.00524
Rb4 0.01978 0.00364 0.00524

strain xy +2%
stress -0.0387 -0.0183 -0.0216 -0.0710 0.0074 1.1994
ε∞ 3.160338 3.591806 3.363052 -0.004582 0.004564 0.001327
B1 -0.06728 -0.23347 -0.14571
B2 -0.09322 0.25855 -0.15028
B3 0.09322 -0.25855 0.15028
B4 0.06728 0.23347 0.14571
O1 0.00450 0.02635 0.13355
O2 0.00885 -0.02673 0.13910
O3 0.23760 0.31913 0.15418
O4 0.17957 0.13926 -0.02464
O5 0.26142 -0.34410 0.16998
O6 0.18633 -0.13849 -0.02247
O7 -0.23760 -0.31913 -0.15418
O8 -0.26142 0.34410 -0.16998
O9 -0.00450 -0.02635 -0.13355
O10 -0.18633 0.13849 0.02247
O11 -0.00885 0.02673 -0.13910
O12 -0.17957 -0.13926 0.02464
Cu1 0.00000 0.00000 0.00000
Cu2 0.00000 0.00000 0.00000
Cu3 -0.00563 0.04022 0.03996
Cu4 -0.00490 -0.04033 0.04154
Cu5 0.00000 0.00000 0.00000
Cu6 0.00000 0.00000 0.00000
Cu7 0.00490 0.04033 -0.04154
Cu8 0.00563 -0.04022 -0.03996
Rb1 -0.00413 -0.03729 0.00517
Rb2 -0.00881 0.03949 0.00589
Rb3 0.00881 -0.03949 -0.00589
Rb4 0.00413 0.03729 -0.00517

strain xy -2%
stress -0.0387 -0.0183 -0.0216 0.0710 0.0074 -1.1994
ε∞ 3.160338 3.591806 3.363052 0.004582 0.004564 -0.001327
B1 0.09322 0.25855 0.15028
B2 0.06728 -0.23347 0.14571
B3 -0.06728 0.23347 -0.14571
B4 -0.09322 -0.25855 -0.15028
O1 -0.00885 -0.02673 -0.13910
O2 -0.00450 0.02635 -0.13355
O3 -0.26142 -0.34410 -0.16998
O4 -0.18633 -0.13849 0.02246
O5 -0.23760 0.31913 -0.15418
O6 -0.17957 0.13926 0.02464
O7 0.26142 0.34410 0.16998
O8 0.23760 -0.31913 0.15418
O9 0.00885 0.02673 0.13910
O10 0.17957 -0.13926 -0.02464
O11 0.00450 -0.02635 0.13355
O12 0.18633 0.13849 -0.02246
Cu1 0.00000 0.00000 0.00000
Cu2 0.00000 0.00000 0.00000
Cu3 0.00490 -0.04033 -0.04154
Cu4 0.00563 0.04023 -0.03996
Cu5 0.00000 0.00000 0.00000
Cu6 0.00000 0.00000 0.00000
Cu7 -0.00563 -0.04023 0.03996
Cu8 -0.00490 0.04033 0.04154
Rb1 0.00881 0.03949 -0.00589
Rb2 0.00413 -0.03729 -0.00518
Rb3 -0.00413 0.03729 0.00518
Rb4 -0.00881 -0.03949 0.00589
```

For the strain xx, ε∞ xx has the slope (3.151658 − 3.169559)/0.02 = -0.8951. The slope of the inverse is −ε∞⁻¹ (slope) ε∞⁻¹. Here and for the indices, ε∞ is the unstrained one of the permittivity's run, from a mesh of 3×3×2, whose xx, yy, zz, yz, xz and xy are 3.1629, 3.5991, 3.3704, 0.0000, 0.0069, 0.0000. With the light's pairs xx, yy, zz, yz, xz and xy as rows and the strains as columns, and averaged over the symmetry, p with the atoms held is:

```
 0.089   0.160   0.147   0.000   0.043   0.000
 0.155   0.200   0.166   0.000   0.039   0.000
 0.148   0.159   0.093   0.000   0.090   0.000
 0.000   0.000   0.000   0.001   0.000   0.019
 0.078   0.043   0.070   0.000  -0.019   0.000
 0.000   0.000   0.000   0.033   0.000  -0.006
```

The strain's forces shift the atoms by the inverse of the force constants times those forces, and the Raman tensors turn the shifts into a further change of ε∞, 4π/V times their product. That adds:

```
 0.199   0.127   0.164   0.000  -0.077   0.000
 0.034   0.029   0.016   0.000   0.006   0.000
 0.052   0.044   0.037   0.000  -0.001   0.000
 0.000   0.000   0.000   0.014   0.000  -0.021
-0.009   0.026   0.023   0.000  -0.010   0.000
 0.000   0.000   0.000  -0.010   0.000   0.004
```

So the whole tensor is:

```
 0.288   0.287   0.311   0.000  -0.034   0.000
 0.189   0.229   0.183   0.000   0.044   0.000
 0.200   0.203   0.130   0.000   0.088   0.000
 0.000   0.000   0.000   0.015   0.000  -0.002
 0.069   0.070   0.093   0.000  -0.029   0.000
 0.000   0.000   0.000   0.023   0.000  -0.002
```

The strain yy was repeated from a mesh of 5×4×3, which returned these values of ε∞ for its two senses:

```
3.147151 3.572576 3.351740 0.000000 0.002079 0.000000
3.179306 3.625723 3.388193 0.000000 0.011592 0.000000
```

Its largest entry is p₁₃ = 0.311. The entries with the atoms held miss the crystal's symmetry by up to 0.0000, the tests of the frequencies move the ions' part by up to 0.0003, and the Raman tensors' error by up to 0.0090. That repeat moves its column by up to 0.0051. In quadrature, and rounded up, that is ±0.011. The cutoff and the size of the strains weren't tested.

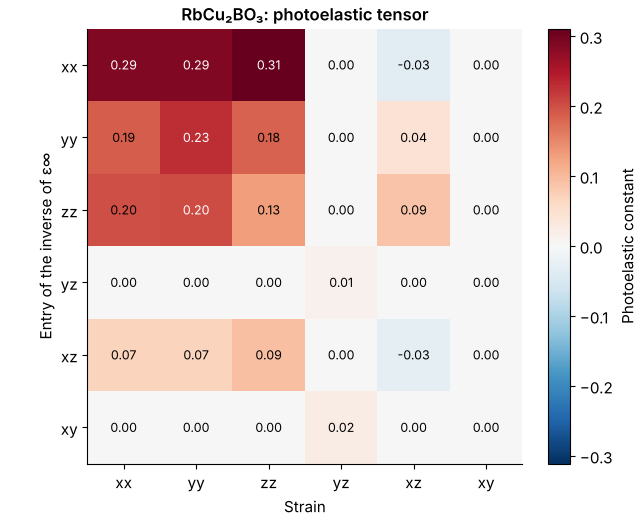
The photoelastic constants of polymorph S13 of RbCu2BO3, with the atoms free: the change of each entry of the inverse of ε∞ for each strain.

The same stresses and forces give the elastic constants in GPa, with the atoms free:

```
 37.4   11.8   40.9    0.0   -8.8    0.0
 11.8   29.0   14.3    0.0    3.7    0.0
 40.9   14.3   82.8    0.0  -15.7    0.0
  0.0    0.0    0.0   11.7    0.0   -4.6
 -8.8    3.7  -15.7    0.0   20.2    0.0
  0.0    0.0    0.0   -4.6    0.0    7.7
```

Their inverse gives the strains for a pressure of 1 GPa as -2.2288, -2.6599, 0.3051, 0.0000, -0.2404, 0.0000%. Through p, ε∞ then changes by 0.13040, 0.12771 and 0.10997 along x, y and z, and over 2n that is 0.03666, 0.03366 and 0.02995 in the index for each GPa.

Sound bends light in proportion to n⁶p²/ρv³. The density ρ is 3911 kg/m³, and the speed v of a compression along each axis, taken as √(C/ρ) with that axis's own constant, is 3091, 2725 and 4603 m/s. With the light's polarisation as rows and the sound's direction as columns, the figures in 10⁻¹⁵ s³/kg are:

```
22.74  32.89   8.02
14.36  31.02   4.07
13.24  19.93   1.70
```

That leaves out the coupling to shear waves along an axis of low symmetry.

The error bars are numerical, and rounded up. They leave out the functional's own error, which is usually the larger, and all effects of temperature.


```
Our DFT code, r²SCAN+rVV10, the stress and forces of a strained cell: 28 atoms (P2_1/c at rest), 5×4×3 k-points, 500 eV, 4 s (median of 12 runs) on one NVIDIA GB200 GPU
Our DFT code, r²SCAN, ε∞ of a strained cell: 28 atoms (P2_1/c at rest), 3×3×2 k-points, 500 eV, 22 s (median of 12 runs) on one NVIDIA GB200 GPU
Our DFT code, r²SCAN, ε∞ of a strained cell, from a finer mesh: 28 atoms (P2_1/c at rest), 5×4×3 k-points, 500 eV, 54 s (median of 2 runs) on one NVIDIA GB200 GPU
```

## Thermal expansion and heat capacity of polymorph S13

The phonons here are calculated in the learned interatomic potential that was used for the structure search.

A harmonic crystal doesn't expand. A real one does because its frequencies change with strain, so that straining it can lower the phonons' free energy at the cost of some elastic energy. Two routes are taken. The first expands to first order about the static structure, which gives every direction. The second finds the least of the free energy over several volumes, which also gives the bulk modulus against temperature, but it keeps the static shape of the cell at each volume. Neither includes the change of frequency that the phonons' own amplitudes bring.

### Polymorph S13

The structure (P2_1/c, 28 atoms) was taken from DFT and relaxed again in the learned potential, since phonons need a structure at rest in the forces that are used. Its volume went from 16.559 to 17.263 Å³ per atom, a change of 4.3%, and the furthest that an atom moved within the cell was 0.146 Å. The conventional cell is then a = 8.175, b = 6.380 and c = 11.032 Å, with α = 90.0°, β = 122.9° and γ = 90.0°.

The force constants come from moving each of the 28 atoms of the primitive cell by ±0.02 Å along three axes, in a supercell of 336 atoms whose shortest repeat is 18.1 Å. On a mesh of 10×8×8 wave vectors, which avoids Γ, the frequencies reach 42.60 THz and average 12.14 THz. The lowest is 0.11 THz, so none is imaginary.

The mesh's modes are spread as follows, per atom of the crystal. Each mode is divided among the elements by their shares of its kinetic energy.

| Frequency (THz) | All | B | O | Cu | Rb |
| --- | --- | --- | --- | --- | --- |
| 0.00 to 1.42 | 0.1875 | 0.0045 | 0.0297 | 0.0837 | 0.0695 |
| 1.42 to 2.84 | 0.4738 | 0.0080 | 0.0647 | 0.1861 | 0.2150 |
| 2.84 to 4.26 | 0.4275 | 0.0053 | 0.0405 | 0.2590 | 0.1227 |
| 4.26 to 5.68 | 0.3022 | 0.0118 | 0.1284 | 0.1452 | 0.0168 |
| 5.68 to 7.10 | 0.1779 | 0.0141 | 0.1190 | 0.0417 | 0.0031 |
| 7.10 to 8.52 | 0.1258 | 0.0101 | 0.0819 | 0.0327 | 0.0011 |
| 8.52 to 9.94 | 0.0196 | 0.0014 | 0.0076 | 0.0106 | 0.0000 |
| 9.94 to 11.36 | 0.0714 | 0.0085 | 0.0613 | 0.0015 | 0.0001 |
| 11.36 to 12.78 | 0.0063 | 0.0004 | 0.0054 | 0.0004 | 0.0000 |
| 12.78 to 14.20 | 0.1366 | 0.0120 | 0.1010 | 0.0235 | 0.0001 |
| 14.20 to 15.62 | 0.0879 | 0.0132 | 0.0614 | 0.0133 | 0.0000 |
| 15.62 to 17.04 | 0.1022 | 0.0079 | 0.0697 | 0.0246 | 0.0000 |
| 17.04 to 18.46 | 0.0509 | 0.0032 | 0.0396 | 0.0081 | 0.0000 |
| 18.46 to 19.88 | 0.1161 | 0.0086 | 0.0968 | 0.0107 | 0.0000 |
| 19.88 to 21.30 | 0.0714 | 0.0132 | 0.0551 | 0.0031 | 0.0000 |
| 21.30 to 22.72 | 0.1893 | 0.0879 | 0.0923 | 0.0091 | 0.0000 |
| 22.72 to 24.14 | 0.0250 | 0.0120 | 0.0119 | 0.0012 | 0.0000 |
| 26.98 to 28.40 | 0.1337 | 0.0097 | 0.1218 | 0.0023 | 0.0000 |
| 28.40 to 29.82 | 0.0092 | 0.0006 | 0.0083 | 0.0003 | 0.0000 |
| 34.08 to 35.50 | 0.0777 | 0.0501 | 0.0275 | 0.0000 | 0.0000 |
| 35.50 to 36.92 | 0.0652 | 0.0426 | 0.0225 | 0.0001 | 0.0000 |
| 39.76 to 41.18 | 0.0848 | 0.0617 | 0.0231 | 0.0000 | 0.0000 |
| 41.18 to 42.60 | 0.0580 | 0.0418 | 0.0162 | 0.0000 | 0.0000 |

#### Heat capacity and entropy

With x = hν/kT, a mode adds k·x²eˣ/(eˣ − 1)² to the heat capacity, k[x/(eˣ − 1) − ln(1 − e⁻ˣ)] to the entropy, and hν/2 + kT ln(1 − e⁻ˣ) to the free energy. These are averaged over the mesh, and given per atom. The mean square frequency is 280.03 THz², which corresponds to a Debye temperature of (h/k)·√(5⟨ν²⟩/3) = 1037 K.

| T (K) | Free energy (meV) | Energy (meV) | Entropy (k) | Cv (k) | Cv (J/(g K)) |
| --- | --- | --- | --- | --- | --- |
| 0 | 75.30 | 75.30 | 0.0000 | 0.0000 | 0.0000 |
| 30 | 75.13 | 75.67 | 0.2081 | 0.4117 | 0.0883 |
| 40 | 74.89 | 76.11 | 0.3539 | 0.6076 | 0.1303 |
| 50 | 74.52 | 76.71 | 0.5083 | 0.7786 | 0.1670 |
| 75 | 73.01 | 78.76 | 0.8893 | 1.0998 | 0.2359 |
| 100 | 70.71 | 81.37 | 1.2373 | 1.3175 | 0.2826 |
| 125 | 67.71 | 84.40 | 1.5496 | 1.4815 | 0.3177 |
| 150 | 64.06 | 87.74 | 1.8320 | 1.6174 | 0.3469 |
| 200 | 55.06 | 95.21 | 2.3293 | 1.8423 | 0.3951 |
| 250 | 44.08 | 103.55 | 2.7607 | 2.0249 | 0.4343 |
| 300 | 31.34 | 112.61 | 3.1436 | 2.1748 | 0.4664 |
| 350 | 17.04 | 122.26 | 3.4884 | 2.2980 | 0.4929 |
| 400 | 1.33 | 132.38 | 3.8021 | 2.3995 | 0.5146 |
| 450 | −15.68 | 142.91 | 4.0897 | 2.4831 | 0.5326 |
| 500 | −33.88 | 153.76 | 4.3550 | 2.5523 | 0.5474 |
| 600 | −73.51 | 176.24 | 4.8302 | 2.6577 | 0.5700 |
| 700 | −116.96 | 199.48 | 5.2458 | 2.7320 | 0.5859 |
| 800 | −163.78 | 223.26 | 5.6143 | 2.7856 | 0.5974 |
| 900 | −213.61 | 247.45 | 5.9448 | 2.8252 | 0.6059 |
| 1000 | −266.15 | 271.93 | 6.2441 | 2.8551 | 0.6123 |

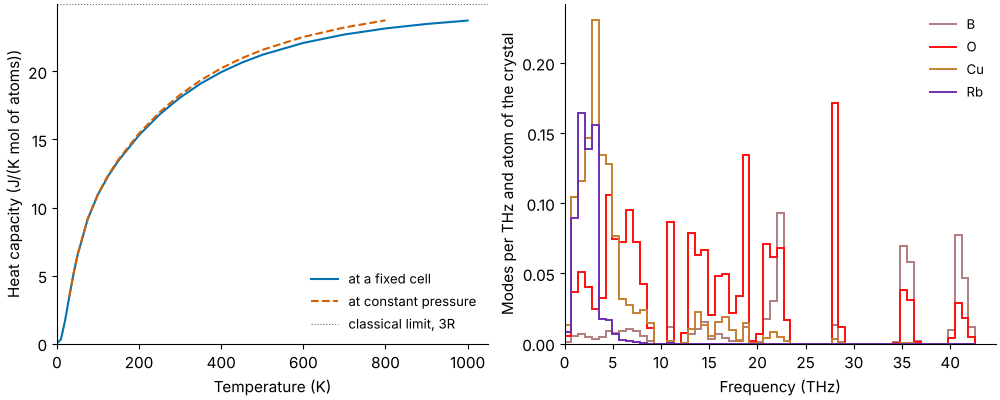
The lattice's heat capacity in S13 (left), and the density of the phonons from which it comes, divided among the elements by their shares of each mode's kinetic energy (right). The curve at constant pressure ends before the strain from warming passes 1.7% in the mean or 3% in one direction.

#### Stiffness

The cell was strained by ±0.6% in each of the six Voigt directions, with shears as engineering strains, and its atoms were relaxed each time. x, y and z are the Cartesian axes in which the conventional cell's unit vectors are a = (1.000, 0.000, 0.000), b = (0.000, 1.000, 0.000), c = (−0.543, 0.000, 0.840). Stresses are in GPa, and positive in tension.

| Strain | xx | yy | zz | yz | xz | xy | Energy (meV/atom) | Largest shift (Å) |
| --- | --- | --- | --- | --- | --- | --- | --- | --- |
| +xx | 0.164 | 0.051 | 0.232 | 0.000 | −0.041 | 0.000 | 0.056 | 0.020 |
| −xx | −0.170 | −0.053 | −0.237 | 0.000 | 0.041 | 0.000 | 0.058 | 0.020 |
| +yy | 0.051 | 0.152 | 0.079 | 0.000 | 0.024 | 0.000 | 0.052 | 0.012 |
| −yy | −0.052 | −0.158 | −0.083 | 0.000 | −0.023 | 0.000 | 0.054 | 0.012 |
| +zz | 0.231 | 0.078 | 0.436 | 0.000 | −0.087 | 0.000 | 0.144 | 0.013 |
| −zz | −0.238 | −0.083 | −0.441 | 0.000 | 0.082 | 0.000 | 0.145 | 0.013 |
| +yz | 0.000 | 0.000 | 0.000 | 0.060 | 0.000 | −0.019 | 0.022 | 0.005 |
| −yz | 0.000 | 0.000 | 0.000 | −0.060 | 0.000 | 0.019 | 0.022 | 0.005 |
| +xz | −0.040 | 0.023 | −0.083 | 0.000 | 0.098 | 0.000 | 0.035 | 0.010 |
| −xz | 0.041 | −0.025 | 0.085 | 0.000 | −0.100 | 0.000 | 0.035 | 0.010 |
| +xy | 0.001 | 0.000 | 0.000 | −0.020 | 0.000 | 0.060 | 0.023 | 0.013 |
| −xy | 0.001 | 0.000 | 0.000 | 0.020 | 0.000 | −0.060 | 0.023 | 0.013 |

Each column of the stiffness is the difference between two such stresses over 0.012. So C₁₁ = (0.164 − (−0.170))/0.012 = 27.8 GPa. Making the matrix symmetric and giving it the relaxed structure's symmetry changes no entry by more than 0.1 GPa.

| C (GPa) | xx | yy | zz | yz | xz | xy |
| --- | --- | --- | --- | --- | --- | --- |
| xx | 27.8 | 8.6 | 39.1 | 0.0 | −6.8 | 0.0 |
| yy | 8.6 | 25.8 | 13.4 | 0.0 | 4.0 | 0.0 |
| zz | 39.1 | 13.4 | 73.1 | 0.0 | −14.0 | 0.0 |
| yz | 0.0 | 0.0 | 0.0 | 9.9 | 0.0 | −3.2 |
| xz | −6.8 | 4.0 | −14.0 | 0.0 | 16.5 | 0.0 |
| xy | 0.0 | 0.0 | 0.0 | −3.2 | 0.0 | 10.1 |

Its least eigenvalue is 5.2 GPa, so it resists every strain. Its inverse is the compliance S, and one over the sum of S's upper left nine entries is the static bulk modulus under even pressure, 14.8 GPa.

#### Grüneisen parameters

The force constants were calculated again in each of the twelve strained cells. A mode with eigenvector e and angular frequency ω then has γᵢ = −⟨e|∂D/∂εᵢ|e⟩/(2ω²) = −∂ln ω/∂εᵢ, where D is the dynamical matrix, and its volume parameter is the mean of γ along x, y and z. The optical modes at Γ are these. Each tensor is given the relaxed structure's symmetry, since a supercell can have less. Modes within 0.005 THz share their mean. No separate long-range electric term is added to the phonons, so the splitting of longitudinal from transverse optical modes is missing at Γ and rough near it.

| Mode | THz | Mostly | γ xx | γ yy | γ zz | γ volume |
| --- | --- | --- | --- | --- | --- | --- |
| 4 | 0.95 | Cu 69% | −2.73 | 0.40 | −5.37 | −2.57 |
| 5 | 1.27 | Rb 38% | −2.34 | 0.49 | −4.36 | −2.07 |
| 6 | 1.48 | Rb 60% | 2.18 | 1.62 | 0.78 | 1.53 |
| 7 | 1.69 | Rb 87% | 0.98 | 0.47 | −0.21 | 0.42 |
| 8 | 1.78 | Cu 43% | −0.73 | 0.13 | −2.07 | −0.89 |
| 9 | 1.79 | Cu 49% | −0.30 | 0.58 | −0.52 | −0.08 |
| 10 | 1.96 | Rb 97% | 0.57 | 0.78 | 1.25 | 0.87 |
| 11 | 1.98 | Rb 62% | −0.21 | 0.42 | −0.93 | −0.24 |
| 12 | 2.04 | Cu 57% | 0.92 | 0.88 | 1.94 | 1.25 |
| 13 | 2.21 | Cu 73% | 0.37 | 0.62 | 0.37 | 0.45 |
| 14 | 2.22 | Rb 56% | 0.39 | 0.98 | 0.79 | 0.72 |
| 15 | 2.53 | Rb 47% | 2.09 | 1.64 | 3.68 | 2.47 |
| 16 | 2.57 | Cu 53% | 0.94 | 1.66 | 1.26 | 1.29 |
| 17 | 2.64 | Rb 88% | 1.65 | 1.43 | 1.74 | 1.61 |
| 18 | 2.69 | Cu 58% | −0.35 | 1.30 | 0.01 | 0.32 |
| 19 | 2.84 | Rb 54% | 2.45 | 1.48 | 3.95 | 2.63 |
| 20 | 2.86 | Cu 67% | 0.15 | 1.63 | 0.29 | 0.69 |
| 21 | 3.00 | Cu 68% | 0.46 | −0.12 | 1.29 | 0.54 |
| 22 | 3.07 | Cu 69% | 0.01 | 0.50 | 0.10 | 0.20 |
| 23 | 3.17 | Cu 46% | 1.16 | 1.60 | 2.23 | 1.66 |
| 24 | 3.23 | Rb 53% | 0.34 | 2.08 | 0.99 | 1.13 |
| 25 | 3.28 | Rb 58% | 0.26 | 2.28 | 0.85 | 1.13 |
| 26 | 3.39 | Cu 87% | 0.06 | 0.04 | 0.28 | 0.13 |
| 27 | 3.49 | Cu 73% | 0.04 | 1.19 | 0.06 | 0.43 |
| 28 | 3.74 | Cu 79% | 0.74 | 1.10 | 1.12 | 0.99 |
| 29 | 3.77 | Cu 70% | 1.07 | 1.23 | 1.71 | 1.34 |
| 30 | 3.96 | Cu 67% | −0.39 | 0.08 | −0.24 | −0.18 |
| 31 | 4.15 | Cu 88% | −0.08 | 0.26 | −0.10 | 0.03 |
| 32 | 4.16 | O 70% | 0.53 | 1.73 | 0.32 | 0.86 |
| 33 | 4.64 | Cu 77% | 0.46 | 0.29 | 0.69 | 0.48 |
| 34 | 4.77 | O 70% | 0.70 | 1.78 | 1.40 | 1.29 |
| 35 | 4.82 | O 68% | 0.95 | 2.51 | 1.60 | 1.69 |
| 36 | 4.92 | Cu 89% | 0.22 | 0.43 | 0.27 | 0.31 |
| 37 | 5.00 | O 69% | 1.42 | 1.73 | 1.74 | 1.63 |
| 38 | 5.42 | Cu 83% | 0.39 | 0.80 | 0.80 | 0.66 |
| 39 | 5.48 | O 58% | 0.17 | 0.63 | 0.60 | 0.47 |
| 40 | 5.98 | O 69% | −0.38 | 0.42 | −0.54 | −0.17 |
| 41 | 6.15 | O 59% | −0.06 | 0.22 | 0.08 | 0.08 |
| 42 | 6.46 | O 70% | 0.42 | 0.34 | 0.53 | 0.43 |
| 43 | 6.86 | O 75% | 0.77 | 0.91 | 0.98 | 0.89 |
| 44 | 7.14 | O 64% | 0.14 | 0.32 | 0.33 | 0.26 |
| 45 | 7.17 | O 81% | 0.33 | 0.66 | 0.84 | 0.61 |
| 46 | 7.42 | O 48% | 0.08 | −0.17 | 0.08 | 0.00 |
| 47 | 7.96 | O 75% | 0.39 | 0.53 | 1.13 | 0.69 |
| 48 | 9.15 | Cu 63% | 0.44 | 0.24 | 0.88 | 0.52 |
| 49 | 11.03 | O 87% | 0.08 | 0.16 | 0.20 | 0.15 |
| 50 | 11.29 | O 87% | 0.09 | 0.30 | 0.32 | 0.24 |
| 51 | 12.82 | O 90% | 0.43 | −0.76 | 0.91 | 0.20 |
| 52 | 13.30 | O 72% | 0.31 | 0.01 | 0.61 | 0.31 |
| 53 | 13.53 | O 63% | 0.15 | 0.23 | 0.18 | 0.19 |
| 54 | 13.54 | O 74% | 0.75 | −0.19 | 1.60 | 0.72 |
| 55 | 14.37 | O 65% | 0.67 | 0.12 | 1.20 | 0.66 |
| 56 | 14.80 | O 87% | 0.65 | 0.12 | 1.27 | 0.68 |
| 57 | 15.02 | O 62% | 0.45 | −0.69 | 0.97 | 0.25 |
| 58 | 16.42 | O 65% | 0.55 | −0.21 | 1.08 | 0.48 |
| 59 | 16.54 | O 72% | 0.55 | 0.16 | 1.12 | 0.61 |
| 60 | 17.43 | O 63% | 0.57 | 0.16 | 1.12 | 0.62 |
| 61 | 18.30 | O 93% | 0.06 | 0.24 | 0.01 | 0.10 |
| 62 | 18.67 | O 77% | 0.32 | 0.20 | 0.39 | 0.31 |
| 63 | 19.02 | O 79% | 0.31 | 0.18 | 0.43 | 0.31 |
| 64 | 19.05 | O 87% | 0.13 | 0.24 | 0.16 | 0.17 |
| 65 | 20.50 | O 83% | 0.18 | −0.14 | 0.38 | 0.14 |
| 66 | 21.20 | O 73% | 0.25 | −0.16 | 0.49 | 0.19 |
| 67 | 21.29 | O 67% | 0.09 | −0.06 | 0.18 | 0.07 |
| 68 | 21.51 | O 56% | 0.12 | −0.11 | 0.28 | 0.10 |
| 69 | 22.39 | B 62% | 0.14 | 0.01 | 0.12 | 0.09 |
| 70 | 22.51 | B 63% | 0.13 | 0.01 | 0.14 | 0.09 |
| 71 | 22.67 | B 51% | 0.16 | −0.02 | 0.22 | 0.12 |
| 72 | 22.75 | O 51% | 0.18 | −0.01 | 0.23 | 0.13 |
| 73 | 27.89 | O 92% | 0.27 | 0.02 | 0.48 | 0.26 |
| 74 | 27.98 | O 89% | 0.26 | 0.00 | 0.51 | 0.26 |
| 75 | 28.25 | O 92% | 0.28 | 0.00 | 0.50 | 0.26 |
| 76 | 28.37 | O 90% | 0.26 | 0.00 | 0.48 | 0.25 |
| 77 | 34.75 | B 64% | 0.19 | 0.07 | 0.37 | 0.21 |
| 78 | 35.07 | B 65% | 0.17 | 0.01 | 0.38 | 0.19 |
| 79 | 35.58 | B 65% | 0.18 | 0.09 | 0.28 | 0.18 |
| 80 | 35.83 | B 66% | 0.16 | −0.01 | 0.37 | 0.17 |
| 81 | 40.50 | B 73% | 0.23 | 0.04 | 0.28 | 0.19 |
| 82 | 40.52 | B 73% | 0.19 | 0.04 | 0.19 | 0.14 |
| 83 | 40.78 | B 73% | 0.18 | 0.05 | 0.22 | 0.15 |
| 84 | 41.84 | B 72% | 0.11 | 0.05 | 0.21 | 0.12 |

Over the whole mesh, with the branches numbered by frequency at each wave vector:

| Branch | Range (THz) | Mean γ | Its standard deviation | Heat capacity at 300 K (k) | Mostly |
| --- | --- | --- | --- | --- | --- |
| 1 | 0.11 to 1.15 | −0.90 | 1.75 | 0.999 | Cu 50% |
| 2 | 0.19 to 1.22 | −0.40 | 0.59 | 0.998 | Cu 47% |
| 3 | 0.31 to 1.33 | −0.21 | 0.60 | 0.997 | Cu 45% |
| 4 | 0.97 to 1.40 | −0.38 | 0.60 | 0.997 | Cu 46% |
| 5 | 1.18 to 1.45 | −0.11 | 0.59 | 0.996 | Rb 46% |
| 6 | 1.35 to 1.55 | −0.07 | 0.43 | 0.996 | Rb 53% |
| 7 | 1.48 to 1.82 | 0.29 | 0.47 | 0.995 | Rb 49% |
| 8 | 1.54 to 1.83 | 0.25 | 0.43 | 0.994 | Rb 45% |
| 9 | 1.67 to 1.96 | 0.44 | 0.37 | 0.993 | Rb 45% |
| 10 | 1.74 to 2.01 | 0.59 | 0.39 | 0.993 | Rb 47% |
| 11 | 1.81 to 2.17 | 0.75 | 0.34 | 0.992 | Rb 48% |
| 12 | 1.89 to 2.21 | 0.76 | 0.28 | 0.991 | Rb 56% |
| 13 | 2.09 to 2.42 | 1.03 | 0.33 | 0.990 | Rb 43% |
| 14 | 2.18 to 2.46 | 1.20 | 0.32 | 0.989 | Rb 44% |
| 15 | 2.26 to 2.59 | 1.30 | 0.39 | 0.988 | Rb 44% |
| 16 | 2.34 to 2.64 | 1.40 | 0.39 | 0.987 | Cu 47% |
| 17 | 2.51 to 2.71 | 1.25 | 0.26 | 0.985 | Cu 48% |
| 18 | 2.63 to 2.79 | 1.35 | 0.31 | 0.984 | Cu 50% |
| 19 | 2.74 to 2.98 | 1.21 | 0.44 | 0.983 | Cu 49% |
| 20 | 2.77 to 3.03 | 0.94 | 0.34 | 0.982 | Cu 51% |
| 21 | 2.91 to 3.14 | 0.96 | 0.41 | 0.981 | Cu 52% |
| 22 | 2.95 to 3.17 | 1.00 | 0.41 | 0.980 | Cu 49% |
| 23 | 3.04 to 3.28 | 0.85 | 0.30 | 0.979 | Cu 53% |
| 24 | 3.11 to 3.31 | 0.90 | 0.33 | 0.978 | Cu 51% |
| 25 | 3.26 to 3.44 | 0.74 | 0.29 | 0.976 | Cu 62% |
| 26 | 3.31 to 3.46 | 0.62 | 0.24 | 0.976 | Cu 68% |
| 27 | 3.43 to 3.72 | 0.70 | 0.18 | 0.974 | Cu 63% |
| 28 | 3.54 to 3.80 | 0.66 | 0.17 | 0.972 | Cu 75% |
| 29 | 3.74 to 4.17 | 0.68 | 0.17 | 0.968 | Cu 77% |
| 30 | 3.78 to 4.21 | 0.34 | 0.18 | 0.965 | Cu 70% |
| 31 | 4.09 to 4.49 | 0.66 | 0.29 | 0.962 | Cu 57% |
| 32 | 4.19 to 4.55 | 0.95 | 0.31 | 0.960 | Cu 45% |
| 33 | 4.50 to 4.74 | 0.97 | 0.34 | 0.956 | Cu 51% |
| 34 | 4.61 to 4.89 | 0.99 | 0.43 | 0.954 | Cu 49% |
| 35 | 4.79 to 5.04 | 0.86 | 0.37 | 0.950 | Cu 52% |
| 36 | 4.81 to 5.07 | 0.69 | 0.31 | 0.949 | Cu 52% |
| 37 | 4.94 to 5.37 | 0.78 | 0.31 | 0.945 | O 54% |
| 38 | 5.21 to 5.44 | 0.66 | 0.19 | 0.941 | Cu 56% |
| 39 | 5.38 to 5.94 | 0.42 | 0.20 | 0.937 | O 52% |
| 40 | 5.63 to 6.06 | 0.06 | 0.16 | 0.929 | O 61% |
| 41 | 5.99 to 6.46 | 0.06 | 0.11 | 0.923 | O 63% |
| 42 | 6.06 to 6.50 | 0.27 | 0.17 | 0.917 | O 67% |
| 43 | 6.69 to 7.02 | 0.74 | 0.10 | 0.907 | O 73% |
| 44 | 6.70 to 7.17 | 0.52 | 0.20 | 0.904 | O 69% |
| 45 | 7.20 to 7.56 | 0.48 | 0.04 | 0.892 | O 75% |
| 46 | 7.31 to 7.67 | 0.33 | 0.13 | 0.888 | O 65% |
| 47 | 7.96 to 8.36 | 0.67 | 0.09 | 0.871 | O 62% |
| 48 | 8.03 to 9.18 | 0.61 | 0.10 | 0.856 | Cu 48% |
| 49 | 11.03 to 11.30 | 0.19 | 0.02 | 0.771 | O 86% |
| 50 | 11.21 to 11.36 | 0.23 | 0.03 | 0.767 | O 86% |
| 51 | 12.75 to 13.13 | 0.28 | 0.05 | 0.711 | O 85% |
| 52 | 12.77 to 13.37 | 0.40 | 0.04 | 0.704 | O 80% |
| 53 | 13.38 to 13.74 | 0.21 | 0.06 | 0.684 | O 66% |
| 54 | 13.55 to 13.81 | 0.30 | 0.11 | 0.681 | O 66% |
| 55 | 14.25 to 14.81 | 0.59 | 0.07 | 0.652 | O 70% |
| 56 | 14.30 to 14.99 | 0.47 | 0.09 | 0.642 | O 69% |
| 57 | 15.06 to 16.00 | 0.60 | 0.11 | 0.610 | O 70% |
| 58 | 15.88 to 16.43 | 0.60 | 0.08 | 0.591 | O 67% |
| 59 | 16.53 to 17.02 | 0.57 | 0.02 | 0.568 | O 69% |
| 60 | 16.73 to 17.48 | 0.59 | 0.01 | 0.554 | O 66% |
| 61 | 18.29 to 18.57 | 0.15 | 0.02 | 0.508 | O 89% |
| 62 | 18.39 to 18.70 | 0.23 | 0.04 | 0.503 | O 82% |
| 63 | 18.91 to 19.15 | 0.24 | 0.02 | 0.487 | O 83% |
| 64 | 18.94 to 19.20 | 0.24 | 0.03 | 0.486 | O 84% |
| 65 | 20.49 to 21.02 | 0.16 | 0.01 | 0.429 | O 79% |
| 66 | 20.83 to 21.19 | 0.18 | 0.01 | 0.420 | O 75% |
| 67 | 21.30 to 21.51 | 0.09 | 0.01 | 0.408 | O 64% |
| 68 | 21.39 to 21.57 | 0.10 | 0.01 | 0.405 | O 59% |
| 69 | 22.34 to 22.57 | 0.09 | 0.00 | 0.376 | B 60% |
| 70 | 22.43 to 22.61 | 0.10 | 0.01 | 0.373 | B 61% |
| 71 | 22.60 to 22.80 | 0.12 | 0.01 | 0.369 | B 49% |
| 72 | 22.61 to 22.90 | 0.13 | 0.01 | 0.367 | B 50% |
| 73 | 27.87 to 28.11 | 0.26 | 0.00 | 0.234 | O 91% |
| 74 | 27.92 to 28.15 | 0.26 | 0.00 | 0.232 | O 91% |
| 75 | 28.08 to 28.31 | 0.25 | 0.00 | 0.229 | O 91% |
| 76 | 28.16 to 28.63 | 0.25 | 0.00 | 0.226 | O 91% |
| 77 | 34.75 to 35.35 | 0.20 | 0.01 | 0.117 | B 64% |
| 78 | 34.86 to 35.41 | 0.20 | 0.01 | 0.115 | B 65% |
| 79 | 35.35 to 36.07 | 0.18 | 0.01 | 0.109 | B 65% |
| 80 | 35.60 to 36.31 | 0.19 | 0.01 | 0.105 | B 66% |
| 81 | 40.38 to 40.79 | 0.16 | 0.01 | 0.064 | B 73% |
| 82 | 40.51 to 41.04 | 0.15 | 0.01 | 0.063 | B 73% |
| 83 | 40.79 to 42.23 | 0.14 | 0.01 | 0.059 | B 72% |
| 84 | 41.19 to 42.60 | 0.14 | 0.01 | 0.056 | B 72% |

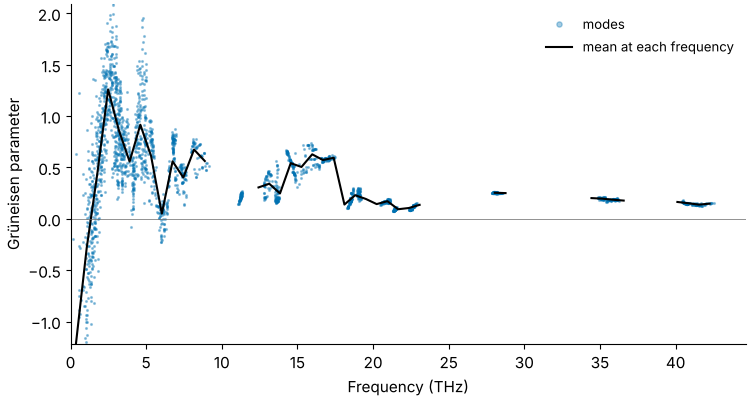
The volume Grüneisen parameters of 2,500 modes of S13 picked at random from the mesh, of which 30 lie outside the plot. A positive one softens as the crystal swells. Modes with a negative one hold 9.1% of the heat capacity at 300 K.

#### Expansion to first order

Warming at a fixed cell builds up a thermal pressure, positive in compression, whose slope with temperature is Σ c·γᵢ/V over the modes, where c is a mode's heat capacity. Letting the cell yield turns that into α = S·Σ c·γ/V. At 300 K, Cv = 2.1748 k per atom and V = 17.263 Å³ per atom, so Cv/V = 1.7394 MPa/K.

| Direction | γ, weighted by heat capacity | Thermal pressure's slope (MPa/K) | α (10⁻⁶/K) |
| --- | --- | --- | --- |
| xx | 0.340 | 0.592 | 3.82 |
| yy | 0.714 | 1.242 | 40.15 |
| zz | 0.530 | 0.922 | 7.04 |
| yz | 0.000 | 0.000 | 0.00 |
| xz | 0.210 | 0.365 | 20.04 |
| xy | 0.000 | 0.000 | 0.00 |

The first three add up to a volume coefficient of 51.0×10⁻⁶/K, and the shears are engineering strains. The tensor's principal values are −4.7, 15.6, 40.1×10⁻⁶/K. Zero-point motion alone swells the static cell by 0.68% in volume. The heat capacity at constant pressure adds T·V·α·C·α, which is 0.0247 k per atom at 300 K.

| T (K) | γ = αBV/Cv | α along a (10⁻⁶/K) | along b | along c | α volume | Volume over the static one (%) | Cp (J/(K mol of atoms)) |
| --- | --- | --- | --- | --- | --- | --- | --- |
| 30 | 0.605 | 3.91 | 15.58 | −1.95 | 13.47 | 0.692 | 3.424 |
| 40 | 0.615 | 4.58 | 20.95 | −2.63 | 20.22 | 0.709 | 5.056 |
| 50 | 0.612 | 4.79 | 25.04 | −3.37 | 25.76 | 0.732 | 6.482 |
| 75 | 0.590 | 4.63 | 31.55 | −4.83 | 35.10 | 0.809 | 9.170 |
| 100 | 0.567 | 4.25 | 35.07 | −5.49 | 40.38 | 0.904 | 11.000 |
| 125 | 0.544 | 3.95 | 37.08 | −5.56 | 43.58 | 1.009 | 12.384 |
| 150 | 0.522 | 3.75 | 38.27 | −5.31 | 45.69 | 1.121 | 13.535 |
| 200 | 0.485 | 3.63 | 39.47 | −4.51 | 48.33 | 1.356 | 15.445 |
| 250 | 0.456 | 3.69 | 39.95 | −3.71 | 49.92 | 1.602 | 17.003 |
| 300 | 0.434 | 3.82 | 40.15 | −3.04 | 51.01 | 1.855 | 18.288 |
| 350 | 0.417 | 3.98 | 40.21 | −2.51 | 51.79 | 2.112 | 19.352 |
| 400 | 0.404 | 4.13 | 40.21 | −2.10 | 52.38 | 2.372 | 20.234 |
| 450 | 0.394 | 4.27 | 40.19 | −1.77 | 52.85 | 2.636 | 20.968 |
| 500 | 0.385 | 4.39 | 40.16 | −1.52 | 53.21 | 2.901 | 21.582 |
| 600 | 0.374 | 4.60 | 40.09 | −1.14 | 53.75 | 3.436 | 22.537 |
| 700 | 0.366 | 4.76 | 40.03 | −0.89 | 54.11 | 3.975 | 23.233 |
| 800 | 0.361 | 4.88 | 39.98 | −0.72 | 54.37 | 4.518 | 23.756 |

Under 30 K the mesh is too coarse for the few modes that count. By 900 K the strain from warming has passed 1.7% in the mean or 3% in one direction, and a theory of first order gives no value.

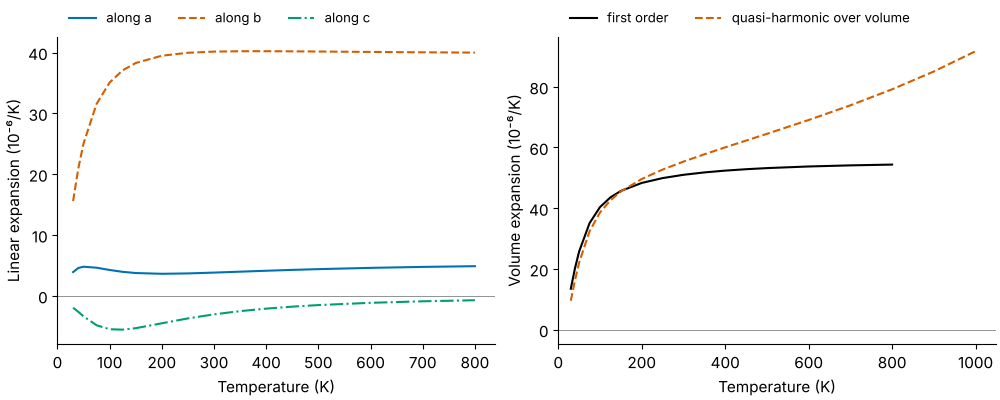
The coefficients of thermal expansion of S13, along the conventional cell's axes to first order (left) and of its volume (right). The first-order curves end before the strain from warming passes 1.7% in the mean or 3% in one direction. The quasi-harmonic curve ends where its least free energy leaves the volumes in the fit, or at 1,000 K.

#### The quasi-harmonic approximation over volume

At each of these volumes the cell's shape and the atoms were relaxed in the static potential, and the phonons were calculated again. Energies are in meV per atom, the static one being measured from the static minimum.

| Change (%) | Volume (Å³/atom) | Static energy | Static pressure (GPa) | Lowest mode (THz) | Mean (THz) | Phonons' free energy at 0 K | 300 K | 600 K | 900 K | In the fit |
| --- | --- | --- | --- | --- | --- | --- | --- | --- | --- | --- |
| −3.5 | 16.659 | 1.11 | 0.629 | 0.10 | 12.210 | 75.74 | 32.61 | −71.16 | −210.15 | no |
| −2.0 | 16.918 | 0.34 | 0.332 | 0.10 | 12.176 | 75.54 | 32.02 | −72.25 | −211.75 | yes |
| −1.0 | 17.090 | 0.08 | 0.157 | 0.10 | 12.156 | 75.41 | 31.65 | −72.93 | −212.76 | yes |
| 0.0 | 17.263 | 0.00 | 0.000 | 0.12 | 12.138 | 75.30 | 31.35 | −73.50 | −213.61 | yes |
| 1.0 | 17.436 | 0.08 | −0.140 | 0.11 | 12.121 | 75.19 | 31.05 | −74.05 | −214.41 | yes |
| 2.0 | 17.608 | 0.30 | −0.268 | 0.12 | 12.105 | 75.09 | 30.81 | −74.48 | −215.05 | yes |
| 3.5 | 17.867 | 0.89 | −0.475 | 0.14 | 12.079 | 74.93 | 30.48 | −75.09 | −215.93 | yes |
| 5.0 | 18.126 | 1.85 | −0.713 | 0.13 | 12.047 | 74.73 | 30.03 | −75.88 | −217.09 | yes |
| 7.0 | 18.472 | 3.73 | −1.027 | 0.13 | 11.997 | 74.42 | 29.21 | −77.40 | −219.32 | yes |
| 9.5 | 18.903 | 7.00 | −1.395 | 0.12 | 11.933 | 74.03 | 28.13 | −79.40 | −222.27 | yes |

Modes that are imaginary or under 0.1 THz are left out of the sums, and take their entropy with them. So the fit uses the longest run of volumes round the static one in which a real lowest mode keeps a third of its frequency, the share that is left out changes by under 0.05%, the cell relaxed, and the results lie on smooth curves.

The static energy is fitted by a third-order Birch–Murnaghan curve, which gives the calculated pressures within 0.06 GPa, and the phonons' free energy by a parabola, which misses it at 300 K by at most 0.117 meV per atom. Their sum F is least at the equilibrium volume. There B = V·∂²F/∂V², α = (∂s/∂V)/B with s the entropy, and Cp = Cv + T·V·B·α².

| T (K) | Volume (Å³/atom) | B (GPa) | α volume (10⁻⁶/K) | The same to first order | Cp (J/(K mol of atoms)) |
| --- | --- | --- | --- | --- | --- |
| 0 | 17.4077 | 13.6 | 0.0 | 0.0 | 0.000 |
| 50 | 17.4146 | 13.6 | 22.1 | 25.8 | 6.500 |
| 75 | 17.4265 | 13.5 | 32.4 | 35.1 | 9.178 |
| 100 | 17.4424 | 13.5 | 38.6 | 40.4 | 10.996 |
| 125 | 17.4598 | 13.4 | 42.6 | 43.6 | 12.368 |
| 150 | 17.4792 | 13.4 | 45.5 | 45.7 | 13.508 |
| 200 | 17.5208 | 13.3 | 49.6 | 48.3 | 15.403 |
| 250 | 17.5660 | 13.2 | 52.7 | 49.9 | 16.950 |
| 300 | 17.6137 | 13.1 | 55.4 | 51.0 | 18.227 |
| 350 | 17.6633 | 13.0 | 57.8 | 51.8 | 19.285 |
| 400 | 17.7154 | 12.9 | 60.0 | 52.4 | 20.166 |
| 450 | 17.7700 | 12.8 | 62.3 | 52.8 | 20.902 |
| 500 | 17.8261 | 12.7 | 64.5 | 53.2 | 21.522 |
| 600 | 17.9457 | 12.5 | 69.1 | 53.7 | 22.501 |
| 700 | 18.0742 | 12.2 | 73.9 | 54.1 | 23.241 |
| 800 | 18.2132 | 12.0 | 79.2 | 54.4 | 23.835 |
| 900 | 18.3631 | 11.6 | 85.0 | none | 24.345 |
| 1000 | 18.5259 | 11.3 | 91.7 | none | 24.817 |

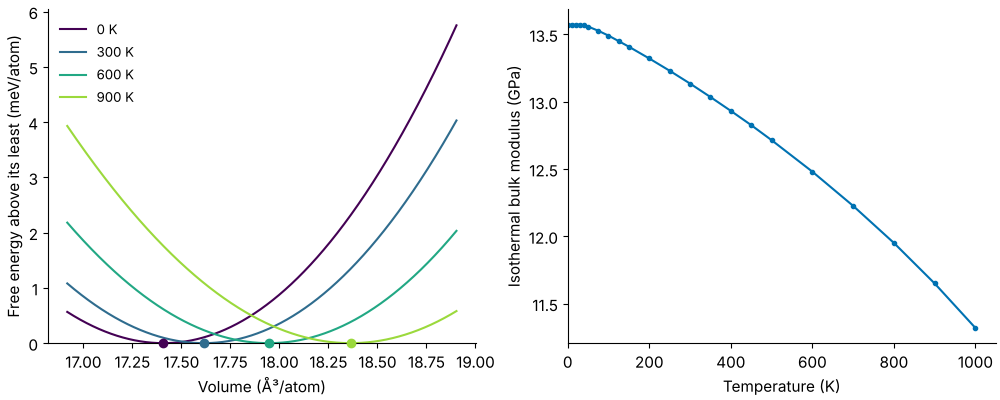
The fitted quasi-harmonic free energy of S13 against volume, each curve measured from its own lowest value, with a dot on each minimum that lies inside the range (left). The bulk modulus is the curvature at the minimum (right).

#### Error bars

The first-order calculation was repeated with a supercell of 168 atoms, a mesh of 8×6×6 and strains of ±1.0%. Its lowest mode is 1.10i THz. At 300 K the two runs give the following.

| Run | α along a (10⁻⁶/K) | along b | along c | α volume | γ = αBV/Cv | Static B (GPa) | Cp (J/(K mol of atoms)) | Entropy (J/(K mol of atoms)) |
| --- | --- | --- | --- | --- | --- | --- | --- | --- |
| Main | 3.82 | 40.15 | −3.04 | 51.01 | 0.43 | 14.79 | 18.29 | 26.14 |
| Repeated | 9.19 | 41.58 | −3.92 | 54.77 | 0.47 | 14.89 | 18.24 | 25.98 |

The fit over volume was repeated without an outer volume.

| Fit | B (GPa) | α volume (10⁻⁶/K) |
| --- | --- | --- |
| All volumes | 13.13 | 55.36 |
| Without the smallest | 11.99 | 54.39 |
| Without the largest | 14.01 | 51.41 |

The potential was tested against r²SCAN+rVV10 in a cell of 28 atoms of S13, at rest and with every atom moved at random by about 0.06 Å along each axis, one way and then the opposite way. The part of the forces that changes sign is harmonic, and the part that keeps its sign is anharmonic.

| Part | DFT's rms force (eV/Å) | The potential's over DFT's, by least squares | Rms miss |
| --- | --- | --- | --- |
| Harmonic | 1.4356 | 1.05 | 5% |
| Anharmonic | 0.4744 | 1.04 | 4% |

Scaling each set of constants to match DFT gives a further row. The expansion goes as the cubic constants over the square of the harmonic ones, γ as their plain ratio, B as the harmonic ones, and the entropy as −1.5R times their logarithm.

| Value | Source | Arithmetic | Change |
| --- | --- | --- | --- |
| Volume expansion, first order (10⁻⁶/K) | supercell, mesh and strain | 54.77 − 51.01 | 3.76 |
| Volume expansion, first order (10⁻⁶/K) | the two theories | 55.36 − 51.01 | 4.35 |
| Volume expansion, first order (10⁻⁶/K) | the potential against DFT | 51.01 × (1.05²/1.04 − 1) | 3.07 |
| Volume expansion, quasi-harmonic over volume (10⁻⁶/K) | the two theories | 51.01 − 55.36 | −4.35 |
| Volume expansion, quasi-harmonic over volume (10⁻⁶/K) | the fit's range | 51.41 − 55.36 | −3.95 |
| Volume expansion, quasi-harmonic over volume (10⁻⁶/K) | the potential against DFT | 55.36 × (1.05²/1.04 − 1) | 3.33 |
| Grüneisen parameter, αBV/Cv | supercell, mesh and strain | 0.47 − 0.43 | 0.04 |
| Grüneisen parameter, αBV/Cv | the two theories | 4.35 × 0.0085, which is BV/Cv in 10⁶ K | 0.04 |
| Grüneisen parameter, αBV/Cv | the potential against DFT | 0.43 × (1.05/1.04 − 1) | 0.00 |
| Cp (J/(K mol of atoms)) | supercell, mesh and strain | 18.24 − 18.29 | −0.05 |
| Cp (J/(K mol of atoms)) | the expansion's bar | 2 × 6.52/60.44 × 0.21, which is Cp − Cv; 60.44 is the sum of the principal expansions without their signs | 0.05 |
| Vibrational entropy (J/(K mol of atoms)) | supercell, mesh and strain | 25.98 − 26.14 | −0.16 |
| Vibrational entropy (J/(K mol of atoms)) | the potential against DFT | 1.5R × ln 1.05 | 0.61 |
| Static bulk modulus (GPa) | supercell, mesh and strain | 14.89 − 14.79 | 0.10 |
| Static bulk modulus (GPa) | the potential against DFT | 14.79 × (1/1.05 − 1) | −0.70 |
| Bulk modulus, quasi-harmonic over volume (GPa) | the fit's range | 11.99 − 13.13 | −1.14 |
| Bulk modulus, quasi-harmonic over volume (GPa) | the potential against DFT | 13.13 × (1/1.05 − 1) | −0.63 |

A value's bar is the root of the sum of the squares of its changes, and at least one in the last place that is printed.

### The polymorph's values

| At 300 K | Value | Error bar | The bar covers |
| --- | --- | --- | --- |
| Volume expansion, first order (10⁻⁶/K) | 51.0 | ±6.5 | supercell, mesh and strain; the two theories; the potential against DFT |
| Volume expansion, quasi-harmonic over volume (10⁻⁶/K) | 55.4 | ±6.8 | the two theories; the fit's range; the potential against DFT |
| Grüneisen parameter, αBV/Cv | 0.43 | ±0.06 | supercell, mesh and strain; the two theories; the potential against DFT |
| Cp (J/(K mol of atoms)) | 18.29 | ±0.07 | supercell, mesh and strain; the expansion's bar |
| Vibrational entropy (J/(K mol of atoms)) | 26.14 | ±0.63 | supercell, mesh and strain; the potential against DFT |
| Static bulk modulus (GPa) | 14.8 | ±0.7 | supercell, mesh and strain; the potential against DFT |
| Bulk modulus, quasi-harmonic over volume (GPa) | 13.1 | ±1.3 | the fit's range; the potential against DFT |
| Cp (J/(g K)) | 0.472 | ±0.002 | supercell, mesh and strain; the expansion's bar |
| Debye temperature of the hot limit, from the mean square frequency (K) | 1037 | not calculated | nothing |

The linear expansion of S13 at 300 K, to first order and in 10⁻⁶/K, is:

| Run | Along a | Along b | Along c | Least principal value | Middle | Greatest |
| --- | --- | --- | --- | --- | --- | --- |
| Main | 3.8 | 40.1 | −3.0 | −4.7 | 15.6 | 40.1 |
| Repeated with other settings | 9.2 | 41.6 | −3.9 | −4.1 | 17.3 | 41.6 |

As a test, six supercells were drawn from the harmonic phonons' own distribution of displacements, with zero-point motion. This is the rms force that the harmonic constants miss in them, as a share of the whole, at the first of 100, 300 and 600 K where it passes 40%. A large share need not shift an element's mean frequency much.

| T (K) | All atoms of S13 | B | O | Cu | Rb |
| --- | --- | --- | --- | --- | --- |
| 600 | 39% | 29% | 44% | 34% | 49% |

No bar covers anharmonicity beyond the quasi-harmonic level or the functional's error. The test against DFT enters only as overall ratios of the forces in a fixed cell, and strains nothing, so the potential's error can be far over these bars, most of all in the bulk modulus. For Rb in S13 49% of the rms force isn't harmonic at 600 K, so that element's motion is rough from there. No separate long-range electric term is added to the phonons, so the splitting of longitudinal from transverse optical modes is missing at Γ and rough near it. Values above room temperature assume that the phase survives.

The route over volume fits a parabola to the phonons' free energy and entropy. On the same volumes, other polynomials give:

| T (K) | Fit | Volume expansion (10⁻⁶/K) | Bulk modulus (GPa) |
| --- | --- | --- | --- |
| 300 | Parabola, as above | 55.4 | 13.1 |
| 300 | Cubic | 42.7 | 15.0 |
| 300 | Quartic | 38.8 | 14.4 |

So these quasi-harmonic values hang on the fit's order, which no bar covers. The higher orders also follow the noise more, so they don't replace the parabola's.

Further known sources of error: the form of the fit or interpolation.

## Inelastic neutron scattering of polymorph S13

The phonons here are calculated in the learned interatomic potential that was used for the structure search.

A neutron that creates a phonon loses that phonon's energy, so the scattering at each momentum transfer Q maps the spectrum. For one mode of angular frequency ω and eigenvector e, the strength is |Σ b·exp(−Q·U·Q/2)·(Q·e)/√m|²·(n + 1)·ħ/(2ω). Σ runs over the primitive cell's N atoms, b is the natural element's coherent scattering length in pymatgen's table, U the atom's mean square displacement, m its mass and n the mode's occupation. The dynamical matrix is taken at Q with the atoms' positions in its phases, so e already holds the phase factor through which the atoms interfere. S(Q, E) is the sum of the strengths in an energy bin, averaged over the directions of Q, and divided by N and by the bin's width. Modes under 0.1 THz are left out.

### Polymorph S13

The phonons are the learned potential's, from a supercell of 336 atoms. In each of 40 shells of Q, 0.25 1/Å thick, 100 vectors were drawn at random. The table gives S(Q, E) in thousandths of fm² per meV and atom, averaged over ranges of Q in 1/Å. Empty rows are skipped. Below the optical modes the scattering comes from few of the vectors, and is the least sure. Warming fills the low modes, but its thermal factor also weakens every one-phonon line, so the warm spectrum can lie under the cold one at high energies.

| Energy (meV) | 20 K, Q 0 to 2 | 20 K, Q 2 to 4 | 20 K, Q 4 to 6 | 20 K, Q 6 to 8 | 20 K, Q 8 to 10 | 300 K, Q 2 to 10 |
| --- | --- | --- | --- | --- | --- | --- |
| 0.0 to 2.6 | 4.9 | 30.8 | 75.9 | 153.6 | 145.9 | 400.6 |
| 2.6 to 5.2 | 8.5 | 76.0 | 201.6 | 322.2 | 456.5 | 633.2 |
| 5.2 to 7.9 | 9.7 | 74.4 | 216.3 | 374.6 | 539.2 | 483.3 |
| 7.9 to 10.5 | 6.9 | 49.5 | 140.8 | 238.9 | 347.0 | 240.1 |
| 10.5 to 13.1 | 7.4 | 41.9 | 120.3 | 202.3 | 303.9 | 164.8 |
| 13.1 to 15.7 | 6.1 | 31.3 | 88.8 | 149.1 | 227.1 | 111.4 |
| 15.7 to 18.3 | 2.5 | 19.4 | 55.0 | 93.5 | 122.6 | 59.0 |
| 18.3 to 20.9 | 4.9 | 30.5 | 79.9 | 138.6 | 183.5 | 79.6 |
| 20.9 to 23.6 | 2.7 | 14.6 | 40.3 | 69.3 | 94.4 | 36.3 |
| 23.6 to 26.2 | 2.1 | 11.2 | 33.2 | 53.7 | 79.2 | 27.5 |
| 26.2 to 28.8 | 2.0 | 14.3 | 36.4 | 63.4 | 86.9 | 27.7 |
| 28.8 to 31.4 | 1.6 | 11.3 | 29.3 | 48.0 | 68.9 | 22.3 |
| 31.4 to 34.0 | 0.7 | 4.7 | 15.7 | 26.0 | 31.9 | 11.0 |
| 34.0 to 36.6 | 0.3 | 2.5 | 8.9 | 13.2 | 20.2 | 6.0 |
| 36.6 to 39.3 | 0.1 | 0.5 | 1.6 | 3.0 | 4.0 | 1.2 |
| 44.5 to 47.1 | 0.9 | 6.2 | 21.3 | 32.9 | 48.7 | 13.7 |
| 52.3 to 55.0 | 0.9 | 5.8 | 15.6 | 26.0 | 40.5 | 9.8 |
| 55.0 to 57.6 | 0.9 | 4.8 | 16.5 | 24.8 | 39.5 | 9.9 |
| 57.6 to 60.2 | 0.6 | 2.2 | 7.4 | 11.7 | 17.2 | 4.9 |
| 60.2 to 62.8 | 0.7 | 3.2 | 8.3 | 15.2 | 22.3 | 5.7 |
| 62.8 to 65.4 | 0.4 | 1.9 | 4.9 | 8.4 | 13.7 | 3.3 |
| 65.4 to 68.1 | 0.5 | 2.7 | 7.2 | 11.6 | 19.4 | 4.7 |
| 68.1 to 70.7 | 0.8 | 3.2 | 8.0 | 13.8 | 21.3 | 5.0 |
| 70.7 to 73.3 | 0.4 | 1.2 | 3.4 | 5.0 | 8.1 | 2.0 |
| 73.3 to 75.9 | 0.1 | 0.5 | 1.7 | 2.6 | 4.2 | 1.0 |
| 75.9 to 78.5 | 0.7 | 3.9 | 14.6 | 24.2 | 35.1 | 8.7 |
| 78.5 to 81.1 | 0.4 | 2.5 | 8.4 | 13.0 | 19.4 | 4.8 |
| 83.8 to 86.4 | 0.2 | 1.3 | 4.8 | 6.9 | 11.0 | 2.7 |
| 86.4 to 89.0 | 0.8 | 4.8 | 16.5 | 26.3 | 39.9 | 9.9 |
| 89.0 to 91.6 | 0.1 | 0.5 | 2.0 | 2.5 | 3.8 | 1.1 |
| 91.6 to 94.2 | 0.4 | 7.3 | 21.3 | 34.8 | 57.4 | 13.9 |
| 94.2 to 96.8 | 0.0 | 0.6 | 1.2 | 2.6 | 4.6 | 1.0 |
| 115.2 to 117.8 | 1.6 | 5.2 | 15.3 | 30.2 | 36.6 | 10.0 |
| 117.8 to 120.4 | 0.0 | 0.1 | 0.4 | 0.8 | 0.9 | 0.2 |
| 141.3 to 144.0 | 0.0 | 0.2 | 0.2 | 0.6 | 0.5 | 0.2 |
| 144.0 to 146.6 | 0.3 | 4.4 | 5.8 | 14.6 | 18.8 | 5.4 |
| 146.6 to 149.2 | 0.3 | 3.3 | 4.1 | 11.4 | 15.0 | 4.1 |
| 149.2 to 151.8 | 0.1 | 0.7 | 0.8 | 2.0 | 2.5 | 0.7 |
| 164.9 to 167.5 | 0.1 | 1.1 | 1.4 | 3.3 | 5.1 | 1.3 |
| 167.5 to 170.1 | 0.3 | 3.6 | 4.1 | 9.8 | 14.6 | 3.9 |
| 170.1 to 172.8 | 0.2 | 2.5 | 2.8 | 7.5 | 10.5 | 2.8 |
| 172.8 to 175.4 | 0.1 | 0.7 | 0.9 | 2.1 | 2.9 | 0.8 |
| 175.4 to 178.0 | 0.0 | 0.1 | 0.1 | 0.2 | 0.3 | 0.1 |

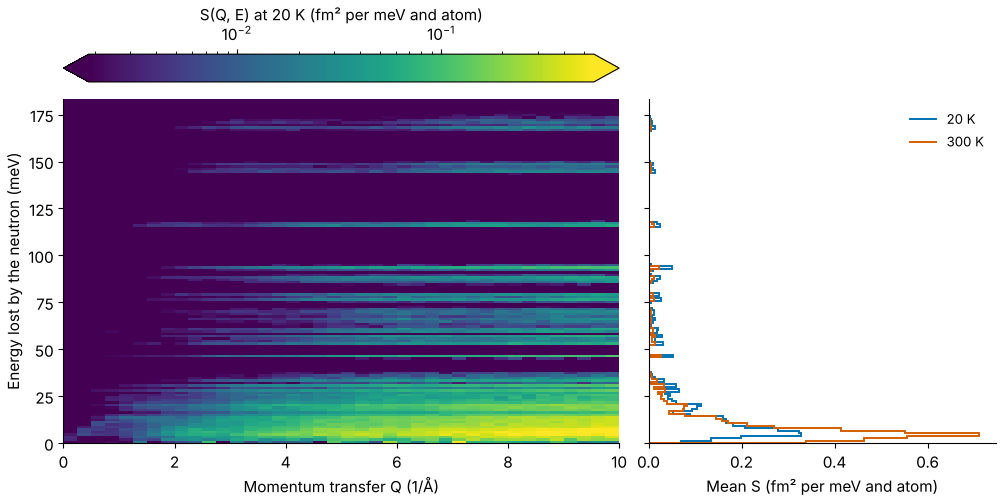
The coherent one-phonon scattering by a powder of S13 at 20 K (left, on a logarithmic scale), and its mean over Q from 2 to 10 1/Å at two temperatures (right). The speckle comes from sampling 100 vectors in each shell of Q.

These are the peaks of the mean spectrum at 20 K. A peak is a bin, 1.31 meV wide, that stands over three combined standard errors above the dip between it and any higher one. The search starts after the first bin that lies wholly above 0.1 THz, and at most the ten highest are listed.

| Energy (meV) | THz | S (fm² per meV and atom) | Standard error of S over ten batches of directions |
| --- | --- | --- | --- |
| 4.6 | 1.11 | 0.3282 | ±0.0099 |
| 20.3 | 4.90 | 0.1123 | ±0.0020 |
| 28.1 | 6.80 | 0.0647 | ±0.0018 |
| 30.8 | 7.44 | 0.0594 | ±0.0014 |
| 33.4 | 8.07 | 0.0327 | ±0.0008 |
| 46.5 | 11.23 | 0.0527 | ±0.0009 |
| 53.0 | 12.82 | 0.0301 | ±0.0008 |
| 56.9 | 13.77 | 0.0287 | ±0.0008 |
| 76.6 | 18.51 | 0.0276 | ±0.0006 |
| 93.6 | 22.63 | 0.0499 | ±0.0010 |

### Limits

As a test, six supercells were drawn from the harmonic phonons' own distribution of displacements, with zero-point motion. This is the rms force that the harmonic constants miss in them, as a share of the whole, at the first of 100, 300 and 600 K where it passes 40%. A large share need not shift an element's mean frequency much.

| T (K) | All atoms of S13 | B | O | Cu | Rb |
| --- | --- | --- | --- | --- | --- |
| 600 | 39% | 29% | 44% | 34% | 49% |

The bars cover the sampling alone. Incoherent scattering, absorption, scattering by several phonons and the modes' widths are left out, as is which Q and E an instrument can reach. For Rb in S13 49% of the rms force isn't harmonic at 600 K, so that element's motion is rough from there. No separate long-range electric term is added to the phonons, so the splitting of longitudinal from transverse optical modes is missing at Γ and rough near it. Neutrons are strongly absorbed by natural B, and that absorption is left out.

## Powder patterns and thermal motion of polymorph S13

DFT here is VASP in r²SCAN+rVV10.

The phonons here are calculated in the learned interatomic potential that was used for the structure search.

A powder pattern is how a laboratory would recognise the phase. The lines' places follow from the cell by Bragg's law, λ = 2d sin θ, and their strengths from the structure factor F = Σ f·exp(−2π² g·U·g)·exp(2πi g·r), summed over the atoms. Here g is the reciprocal vector of length 1/d, r an atom's place, U its tensor of mean square displacements, and f its scattering strength. For X-rays f starts at the atomic number and falls with sin θ/λ, and for neutrons it's a fixed length, which doesn't grow with the atomic number. Both come from standard tables for neutral, natural atoms. The wavelength is set to λ = 1.5406 Å (copper Kα₁) throughout.

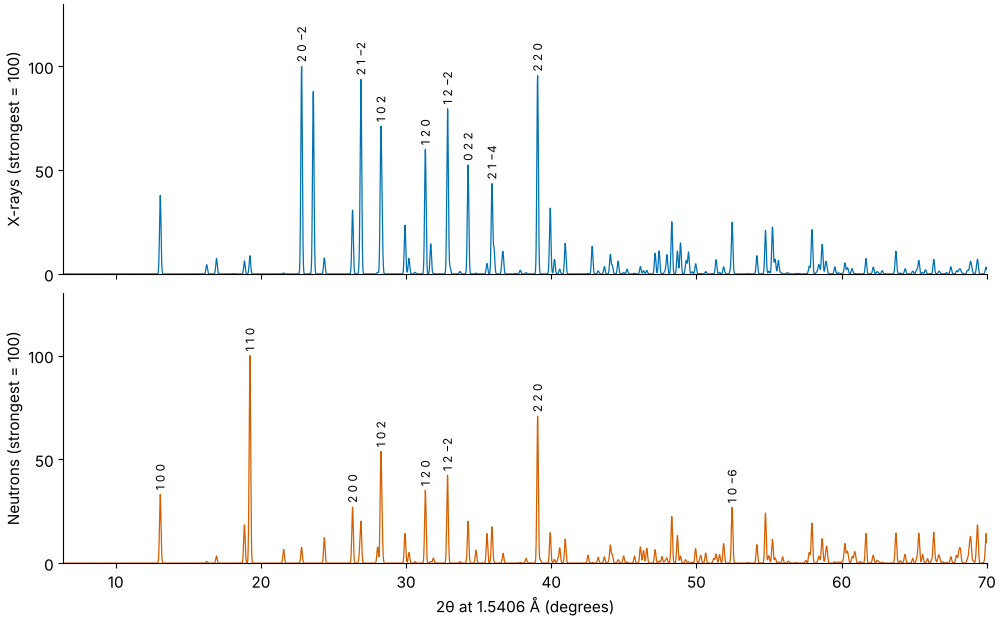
The calculated powder pattern of S13, for X-rays (top) and neutrons (bottom). Lines are given a full width of 0.12°, and some strong peaks are labelled, in the conventional cell of S13, by the reflection that adds the most at their top.

### Polymorph S13

DFT's static cell, in P2_1/c, has a = 7.965, b = 6.221 and c = 11.076 Å, with α = 90.0°, β = 122.3° and γ = 90.0°. The thermal strain comes from the learned potential's phonons in twelve strained cells. To first order it is the elastic compliance times Σ E·γ/V, where E is a mode's energy with its zero-point part, γ its Grüneisen tensor and V the volume. At 300 K that gives 0.26%, 1.15% and 0.12% along a, b and c. The cell then has a = 7.985, b = 6.292 and c = 11.090 Å, with α = 90.0°, β = 122.0° and γ = 90.0°, which is 1.9% larger in volume. The fractional coordinates are left as DFT's.

#### Thermal motion

An atom of mass m has U = Σ E·e·e*/(m·ω²), averaged over the mesh's wave vectors and summed over the branches, where E is a mode's energy with its zero-point part and e the atom's part of its eigenvector. These come from the learned potential's harmonic phonons, on a mesh of 10×8×8. A finite mesh misses a little of the longest waves' motion. At 300 K the distinct sites have the following, in Å², with B = 8π²U for the mean.

| Element and Wyckoff letter | x | y | z | Least U | Middle | Greatest | Mean U | B |
| --- | --- | --- | --- | --- | --- | --- | --- | --- |
| B e | 0.7103 | 0.2408 | 0.4196 | 0.0114 | 0.0194 | 0.0202 | 0.0170 | 1.34 |
| O e | 0.2640 | 0.8950 | 0.9760 | 0.0116 | 0.0215 | 0.0329 | 0.0220 | 1.74 |
| O e | 0.5778 | 0.0775 | 0.3786 | 0.0180 | 0.0203 | 0.0374 | 0.0252 | 1.99 |
| O e | 0.1682 | 0.7288 | 0.6300 | 0.0126 | 0.0208 | 0.0358 | 0.0230 | 1.82 |
| Cu d | 0.5000 | 0.5000 | 0.0000 | 0.0162 | 0.0232 | 0.0315 | 0.0236 | 1.87 |
| Cu b | 0.5000 | 0.0000 | 0.0000 | 0.0139 | 0.0238 | 0.0321 | 0.0233 | 1.84 |
| Cu e | 0.2240 | 0.7986 | 0.8050 | 0.0113 | 0.0229 | 0.0272 | 0.0205 | 1.62 |
| Rb e | 0.7967 | 0.7721 | 0.8650 | 0.0207 | 0.0227 | 0.0338 | 0.0257 | 2.03 |

| T (K) | Mean U of B | Mean U of O | Mean U of Cu | Mean U of Rb |
| --- | --- | --- | --- | --- |
| 0 | 0.0034 | 0.0043 | 0.0028 | 0.0030 |
| 100 | 0.0070 | 0.0092 | 0.0078 | 0.0090 |
| 200 | 0.0119 | 0.0162 | 0.0148 | 0.0173 |
| 300 | 0.0170 | 0.0234 | 0.0220 | 0.0257 |
| 400 | 0.0221 | 0.0308 | 0.0292 | 0.0342 |
| 600 | 0.0326 | 0.0457 | 0.0436 | 0.0512 |
| 900 | 0.0484 | 0.0683 | 0.0653 | 0.0767 |

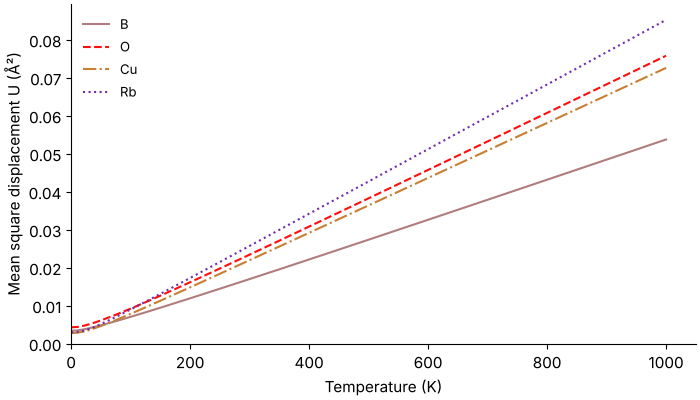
The harmonic mean square displacement along one direction in S13, averaged over directions and over each element's atoms. What remains at 0 K is zero-point motion.

#### The strongest X-ray line, worked through

For 2 0 −2, d = 3.8964 Å, so 2θ = 22.80° and sin θ/λ = 0.1283 per Å. Each element's sum is over its atoms in the calculated cell of 28, and holds their phases and thermal factors.

| Element | f (electrons) | Sum, real part | Imaginary part |
| --- | --- | --- | --- |
| B | 3.63 | −3.416 | 0.000 |
| O | 6.82 | −3.097 | 0.000 |
| Cu | 26.13 | 5.938 | 0.000 |
| Rb | 32.64 | 2.508 | 0.000 |

Adding f times each sum gives |F| = 203.5 electrons. The line's strength is |F|² times the number of equivalent reflections, 2, times the Lorentz and polarisation factor (1 + cos²2θ)/(sin²θ·cos θ) = 48.3. Neutrons have the same form without the factor 1 + cos²2θ.

#### Lines

From 2θ = 3.1° to 70°, 148 distinct reflections reach 1% of the strongest for X-rays or for neutrons. Reflections that overlap are listed apart.

| h k l | d (Å) | 2θ (°) | Equivalents | X-ray F (electrons) | X-ray strength (strongest = 100) | Neutron F (fm) | Neutron strength (strongest = 100) |
| --- | --- | --- | --- | --- | --- | --- | --- |
| 1 0 0 | 6.7682 | 13.07 | 2 | 70.7 | 37.8 | 33.5 | 33.1 |
| 1 0 −2 | 5.4442 | 16.27 | 2 | 30.3 | 4.4 | 6.6 | 0.8 |
| 0 1 1 | 5.2290 | 16.94 | 4 | 29.0 | 7.5 | 9.9 | 3.4 |
| 0 0 2 | 4.6999 | 18.87 | 2 | 42.0 | 6.3 | 35.9 | 18.4 |
| 1 1 0 | 4.6084 | 19.24 | 4 | 35.7 | 8.8 | 60.3 | 100.0 |
| 1 1 −2 | 4.1171 | 21.57 | 4 | 9.2 | 0.5 | 17.3 | 6.6 |
| 2 0 −2 | 3.8964 | 22.80 | 2 | 203.5 | 100.0 | 27.5 | 7.5 |
| 0 1 2 | 3.7655 | 23.61 | 4 | 139.9 | 87.9 | 0.9 | 0.0 |
| 1 1 1 | 3.6494 | 24.37 | 4 | 42.8 | 7.7 | 26.6 | 12.3 |
| 2 0 0 | 3.3841 | 26.31 | 2 | 131.2 | 30.8 | 60.0 | 27.0 |
| 2 1 −1 | 3.3235 | 26.80 | 4 | 33.5 | 3.9 | 17.3 | 4.3 |
| 2 1 −2 | 3.3127 | 26.89 | 4 | 164.9 | 92.9 | 36.5 | 19.2 |
| 1 1 −3 | 3.1798 | 28.04 | 4 | 15.8 | 0.8 | 24.1 | 7.8 |
| 1 0 2 | 3.1550 | 28.26 | 2 | 205.5 | 64.9 | 87.2 | 49.8 |
| 0 2 0 | 3.1462 | 28.34 | 2 | 113.5 | 19.7 | 44.1 | 12.7 |
| 0 2 1 | 2.9835 | 29.92 | 4 | 88.3 | 21.2 | 34.2 | 13.8 |
| 2 1 0 | 2.9804 | 29.96 | 4 | 31.8 | 2.8 | 7.2 | 0.6 |
| 2 1 −3 | 2.9572 | 30.20 | 4 | 52.9 | 7.5 | 21.0 | 5.1 |
| 1 2 0 | 2.8530 | 31.33 | 4 | 156.1 | 60.1 | 57.0 | 35.1 |
| 1 1 2 | 2.8203 | 31.70 | 4 | 77.7 | 14.5 | 8.7 | 0.8 |
| 0 1 3 | 2.8048 | 31.88 | 4 | 10.3 | 0.3 | 15.2 | 2.4 |
| 1 2 −2 | 2.7240 | 32.85 | 4 | 155.9 | 54.0 | 62.5 | 38.6 |
| 2 0 −4 | 2.7221 | 32.88 | 2 | 157.5 | 27.5 | 29.2 | 4.2 |
| 1 0 −4 | 2.7098 | 33.03 | 2 | 53.2 | 3.1 | 0.5 | 0.0 |
| 3 0 −2 | 2.6569 | 33.71 | 2 | 33.9 | 1.2 | 12.5 | 0.7 |
| 0 2 2 | 2.6145 | 34.27 | 4 | 160.8 | 52.5 | 47.0 | 20.1 |
| 1 2 1 | 2.5747 | 34.82 | 4 | 13.5 | 0.4 | 26.4 | 6.2 |
| 2 1 1 | 2.5217 | 35.57 | 4 | 51.9 | 5.0 | 40.9 | 14.3 |
| 2 1 −4 | 2.4983 | 35.92 | 4 | 153.8 | 43.3 | 45.7 | 17.5 |
| 1 1 −4 | 2.4888 | 36.06 | 4 | 80.6 | 11.8 | 7.6 | 0.5 |
| 2 2 −1 | 2.4522 | 36.62 | 4 | 53.2 | 5.0 | 3.9 | 0.1 |
| 2 2 −2 | 2.4478 | 36.68 | 4 | 40.8 | 2.9 | 15.6 | 2.0 |
| 3 1 −2 | 2.4477 | 36.69 | 4 | 56.1 | 5.5 | 18.5 | 2.8 |
| 3 0 −4 | 2.3743 | 37.86 | 2 | 46.4 | 1.8 | 10.3 | 0.4 |
| 0 0 4 | 2.3500 | 38.27 | 2 | 28.2 | 0.6 | 24.8 | 2.3 |
| 2 2 0 | 2.3042 | 39.06 | 4 | 250.5 | 95.5 | 99.2 | 70.8 |
| 2 2 −3 | 2.2934 | 39.25 | 4 | 5.3 | 0.0 | 14.8 | 1.6 |
| 3 0 0 | 2.2561 | 39.93 | 2 | 209.0 | 31.7 | 65.1 | 14.6 |
| 1 1 3 | 2.2418 | 40.19 | 4 | 27.4 | 1.1 | 7.8 | 0.4 |
| 2 0 2 | 2.2399 | 40.23 | 2 | 92.7 | 6.1 | 20.5 | 1.4 |
| 1 2 2 | 2.2278 | 40.46 | 4 | 2.3 | 0.0 | 16.3 | 1.8 |
| 3 1 −4 | 2.2215 | 40.58 | 4 | 39.8 | 2.2 | 28.9 | 5.6 |
| 0 2 3 | 2.2201 | 40.60 | 4 | 9.0 | 0.1 | 16.7 | 1.9 |
| 0 1 4 | 2.2015 | 40.96 | 4 | 103.8 | 14.8 | 41.8 | 11.6 |
| 3 1 0 | 2.1237 | 42.53 | 4 | 13.7 | 0.2 | 24.8 | 3.8 |
| 2 1 2 | 2.1102 | 42.82 | 4 | 103.7 | 13.3 | 8.1 | 0.4 |
| 2 1 −5 | 2.0910 | 43.23 | 4 | 35.2 | 1.5 | 21.7 | 2.8 |
| 2 2 1 | 2.0716 | 43.66 | 4 | 55.0 | 3.6 | 22.6 | 3.0 |
| 1 2 −4 | 2.0532 | 44.07 | 4 | 89.4 | 9.3 | 38.6 | 8.6 |
| 0 3 1 | 2.0471 | 44.21 | 4 | 58.9 | 4.0 | 26.5 | 4.0 |
| 3 2 −2 | 2.0299 | 44.60 | 4 | 73.7 | 6.1 | 16.9 | 1.6 |
| 1 1 −5 | 2.0137 | 44.98 | 4 | 25.9 | 0.7 | 24.8 | 3.5 |
| 1 3 0 | 2.0035 | 45.22 | 4 | 40.8 | 1.8 | 0.3 | 0.0 |
| 3 1 −5 | 1.9824 | 45.73 | 4 | 18.2 | 0.4 | 24.9 | 3.4 |
| 3 2 −1 | 1.9658 | 46.14 | 4 | 58.2 | 3.6 | 38.3 | 7.9 |
| 1 3 −2 | 1.9572 | 46.35 | 4 | 26.5 | 0.7 | 33.9 | 6.1 |
| 4 0 −4 | 1.9482 | 46.58 | 2 | 57.4 | 1.7 | 51.9 | 7.1 |
| 1 0 4 | 1.9258 | 47.15 | 2 | 141.6 | 10.0 | 50.1 | 6.5 |
| 0 3 2 | 1.9154 | 47.43 | 4 | 106.1 | 11.1 | 14.0 | 1.0 |
| 1 2 3 | 1.9078 | 47.63 | 4 | 9.7 | 0.1 | 25.0 | 3.2 |
| 1 3 1 | 1.8996 | 47.85 | 4 | 35.5 | 1.2 | 13.7 | 1.0 |
| 3 2 −4 | 1.8952 | 47.96 | 4 | 97.9 | 9.2 | 22.3 | 2.5 |
| 0 2 4 | 1.8828 | 48.30 | 4 | 163.0 | 25.1 | 67.2 | 22.4 |
| 4 1 −2 | 1.8687 | 48.69 | 4 | 108.9 | 11.0 | 52.1 | 13.3 |
| 4 1 −4 | 1.8610 | 48.90 | 4 | 127.7 | 15.0 | 26.3 | 3.4 |
| 2 3 −1 | 1.8487 | 49.25 | 4 | 44.4 | 1.8 | 18.2 | 1.6 |
| 2 3 −2 | 1.8469 | 49.30 | 4 | 77.0 | 5.3 | 6.4 | 0.2 |
| 2 0 −6 | 1.8424 | 49.43 | 2 | 60.2 | 1.6 | 11.8 | 0.3 |
| 1 1 4 | 1.8415 | 49.45 | 4 | 100.5 | 9.1 | 8.3 | 0.3 |
| 3 2 0 | 1.8334 | 49.69 | 4 | 34.5 | 1.1 | 9.7 | 0.4 |
| 2 2 2 | 1.8247 | 49.94 | 4 | 71.4 | 4.5 | 38.3 | 6.9 |
| 3 0 −6 | 1.8147 | 50.23 | 2 | 14.9 | 0.1 | 23.5 | 1.3 |
| 2 2 −5 | 1.8123 | 50.31 | 4 | 14.1 | 0.2 | 26.2 | 3.2 |
| 0 1 5 | 1.8013 | 50.64 | 4 | 36.8 | 1.2 | 32.7 | 4.9 |
| 2 3 0 | 1.7828 | 51.20 | 4 | 10.3 | 0.1 | 18.2 | 1.5 |
| 2 3 −3 | 1.7778 | 51.35 | 4 | 91.5 | 6.9 | 31.0 | 4.3 |
| 4 1 −1 | 1.7702 | 51.59 | 4 | 30.3 | 0.7 | 30.1 | 4.0 |
| 1 2 −5 | 1.7612 | 51.87 | 4 | 65.1 | 3.4 | 46.2 | 9.4 |
| 1 3 2 | 1.7467 | 52.34 | 4 | 42.7 | 1.4 | 5.0 | 0.1 |
| 3 1 −6 | 1.7437 | 52.43 | 4 | 2.9 | 0.0 | 16.5 | 1.2 |
| 0 3 3 | 1.7430 | 52.46 | 4 | 79.1 | 4.9 | 27.0 | 3.2 |
| 1 0 −6 | 1.7429 | 52.46 | 2 | 225.5 | 19.9 | 101.9 | 22.5 |
| 4 0 0 | 1.6920 | 54.16 | 2 | 155.5 | 8.8 | 65.9 | 8.9 |
| 4 0 −6 | 1.6751 | 54.75 | 2 | 243.5 | 21.0 | 109.3 | 24.1 |
| 3 2 1 | 1.6693 | 54.96 | 4 | 7.3 | 0.0 | 22.4 | 2.0 |
| 2 3 1 | 1.6683 | 55.00 | 4 | 42.9 | 1.3 | 21.2 | 1.8 |
| 4 2 −2 | 1.6618 | 55.23 | 4 | 154.7 | 16.7 | 43.5 | 7.5 |
| 2 3 −4 | 1.6615 | 55.24 | 4 | 91.1 | 5.8 | 31.9 | 4.0 |
| 1 3 −4 | 1.6586 | 55.34 | 4 | 51.9 | 1.9 | 5.4 | 0.1 |
| 4 2 −4 | 1.6564 | 55.43 | 4 | 97.5 | 6.6 | 25.1 | 2.5 |
| 3 1 2 | 1.6505 | 55.64 | 4 | 97.3 | 6.5 | 11.7 | 0.5 |
| 1 2 4 | 1.6425 | 55.94 | 4 | 7.6 | 0.0 | 28.0 | 3.1 |
| 3 3 −3 | 1.6319 | 56.33 | 4 | 17.3 | 0.2 | 16.2 | 1.0 |
| 2 2 3 | 1.6007 | 57.53 | 4 | 17.3 | 0.2 | 18.5 | 1.3 |
| 5 0 −4 | 1.5947 | 57.77 | 2 | 108.9 | 3.7 | 52.2 | 5.1 |
| 4 2 −1 | 1.5913 | 57.90 | 4 | 47.1 | 1.4 | 25.7 | 2.4 |
| 2 2 −6 | 1.5899 | 57.96 | 4 | 181.8 | 20.6 | 69.6 | 17.9 |
| 1 3 3 | 1.5791 | 58.39 | 4 | 59.9 | 2.2 | 21.3 | 1.7 |
| 2 0 4 | 1.5775 | 58.46 | 2 | 104.3 | 3.3 | 35.9 | 2.3 |
| 0 4 0 | 1.5731 | 58.64 | 2 | 156.1 | 7.4 | 63.5 | 7.3 |
| 3 2 −6 | 1.5720 | 58.68 | 4 | 117.4 | 8.4 | 34.5 | 4.3 |
| 3 3 −4 | 1.5720 | 58.68 | 4 | 0.3 | 0.0 | 20.0 | 1.5 |
| 0 0 6 | 1.5666 | 58.90 | 2 | 128.7 | 5.0 | 42.2 | 3.2 |
| 0 3 4 | 1.5648 | 58.98 | 4 | 67.3 | 2.7 | 44.0 | 6.9 |
| 0 4 1 | 1.5515 | 59.53 | 4 | 75.9 | 3.4 | 13.9 | 0.7 |
| 5 1 −3 | 1.5382 | 60.10 | 4 | 21.7 | 0.3 | 18.0 | 1.1 |
| 5 0 −2 | 1.5353 | 60.23 | 2 | 135.5 | 5.3 | 71.0 | 8.8 |
| 3 1 −7 | 1.5321 | 60.37 | 4 | 31.3 | 0.6 | 34.9 | 4.2 |
| 2 3 2 | 1.5310 | 60.41 | 4 | 58.0 | 1.9 | 14.5 | 0.7 |
| 2 1 4 | 1.5301 | 60.45 | 4 | 31.0 | 0.5 | 26.9 | 2.5 |
| 2 3 −5 | 1.5236 | 60.74 | 4 | 57.3 | 1.8 | 29.8 | 3.1 |
| 0 1 6 | 1.5202 | 60.89 | 4 | 5.6 | 0.0 | 36.6 | 4.6 |
| 2 1 −7 | 1.5186 | 60.96 | 4 | 17.1 | 0.2 | 25.2 | 2.2 |
| 3 2 2 | 1.5027 | 61.68 | 4 | 117.2 | 7.5 | 65.3 | 14.3 |
| 5 1 −2 | 1.4916 | 62.19 | 4 | 70.7 | 2.7 | 30.3 | 3.1 |
| 5 0 −6 | 1.4862 | 62.44 | 2 | 61.8 | 1.0 | 23.2 | 0.9 |
| 4 2 −6 | 1.4786 | 62.79 | 4 | 54.6 | 1.6 | 9.7 | 0.3 |
| 2 4 −1 | 1.4596 | 63.71 | 4 | 86.2 | 3.8 | 35.3 | 4.0 |
| 2 4 −2 | 1.4587 | 63.75 | 4 | 127.0 | 8.2 | 60.1 | 11.6 |
| 3 1 3 | 1.4529 | 64.03 | 4 | 32.0 | 0.5 | 19.2 | 1.2 |
| 1 4 −3 | 1.4468 | 64.34 | 4 | 20.9 | 0.2 | 22.3 | 1.6 |
| 4 3 −3 | 1.4460 | 64.38 | 4 | 68.9 | 2.3 | 25.8 | 2.1 |
| 3 3 1 | 1.4357 | 64.90 | 4 | 50.3 | 1.2 | 26.7 | 2.2 |
| 4 3 −2 | 1.4309 | 65.14 | 4 | 45.8 | 1.0 | 11.8 | 0.4 |
| 1 2 5 | 1.4297 | 65.20 | 4 | 53.2 | 1.4 | 27.8 | 2.4 |
| 4 3 −4 | 1.4274 | 65.32 | 4 | 115.2 | 6.4 | 67.2 | 14.0 |
| 5 2 −4 | 1.4224 | 65.58 | 4 | 36.2 | 0.6 | 37.1 | 4.2 |
| 1 3 4 | 1.4186 | 65.78 | 4 | 65.5 | 2.0 | 5.4 | 0.1 |
| 5 1 −1 | 1.4157 | 65.93 | 4 | 11.9 | 0.1 | 22.5 | 1.5 |
| 2 2 4 | 1.4102 | 66.22 | 4 | 5.3 | 0.0 | 20.3 | 1.3 |
| 1 4 2 | 1.4078 | 66.34 | 4 | 123.0 | 7.0 | 69.5 | 14.6 |
| 0 4 3 | 1.4059 | 66.45 | 4 | 18.2 | 0.2 | 23.2 | 1.6 |
| 0 2 6 | 1.4024 | 66.63 | 4 | 12.9 | 0.1 | 22.8 | 1.6 |
| 2 2 −7 | 1.4011 | 66.70 | 4 | 47.9 | 1.1 | 31.2 | 2.9 |
| 3 0 −8 | 1.3861 | 67.52 | 2 | 121.3 | 3.3 | 45.2 | 3.0 |
| 5 2 −2 | 1.3798 | 67.87 | 4 | 4.2 | 0.0 | 18.8 | 1.0 |
| 4 3 −5 | 1.3789 | 67.92 | 4 | 58.5 | 1.5 | 32.5 | 3.1 |
| 4 0 2 | 1.3762 | 68.07 | 2 | 86.2 | 1.6 | 59.5 | 5.2 |
| 1 0 6 | 1.3745 | 68.17 | 2 | 96.6 | 2.0 | 66.2 | 6.4 |
| 2 4 1 | 1.3658 | 68.67 | 4 | 61.8 | 1.6 | 27.0 | 2.1 |
| 4 2 −7 | 1.3636 | 68.79 | 4 | 64.3 | 1.8 | 47.5 | 6.5 |
| 2 4 −4 | 1.3620 | 68.88 | 4 | 111.6 | 5.3 | 59.7 | 10.2 |
| 4 0 −8 | 1.3610 | 68.94 | 2 | 23.9 | 0.1 | 38.3 | 2.1 |
| 1 4 −4 | 1.3605 | 68.97 | 4 | 63.5 | 1.7 | 12.6 | 0.5 |
| 2 0 −8 | 1.3549 | 69.30 | 2 | 95.0 | 1.9 | 63.3 | 5.7 |
| 3 1 −8 | 1.3537 | 69.37 | 4 | 82.7 | 2.9 | 59.3 | 10.0 |
| 3 4 −2 | 1.3536 | 69.37 | 4 | 78.7 | 2.6 | 44.6 | 5.7 |
| 5 2 −6 | 1.3438 | 69.95 | 4 | 82.3 | 2.8 | 70.8 | 14.1 |

### Limits

As a test, six supercells were drawn from the harmonic phonons' own distribution of displacements, with zero-point motion. This is the rms force that the harmonic constants miss in them, as a share of the whole, at the first of 100, 300 and 600 K where it passes 40%. A large share need not shift an element's mean frequency much.

| T (K) | All atoms of S13 | B | O | Cu | Rb |
| --- | --- | --- | --- | --- | --- |
| 600 | 39% | 29% | 44% | 34% | 49% |

Texture, absorption, anomalous scattering and diffuse scattering are left out. Neutrons are strongly absorbed by natural B, and that absorption is left out. For Rb in S13 49% of the rms force isn't harmonic at 600 K, so that element's motion is rough from there. No separate long-range electric term is added to the phonons, so the splitting of longitudinal from transverse optical modes is missing at Γ and rough near it.

## Local structure and the atoms' vibrations of polymorph S13

The phonons here are calculated in the learned interatomic potential that was used for the structure search.

Total scattering and X-ray absorption fine structure see distances between atoms, blurred by vibration. Neighbours tend to move together, so the blur is less than their separate motions would give. For two atoms joined by the unit vector d, the mean square relative displacement is σ² = d·U₁·d + d·U₂·d − 2⟨(d·u₁)(d·u₂)⟩, where U is an atom's own mean square displacement and the last term is summed over all the phonons with their phases.

### Polymorph S13

The phonons are the learned potential's, from a supercell of 336 atoms and a mesh of 10×8×8 wave vectors. Distances are those of its static structure, with no thermal expansion.

#### Near contacts

Each row is a set of contacts that symmetry makes equal, in the first shell of its two elements. Two elements are listed if their shortest distance is within 1.25 times the larger of their nearest-neighbour distances. A shell ends at the widest gap in their distances that begins within 1.35 times the shortest. σ² is in Å². The last column is the share of the two atoms' separate motion at 300 K that their moving together removes.

| Pair | Length (Å) | In the primitive cell | σ² at 20 K | σ² at 100 K | σ² at 200 K | σ² at 300 K | σ² at 450 K | σ² at 600 K | Correlation |
| --- | --- | --- | --- | --- | --- | --- | --- | --- | --- |
| B–O | 1.357 | 4 | 0.0021 | 0.0021 | 0.0021 | 0.0021 | 0.0022 | 0.0024 | 95% |
| B–O | 1.358 | 4 | 0.0021 | 0.0021 | 0.0021 | 0.0021 | 0.0022 | 0.0023 | 93% |
| B–O | 1.430 | 4 | 0.0025 | 0.0025 | 0.0025 | 0.0026 | 0.0028 | 0.0031 | 92% |
| Rb–B | 3.239 | 4 | 0.0045 | 0.0061 | 0.0094 | 0.0130 | 0.0186 | 0.0244 | 67% |
| Rb–B | 3.442 | 4 | 0.0054 | 0.0090 | 0.0151 | 0.0215 | 0.0314 | 0.0414 | 53% |
| Rb–B | 3.498 | 4 | 0.0055 | 0.0092 | 0.0156 | 0.0223 | 0.0326 | 0.0430 | 49% |
| Rb–B | 3.606 | 4 | 0.0056 | 0.0090 | 0.0150 | 0.0213 | 0.0311 | 0.0410 | 49% |
| Cu–O | 1.803 | 4 | 0.0020 | 0.0020 | 0.0021 | 0.0024 | 0.0029 | 0.0035 | 91% |
| Cu–O | 1.820 | 4 | 0.0021 | 0.0022 | 0.0023 | 0.0026 | 0.0031 | 0.0038 | 93% |
| Cu–O | 1.846 | 4 | 0.0023 | 0.0024 | 0.0025 | 0.0029 | 0.0036 | 0.0044 | 90% |
| Cu–O | 1.862 | 4 | 0.0025 | 0.0025 | 0.0027 | 0.0032 | 0.0040 | 0.0050 | 94% |
| Rb–O | 2.804 | 4 | 0.0053 | 0.0070 | 0.0108 | 0.0152 | 0.0220 | 0.0290 | 67% |
| Rb–O | 2.866 | 4 | 0.0064 | 0.0086 | 0.0137 | 0.0195 | 0.0285 | 0.0376 | 67% |
| Rb–O | 2.868 | 4 | 0.0067 | 0.0091 | 0.0146 | 0.0208 | 0.0304 | 0.0402 | 63% |
| Rb–O | 2.925 | 4 | 0.0055 | 0.0084 | 0.0140 | 0.0199 | 0.0291 | 0.0384 | 52% |
| Rb–O | 2.955 | 4 | 0.0078 | 0.0115 | 0.0192 | 0.0277 | 0.0408 | 0.0540 | 52% |
| Rb–O | 3.554 | 4 | 0.0087 | 0.0167 | 0.0299 | 0.0438 | 0.0649 | 0.0861 | 18% |
| Rb–O | 3.558 | 4 | 0.0075 | 0.0170 | 0.0311 | 0.0457 | 0.0678 | 0.0901 | 24% |

Where a shell is narrow, a measurement sees its thermal σ² and the static variance of its lengths added together. By kind, and split at any gap of over 0.2 Å, these are:

| Pair | Contacts in the primitive cell | Mean length (Å) | Static variance (Å²) | Thermal σ² at 20 K (Å²) | At 300 K | Range of lengths (Å) | Range of σ² at 300 K |
| --- | --- | --- | --- | --- | --- | --- | --- |
| B–O | 12 | 1.382 | 0.0012 | 0.0022 | 0.0023 | 1.357 to 1.430 | 0.0021 to 0.0026 |
| Rb–B from 3.24 Å | 4 | 3.239 | 0.0000 | 0.0045 | 0.0130 | 3.239 to 3.239 | 0.0130 to 0.0130 |
| Rb–B from 3.44 Å | 12 | 3.515 | 0.0046 | 0.0055 | 0.0217 | 3.442 to 3.606 | 0.0213 to 0.0223 |
| Cu–O | 16 | 1.833 | 0.0005 | 0.0022 | 0.0027 | 1.803 to 1.862 | 0.0024 to 0.0032 |
| Rb–O from 2.80 Å | 20 | 2.884 | 0.0027 | 0.0063 | 0.0206 | 2.804 to 2.955 | 0.0152 to 0.0277 |
| Rb–O from 3.55 Å | 8 | 3.556 | 0.0000 | 0.0081 | 0.0447 | 3.554 to 3.558 | 0.0438 to 0.0457 |

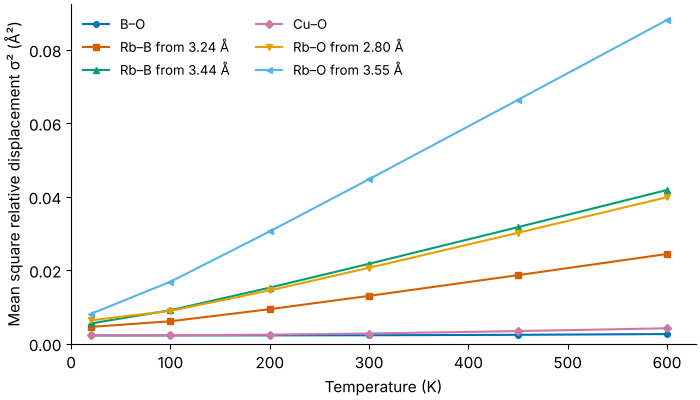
The mean σ² of each kind of near contact in S13. A stiff bond has a small value that rises slowly.

#### Pair distribution

Every pair within 13.5 Å adds a Gaussian of variance σ² at its distance. With ρᵢⱼ(r) the pairs of two elements per Å and per atom, each counted from both of its atoms, ρ the atoms per Å³ and w an element's weight, G(r) = Σ wᵢ·wⱼ·ρᵢⱼ(r)/(⟨w⟩²·r) − 4πr·ρ. Here ρ = 1/17.263. For X-rays w is taken as the atomic number, and for neutrons it is the natural element's scattering length in pymatgen's table. At 300 K, in 1/Å²:

| r (Å) | X-rays | neutrons |
| --- | --- | --- |
| 1.20 | −0.87 | −0.87 |
| 1.30 | −0.72 | 0.39 |
| 1.40 | −0.55 | 1.67 |
| 1.50 | −1.01 | −0.65 |
| 1.60 | −1.16 | −1.16 |
| 1.70 | −1.03 | −0.94 |
| 1.80 | 1.57 | 2.86 |
| 1.90 | 0.12 | 0.79 |
| 2.00 | −1.41 | −1.38 |
| 2.10 | −1.53 | −1.53 |
| 2.20 | −1.59 | −1.57 |
| 2.30 | −1.44 | −0.93 |
| 2.40 | −0.90 | 0.17 |
| 2.50 | −0.50 | −0.70 |
| 2.60 | −0.46 | −0.88 |
| 2.70 | −0.27 | 0.05 |
| 2.80 | 0.50 | 1.24 |
| 2.90 | 0.46 | 0.68 |
| 3.00 | 0.03 | −0.13 |
| 3.10 | −0.27 | −0.39 |
| 3.20 | −0.38 | −0.39 |
| 3.30 | −0.38 | −0.44 |
| 3.40 | −0.16 | −0.49 |
| 3.50 | 0.41 | −0.25 |
| 3.60 | 1.14 | 0.42 |
| 3.70 | 1.58 | 0.66 |
| 3.80 | 1.61 | 0.48 |
| 3.90 | 1.50 | 0.58 |
| 4.00 | 1.38 | 0.75 |
| 4.10 | 0.70 | 0.09 |
| 4.20 | 0.04 | −0.44 |
| 4.30 | −0.30 | −0.38 |
| 4.40 | −0.48 | −0.07 |
| 4.50 | −0.65 | 0.10 |
| 4.60 | −0.89 | −0.21 |
| 4.70 | −1.11 | −0.62 |
| 4.80 | −1.06 | −0.69 |
| 4.90 | −0.60 | −0.44 |
| 5.00 | 0.09 | −0.07 |
| 5.10 | 0.51 | 0.13 |
| 5.20 | 0.57 | 0.11 |
| 5.30 | 0.44 | −0.02 |
| 5.40 | 0.39 | −0.02 |
| 5.50 | 0.65 | 0.28 |
| 5.60 | 0.60 | 0.43 |
| 5.70 | −0.02 | 0.27 |
| 5.80 | −0.62 | 0.01 |
| 5.90 | −0.90 | −0.25 |
| 6.00 | −0.80 | −0.26 |
| 6.10 | −0.45 | −0.02 |
| 6.20 | 0.02 | 0.29 |
| 6.30 | 0.44 | 0.55 |
| 6.40 | 0.52 | 0.62 |
| 6.50 | 0.08 | 0.43 |
| 6.60 | −0.60 | 0.12 |
| 6.70 | −1.00 | −0.12 |
| 6.80 | −0.90 | −0.13 |
| 6.90 | −0.48 | 0.00 |
| 7.00 | −0.08 | 0.11 |
| 7.10 | 0.08 | 0.13 |
| 7.20 | 0.05 | 0.10 |
| 7.30 | 0.03 | 0.08 |
| 7.40 | 0.20 | 0.15 |
| 7.50 | 0.54 | 0.33 |
| 7.60 | 0.84 | 0.48 |
| 7.70 | 0.96 | 0.42 |
| 7.80 | 0.90 | 0.19 |
| 7.90 | 0.74 | −0.04 |
| 8.00 | 0.49 | −0.23 |

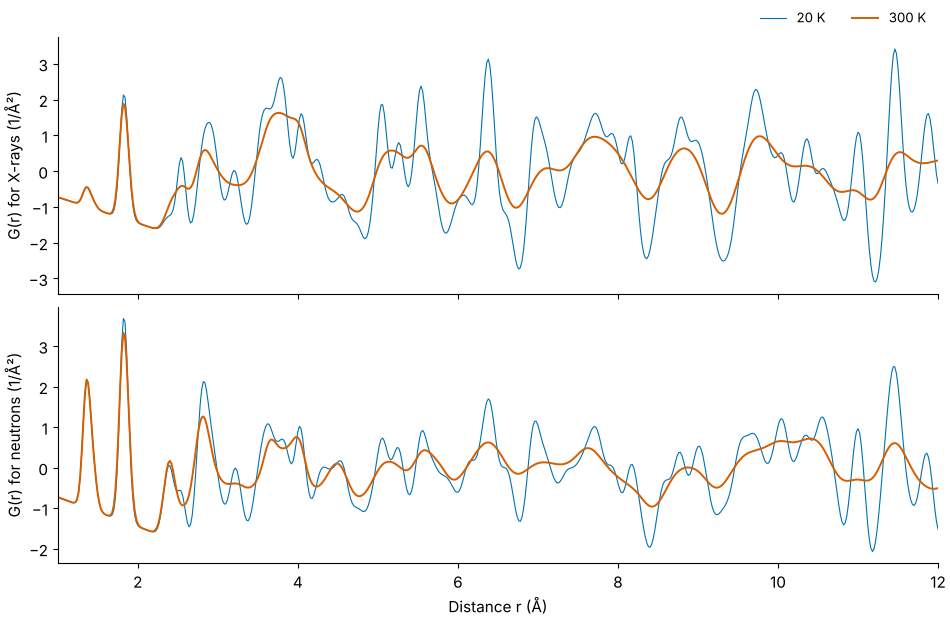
The reduced pair distribution function of S13 at 20 and 300 K, weighted for X-rays and for neutrons. The peaks' widths come from harmonic vibration alone, with no instrument's blur.

#### Kinetic energies and isotopes

An atom's kinetic energy K is half of its share of every mode's energy, and its mean force constant is its mass times its mean square angular frequency. K exceeds the classical 3kT/2 by an amount that, when hot, goes as the force constant over the mass, so among one element's sites the stiffest draws the heavy isotopes most. Modes too soft to count elsewhere are given their classical energy here. For a nominal isotope one unit heavier than the element's mean mass m, whether or not it has one, ln β = (K/kT − 3/2)/(m + 1), to first order in the mass. For the first site below at 300 K that is (88.501/25.852 − 1.5)/(10.81 + 1) = 162.86×10⁻³. Between two phases at equilibrium the difference of their 1000 ln β is the vibrational part of the fractionation, per thousand. In the heaviest elements the nucleus's size matters more.

| Element | Atoms | Nearest neighbour (Å) | K at 20 K (meV) | K at 300 K | K at 600 K | Force constant (N/m) | 1000 ln β at 300 K | At 600 K |
| --- | --- | --- | --- | --- | --- | --- | --- | --- |
| B | 4 | 1.357 | 82.628 | 88.501 | 109.108 | 610 | 162.86 | 51.67 |
| O | 4 | 1.430 | 49.139 | 60.465 | 89.898 | 331 | 49.35 | 14.04 |
| O | 4 | 1.357 | 45.731 | 60.256 | 90.331 | 352 | 48.87 | 14.54 |
| O | 4 | 1.358 | 46.978 | 60.790 | 90.674 | 362 | 50.09 | 14.92 |
| Cu | 2 | 1.820 | 15.716 | 42.535 | 79.574 | 209 | 2.25 | 0.60 |
| Cu | 2 | 1.862 | 15.451 | 42.091 | 79.308 | 180 | 1.99 | 0.53 |
| Cu | 4 | 1.803 | 16.180 | 42.461 | 79.528 | 204 | 2.21 | 0.59 |
| Rb | 4 | 2.804 | 7.677 | 39.358 | 77.848 | 40 | 0.26 | 0.07 |

### Limits

As a test, six supercells were drawn from the harmonic phonons' own distribution of displacements, with zero-point motion. This is the rms force that the harmonic constants miss in them, as a share of the whole, at the first of 100, 300 and 600 K where it passes 40%. A large share need not shift an element's mean frequency much.

| T (K) | All atoms of S13 | B | O | Cu | Rb |
| --- | --- | --- | --- | --- | --- |
| 600 | 39% | 29% | 44% | 34% | 49% |

The motion is harmonic, so the peaks are symmetric. These values have no error bar of their own. For Rb in S13 49% of the rms force isn't harmonic at 600 K, so that element's motion is rough from there. No separate long-range electric term is added to the phonons, so the splitting of longitudinal from transverse optical modes is missing at Γ and rough near it. Neutrons are strongly absorbed by natural B, and that absorption is left out.

## Optical properties of RbCu2BO3 in polymorph S13

It is one ordered structure, in space group P21/c.

#### Set-up

The cell has 28 atoms, and these vectors in Å, which fix the axes x, y and z and all fractional coordinates: a₁ = (0.0000, -6.2207, 0.0000); a₂ = (-7.9645, 0.0000, 0.0403); a₃ = (-2.0881, 0.0000, -9.3478). The ground state is that of r²SCAN+rVV10 in VASP, at 600 eV on a 3×2×2 mesh, with 208 valence electrons.

```
       N       E                     dE             d eps       ncg     rms          rms(c)
DAV:   1    -0.288887125340E+03   -0.28889E+03   -0.44141E+00  3075   0.177E+01    0.458E+00
DAV:   2    -0.288867702249E+03    0.19423E-01   -0.17424E+00  2640   0.173E+01    0.478E+00
DAV:   3    -0.288782407284E+03    0.85295E-01   -0.43798E-01  2655   0.101E+01    0.156E+00
DAV:   4    -0.288796098939E+03   -0.13692E-01   -0.18367E-01  3825   0.234E+00    0.669E+00
DAV:   5    -0.288801464501E+03   -0.53656E-02   -0.28639E-02  3990   0.804E-01    0.889E+00
DAV:   6    -0.288802025907E+03   -0.56141E-03   -0.20737E-03  3480   0.236E-01    0.886E+00
DAV:   7    -0.288809390046E+03   -0.73641E-02   -0.30747E-02  4035   0.140E+00    0.582E+00
DAV:   8    -0.288803572366E+03    0.58177E-02   -0.22552E-02  3060   0.190E+00    0.783E+00
DAV:   9    -0.288801265114E+03    0.23073E-02   -0.10037E-02  3585   0.682E-01    0.313E+00
DAV:  10    -0.288800445434E+03    0.81968E-03   -0.62221E-03  3795   0.662E-01    0.295E-01
DAV:  11    -0.288800423676E+03    0.21759E-04   -0.67656E-04  3255   0.224E-01    0.192E-01
DAV:  12    -0.288800428346E+03   -0.46704E-05   -0.13747E-04  3480   0.110E-01    0.276E-01
DAV:  13    -0.288800393991E+03    0.34355E-04   -0.16069E-04  3765   0.122E-01    0.256E-01
DAV:  14    -0.288800395735E+03   -0.17442E-05   -0.29231E-05  2055   0.440E-02
   1 F= -.28880040E+03 E0= -.28880040E+03  d E =-.250073E-21
```

Its density was then held while many empty bands were found on other meshes. ε₂ is the sum of the squared dipoles of all the vertical transitions at each energy, integrated by tetrahedra, and ε₁ follows from it by the Kramers–Kronig relation. This treats electrons and holes as independent, so it has no excitons, no local fields and no transitions that need a phonon. These are the optical run's main settings.

```
ENCUT = 600
NBANDS = 245
ISMEAR = -5
SIGMA = 0.03
METAGGA = R2SCAN
LUSE_VDW = True
BPARAM = 11.95
CPARAM = 0.0093
ICHARG = 11
LOPTICS = True
OMEGAMAX = 120
NEDOS = 12001
CSHIFT = 1e-06
```

#### Convergence

On the 4×3×2 mesh VASP's real part begins with the static tensor:

```
  frequency dependent      REAL DIELECTRIC FUNCTION (independent particle, no local field effects) density-density
     E(ev)        X           Y           Z          XY          YZ          ZX
    0.000000    3.409579    3.717334    3.563974    0.000000    0.000000    0.180707
```

On the 5×4×3 mesh VASP's real part begins with the static tensor:

```
  frequency dependent      REAL DIELECTRIC FUNCTION (independent particle, no local field effects) density-density
     E(ev)        X           Y           Z          XY          YZ          ZX
    0.000000    3.420977    3.730779    3.572804    0.000000    0.000000    0.178555
```

| Mesh | Distinct points | Bands | Complete to (eV) | Least direct gap (eV) | ε₁(0) along x | Along y | Along z | Mean |
| --- | --- | --- | --- | --- | --- | --- | --- | --- |
| 4×3×2 | 12 | 250 | 24.13 | 2.165 | 3.410 | 3.717 | 3.564 | 3.564 |
| 5×4×3 | 21 | 260 | 25.21 | 2.165 | 3.421 | 3.731 | 3.573 | 3.575 |

A run is complete up to its top band's lowest level, measured from the valence top. VASP rounds the number of bands up to suit its processors, so two meshes can have unlike numbers. The finer mesh is the one used from here on. As a check, the static limit was also summed directly from the dipoles at the mesh's points, as ε = 1 + (8π e²/V) Σ w r²/ΔE, where r² is the squared dipole as a mean over x, y and z, with e² = 14.400 eV Å, V = 463.66 Å³ and w each point's weight with its spins. That gives 3.573, against 3.575 from VASP. Up to 22 eV, where both runs are complete, this sum is 3.462 on the coarser mesh and 3.462 on the finer. The table shows how this sum and the oscillator strengths build up with the transitions' energy.

| Up to (eV) | ε₁(0) so far | Electrons' worth of strength |
| --- | --- | --- |
| 3 | 1.058 | 0.14 |
| 4 | 1.558 | 2.28 |
| 5 | 1.953 | 4.93 |
| 6 | 2.183 | 7.26 |
| 7 | 2.381 | 10.07 |
| 8 | 2.533 | 12.94 |
| 9 | 2.644 | 15.62 |
| 10 | 2.757 | 19.05 |
| 12 | 2.922 | 25.78 |
| 14 | 3.064 | 33.82 |
| 16 | 3.166 | 41.51 |
| 18 | 3.261 | 50.68 |
| 20 | 3.368 | 63.67 |
| 22 | 3.462 | 77.57 |
| 24 | 3.509 | 85.96 |
| 26 | 3.537 | 91.77 |
| 28 | 3.554 | 95.74 |
| 30 | 3.562 | 98.23 |
| all | 3.573 | 102.38 |

A complete set of bands would give about the cell's 208 electrons, so 106 are missing, all in transitions above 25.21 eV. One electron's strength at the energy ΔE adds (4π e² ħ²/mV)/ΔE² = 2.97 eV²/ΔE² to the static permittivity. So the permittivity here is too low, by at most 106 × 2.97/25.21² = 0.49, and by less as far as those transitions lie higher.

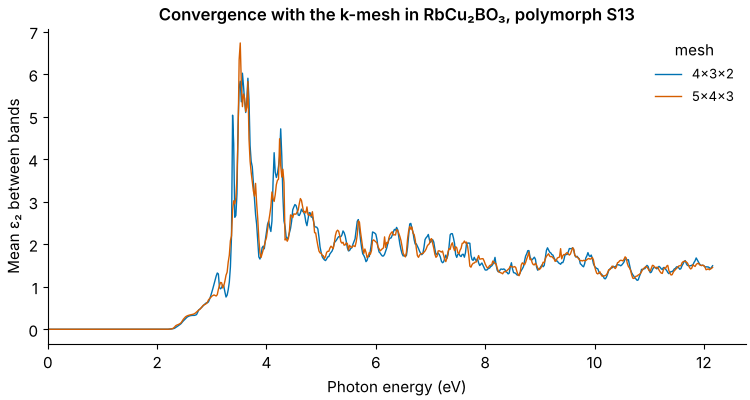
The mean ε₂ of transitions between bands on each k-mesh, as calculated, with no shift and no further smoothing.

#### The gap

The band edges were sought on the finer mesh and in a further run at the held density, at Γ and at the band edges' own points. These are VASP's levels in eV round the gap, where the edges and the least direct gap lie.

```
 k-point     1 :       0.0000    0.0000    0.0000
  band No.  band energies     occupation
    103       1.4589      2.00000
    104       1.6256      2.00000
    105       3.7908      0.00000
    106       4.4704      0.00000
```

So r²SCAN+rVV10 has the valence top at Γ and the conduction bottom at Γ, and its gap is 3.7908 − 1.6256 = 2.165 eV. The least direct gap is 2.165 eV, at Γ.

A semilocal functional tends to make gaps too narrow, so the levels were calculated again in the hybrid HSE06. A gap needs fewer k-points than a spectrum does. It was run at 500 eV on a 3×2×2 mesh, with the band edges' own points added at no weight where the mesh lacks them. r²SCAN was run first with the same settings and no rVV10, to give the starting orbitals and a gap to compare with.

```
 k-point     1 :       0.0000    0.0000    0.0000
  band No.  band energies     occupation
    103       1.4950      2.00000
    104       1.6619      2.00000
    105       3.8738      0.00000
    106       4.5766      0.00000
```

Its gap is 3.8738 − 1.6619 = 2.212 eV, and its least direct gap among these few points 2.212 eV. The hybrid then took these settings and cycles.

```
ENCUT = 500
NBANDS = 120
GGA = PE
LHFCALC = True
HFSCREEN = 0.20787
PRECFOCK = Fast
```

```
       N       E                     dE             d eps       ncg     rms          rms(c)
DAV:   1    -0.198597156665E+03   -0.19860E+03   -0.35762E+00  3345   0.172E+01    0.115E+01
DAV:   2    -0.198603518848E+03   -0.63622E-02   -0.14025E+00  2250   0.122E+01    0.904E+00
DAV:   3    -0.198596736932E+03    0.67819E-02   -0.19688E-01  3660   0.310E+00    0.691E+00
DAV:   4    -0.198592687492E+03    0.40494E-02   -0.18804E-02  2580   0.925E-01    0.493E+00
DAV:   5    -0.198587299218E+03    0.53883E-02   -0.81245E-03  2280   0.862E-01    0.349E+00
DAV:   6    -0.198585156873E+03    0.21423E-02   -0.34669E-03  2460   0.365E-01    0.240E+00
DAV:   7    -0.198583988895E+03    0.11680E-02   -0.70743E-04  1380   0.163E-01    0.176E+00
DAV:   8    -0.198583374499E+03    0.61440E-03   -0.59245E-04  1410   0.111E-01    0.128E+00
DAV:   9    -0.198583074494E+03    0.30000E-03   -0.32994E-04  1320   0.120E-01    0.934E-01
DAV:  10    -0.198582933497E+03    0.14100E-03   -0.31110E-04  1305   0.102E-01
   1 F= -.19858293E+03 E0= -.19858293E+03  d E =-.448772E-26
```

These are its levels at every point that was run.

```
 k-point     1 :       0.0000    0.0000    0.0000
  band No.  band energies     occupation
    103       0.6943      2.00000
    104       0.9218      2.00000
    105       4.3139      0.00000
    106       4.9566      0.00000
 k-point     2 :       0.3333    0.0000    0.0000
  band No.  band energies     occupation
    103       0.5688      2.00000
    104       0.7185      2.00000
    105       4.5689      0.00000
    106       5.1467      0.00000
 k-point     3 :       0.0000    0.5000    0.0000
  band No.  band energies     occupation
    103       0.7919      2.00000
    104       0.7919      2.00000
    105       4.6708      0.00000
    106       4.6708      0.00000
 k-point     4 :       0.3333    0.5000    0.0000
  band No.  band energies     occupation
    103       0.6651      2.00000
    104       0.6651      2.00000
    105       4.8874      0.00000
    106       4.8874      0.00000
 k-point     5 :       0.0000    0.0000    0.5000
  band No.  band energies     occupation
    103       0.8307      2.00000
    104       0.8307      2.00000
    105       4.7605      0.00000
    106       4.7605      0.00000
 k-point     6 :       0.3333    0.0000    0.5000
  band No.  band energies     occupation
    103       0.6588      2.00000
    104       0.6588      2.00000
    105       4.9044      0.00000
    106       4.9044      0.00000
 k-point     7 :       0.0000    0.5000    0.5000
  band No.  band energies     occupation
    103       0.6849      2.00000
    104       0.8948      2.00000
    105       4.3612      0.00000
    106       5.1034      0.00000
 k-point     8 :       0.3333    0.5000    0.5000
  band No.  band energies     occupation
    103       0.5792      2.00000
    104       0.7271      2.00000
    105       4.7168      0.00000
    106       5.1135      0.00000
```

The valence top lies at Γ and the conduction bottom at Γ, so the gap is 4.3139 − 0.9218 = 3.392 eV. Among these points the least direct gap is 3.392 eV, at Γ. At the same settings the hybrid thus changes the gap by +1.180 eV. Those settings, with no rVV10, a lower cutoff and fewer points, take the gap from r²SCAN+rVV10's 2.165 to 2.212 eV, which no error bar here covers. Against the gap of the spectrum's own bands, HSE06's lies 3.3921 − 2.1652 = 1.2269 eV higher. Moving all their empty levels up by that puts their least direct gap at 2.165 + 1.227 = 3.39 eV.

For an error bar both were run again on a 2×2×2 mesh. First r²SCAN, then HSE06:

```
 k-point     1 :       0.0000    0.0000    0.0000
  band No.  band energies     occupation
    103       1.4975      2.00000
    104       1.6637      2.00000
    105       3.8747      0.00000
    106       4.5767      0.00000
```

```
 k-point     1 :       0.0000    0.0000    0.0000
  band No.  band energies     occupation
    103       0.6939      2.00000
    104       0.9214      2.00000
    105       4.3145      0.00000
    106       4.9577      0.00000
```

Here the gaps are 3.8747 − 1.6637 = 2.211 eV and 4.3145 − 0.9214 = 3.393 eV, so the hybrid's change is +1.182 eV. HSE06's gaps on the two meshes differ by |3.3921 − 3.3931| = 0.0010 eV.

Spin–orbit coupling was left out, since no p, d or f shell of arsenic or a heavier element makes up 5% of either band edge.

#### Which transitions are allowed

A transition's oscillator strength along an axis is f = ΔE |r|² / (ħ²/2m), with r the dipole between its two states, read from VASP's file WAVEDER. It is added up over degenerate levels, for one spin. ħ²/2m is 3.810 eV Å². Here and below, physical constants are CODATA's. V1 is the highest filled band and C1 the lowest empty one. Here a transition counts as allowed if f reaches 0.05 along some axis, as forbidden if it stays under 0.001, and as weak in between. These are the lowest at the points of the further run, among those from at most the 11 highest filled bands to at most the 7 lowest empty ones, with r²SCAN+rVV10's own energies.

At Γ:

| ΔE (eV) | From | To | r² along x, y, z (Å²) | f along x | f along y | f along z | Kind |
| --- | --- | --- | --- | --- | --- | --- | --- |
| 2.165 | V1 (Cu d 70%, O p 17% and Cu s 12%) | C1 (Cu d 59% and O s 13%) | 0.0000, 0.0000, 0.0000 | 0.0000 | 0.0000 | 0.0000 | forbidden |
| 2.332 | V2 (Cu d 72% and O p 19%) | C1 (Cu d 59% and O s 13%) | 0.0000, 0.0000, 0.0000 | 0.0000 | 0.0000 | 0.0000 | forbidden |
| 2.426 | V3 (Cu d 78% and O p 15%) | C1 (Cu d 59% and O s 13%) | 0.0000, 0.0000, 0.0000 | 0.0000 | 0.0000 | 0.0000 | forbidden |
| 2.525 | V4 (Cu d 79% and O p 15%) | C1 (Cu d 59% and O s 13%) | 0.0000, 0.0000, 0.0000 | 0.0000 | 0.0000 | 0.0000 | forbidden |
| 2.798 | V5 (Cu d 74% and O p 24%) | C1 (Cu d 59% and O s 13%) | 0.0000, 0.0000, 0.0000 | 0.0000 | 0.0000 | 0.0000 | forbidden |
| 2.845 | V1 (Cu d 70%, O p 17% and Cu s 12%) | C2 (Cu p 45%, Cu d 16% and O p 15%) | 0.1828, 0.0000, 0.0004 | 0.1365 | 0.0000 | 0.0003 | allowed |
| 2.885 | V6 (Cu d 77% and O p 21%) | C1 (Cu d 59% and O s 13%) | 0.0000, 0.0000, 0.0000 | 0.0000 | 0.0000 | 0.0000 | forbidden |
| 2.987 | V7 (Cu d 81% and O p 15%) | C1 (Cu d 59% and O s 13%) | 0.0000, 0.0000, 0.0000 | 0.0000 | 0.0000 | 0.0000 | forbidden |
| 3.011 | V2 (Cu d 72% and O p 19%) | C2 (Cu p 45%, Cu d 16% and O p 15%) | 0.0000, 0.3343, 0.0000 | 0.0000 | 0.2642 | 0.0000 | allowed |
| 3.106 | V3 (Cu d 78% and O p 15%) | C2 (Cu p 45%, Cu d 16% and O p 15%) | 0.0000, 0.1384, 0.0000 | 0.0000 | 0.1128 | 0.0000 | allowed |
| 3.116 | V8+9 (Cu d 79% and O p 17%) | C1 (Cu d 59% and O s 13%) | 0.0026, 0.0000, 0.0381 | 0.0021 | 0.0000 | 0.0312 | weak |
| 3.153 | V10 (Cu d 73% and O p 22%) | C1 (Cu d 59% and O s 13%) | 0.0000, 0.0093, 0.0000 | 0.0000 | 0.0077 | 0.0000 | weak |

The lowest transition, at Γ, goes from Cu d 70%, O p 17% and Cu s 12% to Cu d 59% and O s 13%. It is forbidden. The lowest allowed one at the points listed lies 0.680 eV higher, at Γ.

#### The spectrum

These are rows of VASP's imaginary part, every 0.1 eV and then every 0.5, on the 5×4×3 mesh, from just under the gap, before any shift.

```
  frequency dependent IMAGINARY DIELECTRIC FUNCTION (independent particle, no local field effects) density-density
     E(ev)      X         Y         Z        XY        YZ        ZX
    1.900000    0.000000    0.000000    0.000000    0.000000    0.000000    0.000000
    2.000000    0.000000    0.000000    0.000000    0.000000    0.000000    0.000000
    2.100000    0.000000    0.000000    0.000000    0.000000    0.000000    0.000000
    2.200000    0.000078    0.002691    0.000522    0.000000    0.000000   -0.000069
    2.300000    0.001438    0.076831    0.009807    0.000000    0.000000   -0.000131
    2.400000    0.007798    0.306302    0.042552    0.000000    0.000000    0.008538
    2.500000    0.159784    0.402052    0.238093    0.000000    0.000000    0.152154
    2.600000    0.348347    0.344808    0.318656    0.000000    0.000000    0.264982
    2.700000    0.385291    0.420222    0.337612    0.000000    0.000000    0.286233
    2.800000    0.437594    0.730104    0.315873    0.000000    0.000000    0.259141
    2.900000    0.603911    0.836931    0.371002    0.000000    0.000000    0.277904
    3.000000    0.761346    1.092968    0.480253    0.000000    0.000000    0.367246
    3.100000    0.737619    1.143018    0.492574    0.000000    0.000000    0.317048
    3.200000    0.970345    1.165777    0.726670    0.000000    0.000000    0.525335
    3.300000    1.246788    2.236113    1.157861    0.000000    0.000000    0.865811
    3.400000    1.417776    5.440988    2.377979    0.000000    0.000000    1.352587
    3.500000    3.949774    6.377782    8.107468    0.000000    0.000000    4.698797
    3.600000    3.196492    7.232933    5.966357    0.000000    0.000000    3.228159
    3.700000    2.068451    6.007724    3.805344    0.000000    0.000000    1.989107
    3.800000    1.889880    5.715779    3.038720    0.000000    0.000000    1.181125
    3.900000    1.112178    2.555608    1.360445    0.000000    0.000000    0.406483
    4.000000    1.464074    2.783551    2.222527    0.000000    0.000000    0.548557
    4.100000    2.461464    4.071835    3.386210    0.000000    0.000000    0.890522
    4.200000    2.580857    3.564536    4.449715    0.000000    0.000000    1.707505
    4.300000    2.435425    4.151055    3.943648    0.000000    0.000000    1.282253
    4.400000    1.808072    2.945376    1.650278    0.000000    0.000000   -0.025827
    4.500000    2.744579    3.050419    2.383213    0.000000    0.000000    0.427760
    4.600000    2.714928    3.588010    2.578049    0.000000    0.000000    0.169005
    4.700000    2.334682    3.261450    2.840403    0.000000    0.000000    0.141167
    4.800000    2.207257    3.052395    2.663958    0.000000    0.000000    0.051936
    4.900000    2.017246    2.370397    2.517036    0.000000    0.000000   -0.073668
    5.000000    1.807849    1.707952    1.871334    0.000000    0.000000   -0.074013
    5.100000    2.000448    1.942377    1.471053    0.000000    0.000000   -0.039105
    5.200000    2.144565    2.056180    1.622106    0.000000    0.000000    0.234193
    5.300000    2.277587    2.461502    2.309927    0.000000    0.000000    0.819345
    5.400000    1.913007    1.806512    2.325916    0.000000    0.000000    0.131950
    5.500000    1.812058    1.704937    2.013736    0.000000    0.000000    0.011835
    5.600000    2.154558    1.700007    1.978101    0.000000    0.000000   -0.498685
    5.700000    2.708772    1.825303    3.032231    0.000000    0.000000   -0.559076
    5.800000    1.773196    1.658868    2.140944    0.000000    0.000000   -0.268469
    5.900000    1.898063    1.668194    1.643993    0.000000    0.000000   -0.206913
    6.000000    2.072526    2.419576    1.763422    0.000000    0.000000   -0.366633
    6.100000    1.817755    1.896707    1.808566    0.000000    0.000000   -0.464880
    6.200000    2.078425    2.098441    2.168070    0.000000    0.000000   -0.520895
    6.300000    2.455936    2.396192    2.064212    0.000000    0.000000   -0.821617
    6.400000    2.407817    2.446447    2.188461    0.000000    0.000000   -1.006001
    6.500000    1.897070    1.759756    1.658145    0.000000    0.000000   -0.724670
    6.600000    2.582053    2.398687    1.906113    0.000000    0.000000   -0.851003
    6.700000    2.618571    1.878236    2.257419    0.000000    0.000000   -1.073640
    6.800000    1.891403    1.516600    1.800544    0.000000    0.000000   -0.585304
    6.900000    2.092643    1.336462    2.021086    0.000000    0.000000   -0.678849
    7.000000    2.589298    1.462525    2.277403    0.000000    0.000000   -1.064051
    7.100000    1.944560    1.209755    1.894930    0.000000    0.000000   -0.751544
    7.200000    2.343101    1.329952    1.704689    0.000000    0.000000   -0.872084
    7.300000    2.199650    1.142351    1.707591    0.000000    0.000000   -0.459947
    7.400000    2.348059    1.496859    2.146304    0.000000    0.000000   -0.772562
    7.500000    1.926980    1.118026    2.253613    0.000000    0.000000   -0.557425
    7.600000    2.694072    1.373729    1.939109    0.000000    0.000000   -0.658964
    7.700000    2.352077    1.481550    1.481650    0.000000    0.000000   -0.555097
    7.800000    2.347360    1.016790    1.299231    0.000000    0.000000   -0.520162
    7.900000    2.581037    0.904871    1.340437    0.000000    0.000000   -0.710087
    8.000000    2.181526    0.897184    1.517714    0.000000    0.000000   -0.446334
    8.100000    1.857568    0.844145    1.822445    0.000000    0.000000   -0.539525
    8.200000    1.961893    0.815142    1.904838    0.000000    0.000000   -0.743657
    8.300000    1.646796    0.880089    1.441824    0.000000    0.000000   -0.424955
    8.400000    1.833327    0.854834    1.449013    0.000000    0.000000   -0.387284
    8.500000    1.958293    0.885133    1.560078    0.000000    0.000000   -0.391670
    8.600000    1.496447    0.954325    1.401169    0.000000    0.000000   -0.261385
    8.700000    1.758111    1.031385    1.797417    0.000000    0.000000   -0.393833
    8.800000    1.987171    1.282377    2.434748    0.000000    0.000000   -0.474456
    8.900000    1.599272    1.165948    1.765778    0.000000    0.000000   -0.440260
    9.000000    1.458452    1.014867    1.768670    0.000000    0.000000   -0.151062
    9.100000    1.650043    1.451718    1.847847    0.000000    0.000000    0.053703
    9.200000    1.792161    1.422410    1.879891    0.000000    0.000000    0.053092
    9.300000    1.655085    1.393338    1.818421    0.000000    0.000000   -0.085424
    9.400000    1.726210    1.294399    1.933155    0.000000    0.000000   -0.142570
    9.500000    2.041715    1.520178    1.815528    0.000000    0.000000   -0.125383
    9.600000    2.206186    1.393488    2.164286    0.000000    0.000000   -0.213657
    9.700000    1.929815    1.408051    1.707649    0.000000    0.000000   -0.054596
    9.800000    1.852080    1.469856    1.517699    0.000000    0.000000   -0.078681
    9.900000    1.912877    1.583671    1.472802    0.000000    0.000000   -0.032209
   10.000000    1.542864    1.595114    1.342001    0.000000    0.000000   -0.065850
   10.100000    1.430851    1.555297    1.129189    0.000000    0.000000   -0.054870
   10.200000    1.369521    1.327677    1.084726    0.000000    0.000000   -0.076563
   10.300000    1.477913    1.369644    1.427788    0.000000    0.000000   -0.044910
   10.400000    1.441267    1.525328    1.424219    0.000000    0.000000   -0.075323
   10.500000    1.453273    1.698299    1.697431    0.000000    0.000000   -0.099283
   10.600000    1.442636    1.625694    1.561947    0.000000    0.000000   -0.101124
   10.700000    1.179983    1.376527    1.048365    0.000000    0.000000   -0.051322
   10.800000    1.288214    1.449283    1.100622    0.000000    0.000000   -0.071761
   10.900000    1.545986    1.586017    1.152917    0.000000    0.000000   -0.132658
   11.000000    1.344499    1.450983    1.303058    0.000000    0.000000   -0.079910
   11.100000    1.368087    1.449902    1.576487    0.000000    0.000000   -0.039951
   11.200000    1.318963    1.457377    1.284972    0.000000    0.000000   -0.007323
   11.300000    1.382083    1.423206    1.437606    0.000000    0.000000    0.002531
   11.400000    1.215183    1.457632    1.146792    0.000000    0.000000    0.005288
   11.500000    1.402224    1.511293    1.394857    0.000000    0.000000   -0.096605
   11.600000    1.426652    1.681721    1.635399    0.000000    0.000000   -0.125670
   11.700000    1.577061    1.543662    1.568894    0.000000    0.000000   -0.115226
   11.800000    1.548593    1.444329    1.576150    0.000000    0.000000    0.073098
   11.900000    1.658440    1.404477    1.631143    0.000000    0.000000    0.194899
   12.000000    1.453787    1.495223    1.517827    0.000000    0.000000    0.089036
   12.100000    1.286707    1.423255    1.459469    0.000000    0.000000    0.169786
   12.500000    1.272674    1.581050    1.315678    0.000000    0.000000    0.084666
   13.000000    1.419999    1.352490    1.461598    0.000000    0.000000   -0.076579
   13.500000    1.281073    1.334843    1.534412    0.000000    0.000000    0.127695
   14.000000    1.087564    1.273762    1.287909    0.000000    0.000000    0.134752
   14.500000    1.161092    1.179284    1.349278    0.000000    0.000000    0.195510
   15.000000    1.057040    1.129089    1.105702    0.000000    0.000000    0.100963
   15.500000    1.126669    1.175660    1.064383    0.000000    0.000000   -0.012955
   16.000000    1.190204    1.364446    1.239818    0.000000    0.000000   -0.074207
   16.500000    1.467298    1.315757    1.323034    0.000000    0.000000   -0.023202
   17.000000    1.151584    1.213034    1.177894    0.000000    0.000000   -0.027812
   17.500000    1.174830    1.272470    1.174596    0.000000    0.000000   -0.087536
   18.000000    1.483908    1.398606    1.227936    0.000000    0.000000   -0.137958
   18.500000    1.857110    1.704786    1.507962    0.000000    0.000000    0.009692
   19.000000    1.562150    1.479072    1.596078    0.000000    0.000000   -0.237952
   19.500000    1.689922    1.496019    1.667159    0.000000    0.000000   -0.145424
   20.000000    1.993114    1.872093    1.459645    0.000000    0.000000   -0.055326
   20.500000    1.695885    1.701390    1.435631    0.000000    0.000000    0.021629
   21.000000    1.677533    1.767412    1.710749    0.000000    0.000000    0.199562
   21.500000    1.320137    1.469484    1.180219    0.000000    0.000000   -0.031201
   22.000000    1.081943    1.161386    1.010239    0.000000    0.000000    0.031537
   22.500000    0.968477    0.995937    0.822755    0.000000    0.000000   -0.053702
   23.000000    0.818057    0.795019    0.778837    0.000000    0.000000   -0.100357
   23.500000    0.784126    0.776362    0.758006    0.000000    0.000000   -0.048029
```

Every transition under 30 eV was moved up by the 1.227 eV that brings the gap to HSE06's, with its dipole kept, and ε₁ was found again. That takes the mean static permittivity from 3.57 to 3.16, with principal values from 2.99 to 3.27.

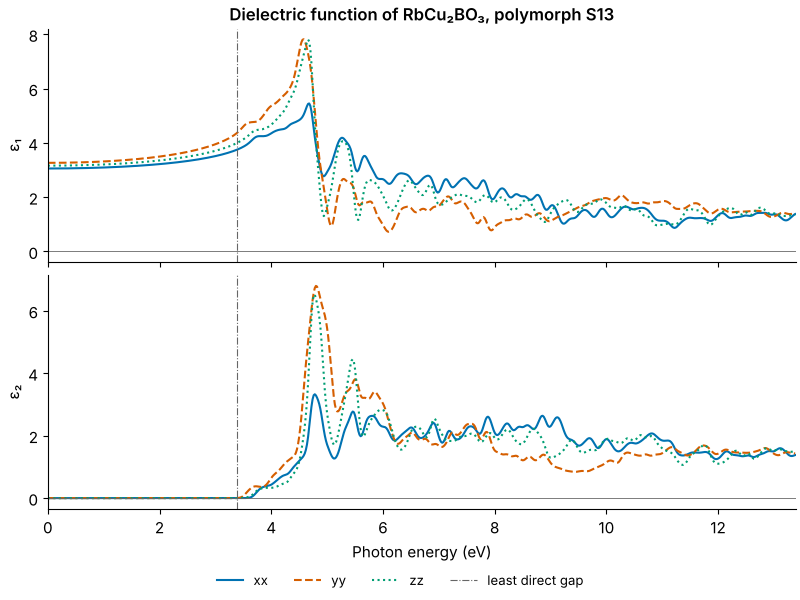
The real (top) and imaginary (bottom) diagonal parts of the dielectric tensor from independent transitions in r²SCAN+rVV10, moved up by 1.23 eV to HSE06's gap, smoothed by 0.05 eV.

The table gives the tensor that results, in the axes above, each value as a mean over 0.02 eV. The complex index is n + ik = √ε, the absorption coefficient is α = 4πk/λ, and the reflectance face on is |(√ε − 1)/(√ε + 1)|². In the table n, k and α are those of the mean of the tensor's diagonal, and R is the mean over its three principal polarisations.

| Energy (eV) | ε₁ xx | ε₁ yy | ε₁ zz | ε₁ xz | ε₂ xx | ε₂ yy | ε₂ zz | ε₂ xz | n | k | α (1/µm) | R (%) |
| --- | --- | --- | --- | --- | --- | --- | --- | --- | --- | --- | --- | --- |
| 0.0 | 3.06 | 3.27 | 3.16 | 0.11 | 0.00 | 0.00 | 0.00 | 0.00 | 1.778 | 0.000 | 0.00 | 7.8 |
| 0.5 | 3.07 | 3.28 | 3.17 | 0.11 | 0.00 | 0.00 | 0.00 | 0.00 | 1.781 | 0.000 | 0.00 | 7.9 |
| 1.0 | 3.09 | 3.32 | 3.20 | 0.12 | 0.00 | 0.00 | 0.00 | 0.00 | 1.790 | 0.000 | 0.00 | 8.0 |
| 1.5 | 3.14 | 3.39 | 3.26 | 0.14 | 0.00 | 0.00 | 0.00 | 0.00 | 1.807 | 0.000 | 0.00 | 8.3 |
| 2.0 | 3.22 | 3.50 | 3.35 | 0.16 | 0.00 | 0.00 | 0.00 | 0.00 | 1.832 | 0.000 | 0.00 | 8.6 |
| 2.4 | 3.31 | 3.63 | 3.46 | 0.19 | 0.00 | 0.00 | 0.00 | 0.00 | 1.861 | 0.000 | 0.00 | 9.0 |
| 2.5 | 3.33 | 3.67 | 3.49 | 0.20 | 0.00 | 0.00 | 0.00 | 0.00 | 1.870 | 0.000 | 0.00 | 9.2 |
| 2.6 | 3.36 | 3.71 | 3.53 | 0.21 | 0.00 | 0.00 | 0.00 | 0.00 | 1.880 | 0.000 | 0.00 | 9.3 |
| 2.7 | 3.39 | 3.76 | 3.57 | 0.22 | 0.00 | 0.00 | 0.00 | 0.00 | 1.891 | 0.000 | 0.00 | 9.5 |
| 2.8 | 3.43 | 3.82 | 3.61 | 0.24 | 0.00 | 0.00 | 0.00 | 0.00 | 1.902 | 0.000 | 0.00 | 9.7 |
| 2.9 | 3.47 | 3.88 | 3.66 | 0.25 | 0.00 | 0.00 | 0.00 | 0.00 | 1.915 | 0.000 | 0.00 | 9.8 |
| 3.0 | 3.51 | 3.95 | 3.71 | 0.27 | 0.00 | 0.00 | 0.00 | 0.00 | 1.930 | 0.000 | 0.00 | 10.1 |
| 3.1 | 3.56 | 4.03 | 3.77 | 0.29 | 0.00 | 0.00 | 0.00 | 0.00 | 1.946 | 0.000 | 0.00 | 10.3 |
| 3.2 | 3.62 | 4.12 | 3.84 | 0.32 | 0.00 | 0.00 | 0.00 | 0.00 | 1.964 | 0.000 | 0.00 | 10.6 |
| 3.3 | 3.68 | 4.23 | 3.91 | 0.35 | 0.00 | 0.00 | 0.00 | 0.00 | 1.986 | 0.000 | 0.00 | 10.9 |
| 3.4 | 3.76 | 4.38 | 4.01 | 0.39 | 0.00 | 0.00 | 0.00 | 0.00 | 2.012 | 0.000 | 0.00 | 11.3 |
| 3.5 | 3.85 | 4.61 | 4.13 | 0.44 | 0.00 | 0.03 | 0.01 | 0.00 | 2.049 | 0.003 | 0.11 | 11.8 |
| 3.6 | 3.98 | 4.75 | 4.28 | 0.52 | 0.01 | 0.28 | 0.03 | 0.01 | 2.083 | 0.025 | 0.91 | 12.3 |
| 3.7 | 4.21 | 4.76 | 4.49 | 0.67 | 0.08 | 0.41 | 0.18 | 0.09 | 2.119 | 0.053 | 1.97 | 12.8 |
| 3.8 | 4.25 | 4.84 | 4.48 | 0.63 | 0.32 | 0.35 | 0.31 | 0.25 | 2.129 | 0.077 | 2.96 | 13.0 |
| 3.9 | 4.24 | 5.13 | 4.54 | 0.59 | 0.39 | 0.36 | 0.33 | 0.28 | 2.155 | 0.084 | 3.31 | 13.4 |
| 4.0 | 4.35 | 5.38 | 4.65 | 0.59 | 0.40 | 0.67 | 0.32 | 0.27 | 2.192 | 0.106 | 4.28 | 14.0 |
| 4.1 | 4.46 | 5.47 | 4.87 | 0.67 | 0.56 | 0.82 | 0.36 | 0.28 | 2.224 | 0.131 | 5.44 | 14.5 |
| 4.2 | 4.50 | 5.72 | 5.08 | 0.78 | 0.73 | 1.02 | 0.47 | 0.34 | 2.265 | 0.163 | 6.94 | 15.1 |
| 4.3 | 4.58 | 5.86 | 5.43 | 0.87 | 0.72 | 1.19 | 0.46 | 0.32 | 2.306 | 0.171 | 7.44 | 15.7 |
| 4.4 | 4.72 | 6.17 | 5.75 | 1.13 | 1.09 | 1.38 | 0.83 | 0.48 | 2.367 | 0.232 | 10.33 | 16.6 |
| 4.5 | 4.83 | 7.45 | 6.50 | 1.39 | 1.24 | 1.71 | 1.00 | 0.78 | 2.516 | 0.262 | 11.95 | 18.6 |
| 4.6 | 5.03 | 8.44 | 7.19 | 1.51 | 1.34 | 4.29 | 2.14 | 1.29 | 2.670 | 0.485 | 22.63 | 21.4 |
| 4.7 | 6.21 | 7.27 | 9.25 | 2.86 | 2.39 | 5.72 | 4.50 | 2.48 | 2.850 | 0.737 | 35.13 | 24.8 |
| 4.8 | 3.76 | 4.84 | 3.76 | -0.43 | 3.13 | 7.15 | 6.01 | 3.03 | 2.338 | 1.161 | 56.49 | 25.1 |
| 4.9 | 2.36 | 2.89 | 0.55 | -2.55 | 2.92 | 5.87 | 6.04 | 3.48 | 1.903 | 1.299 | 64.53 | 27.2 |
| 5.0 | 3.06 | 1.55 | 2.02 | -1.66 | 1.65 | 5.30 | 2.57 | 0.94 | 1.743 | 0.910 | 46.10 | 19.9 |
| 5.1 | 3.32 | 0.53 | 2.51 | -1.36 | 1.16 | 3.15 | 1.43 | 0.47 | 1.577 | 0.607 | 31.37 | 14.4 |
| 5.2 | 4.05 | 2.32 | 3.89 | -0.64 | 1.40 | 2.71 | 2.00 | 0.40 | 1.923 | 0.530 | 27.91 | 13.8 |
| 5.3 | 4.27 | 2.97 | 4.11 | -0.40 | 2.19 | 3.30 | 2.96 | 0.73 | 2.061 | 0.683 | 36.71 | 16.8 |
| 5.4 | 3.96 | 2.61 | 3.83 | -0.31 | 2.44 | 3.39 | 4.12 | 1.42 | 2.033 | 0.816 | 44.68 | 18.2 |
| 5.5 | 2.74 | 2.47 | 1.29 | -1.93 | 2.86 | 3.80 | 4.36 | 1.60 | 1.794 | 1.024 | 57.08 | 21.8 |
| 5.6 | 3.27 | 1.79 | 1.47 | -1.71 | 1.68 | 2.91 | 1.69 | 0.08 | 1.612 | 0.648 | 36.80 | 14.5 |
| 5.7 | 3.54 | 1.60 | 2.67 | -1.13 | 2.60 | 3.20 | 2.13 | 0.35 | 1.776 | 0.743 | 42.93 | 15.4 |
| 5.8 | 3.10 | 2.06 | 2.59 | -1.15 | 2.55 | 3.23 | 2.58 | 0.14 | 1.786 | 0.780 | 45.87 | 15.6 |
| 5.9 | 2.53 | 1.23 | 2.44 | -1.09 | 2.37 | 3.19 | 2.83 | 0.14 | 1.666 | 0.840 | 50.20 | 16.1 |
| 6.0 | 2.68 | 1.03 | 2.02 | -1.07 | 2.21 | 3.04 | 2.83 | 0.05 | 1.614 | 0.834 | 50.75 | 15.8 |
| 6.1 | 2.33 | 0.63 | 1.49 | -0.92 | 2.12 | 2.38 | 2.62 | -0.07 | 1.463 | 0.810 | 50.08 | 14.7 |
| 6.2 | 2.69 | 0.93 | 1.58 | -0.82 | 1.78 | 1.81 | 1.84 | -0.04 | 1.456 | 0.622 | 39.07 | 10.8 |
| 6.3 | 2.90 | 1.58 | 1.99 | -0.65 | 2.02 | 1.60 | 1.46 | -0.09 | 1.565 | 0.541 | 34.57 | 9.2 |
| 6.4 | 2.86 | 1.65 | 2.44 | -0.46 | 2.17 | 1.97 | 1.67 | 0.13 | 1.634 | 0.593 | 38.48 | 10.7 |
| 6.5 | 2.72 | 1.78 | 2.66 | -0.65 | 2.40 | 2.15 | 2.24 | 0.71 | 1.685 | 0.672 | 44.29 | 12.8 |
| 6.6 | 2.40 | 1.37 | 2.33 | -1.35 | 1.98 | 1.86 | 2.26 | 0.24 | 1.567 | 0.650 | 43.48 | 12.4 |
| 6.7 | 2.66 | 1.53 | 2.01 | -1.27 | 1.95 | 1.83 | 2.28 | 0.00 | 1.574 | 0.641 | 43.56 | 11.9 |
| 6.8 | 2.81 | 1.37 | 2.45 | -1.44 | 2.06 | 1.96 | 1.82 | -0.25 | 1.605 | 0.607 | 41.80 | 11.5 |
| 6.9 | 2.65 | 1.73 | 2.57 | -0.96 | 2.66 | 1.69 | 2.96 | -0.67 | 1.686 | 0.722 | 50.46 | 12.7 |
| 7.0 | 2.06 | 1.61 | 1.75 | -0.73 | 1.81 | 1.62 | 2.06 | -0.33 | 1.479 | 0.618 | 43.86 | 9.7 |
| 7.1 | 2.77 | 1.99 | 1.68 | -0.96 | 1.69 | 1.76 | 1.87 | -0.15 | 1.570 | 0.564 | 40.62 | 10.1 |
| 7.2 | 2.27 | 2.17 | 1.92 | -0.80 | 2.31 | 2.10 | 1.85 | -0.53 | 1.596 | 0.654 | 47.71 | 11.0 |
| 7.3 | 2.44 | 1.66 | 2.08 | -0.93 | 1.82 | 1.98 | 1.77 | -0.45 | 1.555 | 0.598 | 44.23 | 10.0 |
| 7.4 | 2.64 | 1.72 | 2.07 | -0.87 | 1.88 | 2.14 | 2.01 | -0.49 | 1.595 | 0.629 | 47.21 | 10.8 |
| 7.5 | 2.74 | 1.61 | 2.10 | -1.06 | 2.29 | 2.51 | 1.96 | -0.64 | 1.622 | 0.694 | 52.76 | 12.2 |
| 7.6 | 2.47 | 1.42 | 1.97 | -0.81 | 2.30 | 2.48 | 2.11 | -0.96 | 1.577 | 0.729 | 56.15 | 12.1 |
| 7.7 | 2.23 | 0.83 | 1.71 | -0.50 | 2.05 | 2.04 | 1.90 | -0.88 | 1.440 | 0.692 | 54.04 | 10.9 |
| 7.8 | 2.90 | 1.63 | 2.15 | -0.62 | 2.27 | 1.98 | 1.78 | -0.82 | 1.617 | 0.622 | 49.20 | 10.6 |
| 7.9 | 2.01 | 0.72 | 2.02 | -0.41 | 2.69 | 2.10 | 2.14 | -0.99 | 1.480 | 0.780 | 62.44 | 12.8 |
| 8.0 | 1.92 | 0.97 | 1.73 | -0.05 | 1.90 | 1.37 | 1.85 | -0.73 | 1.386 | 0.615 | 49.90 | 8.9 |
| 8.1 | 2.33 | 1.00 | 2.07 | -0.44 | 2.06 | 1.44 | 1.90 | -0.57 | 1.474 | 0.611 | 50.14 | 9.5 |
| 8.2 | 2.29 | 1.20 | 1.92 | -0.44 | 2.38 | 1.46 | 2.18 | -0.86 | 1.500 | 0.668 | 55.55 | 10.2 |
| 8.3 | 1.82 | 1.14 | 1.43 | 0.05 | 2.14 | 1.26 | 2.04 | -0.89 | 1.377 | 0.658 | 55.37 | 9.4 |
| 8.4 | 2.21 | 1.15 | 1.57 | -0.11 | 2.29 | 1.43 | 1.79 | -0.82 | 1.432 | 0.641 | 54.58 | 9.4 |
| 8.5 | 1.99 | 1.26 | 1.81 | 0.17 | 2.09 | 1.13 | 1.61 | -0.57 | 1.417 | 0.567 | 48.88 | 8.2 |
| 8.6 | 1.92 | 1.45 | 1.98 | -0.17 | 2.40 | 1.42 | 2.03 | -0.64 | 1.487 | 0.656 | 57.15 | 9.9 |
| 8.7 | 1.91 | 1.24 | 1.55 | 0.08 | 2.22 | 1.19 | 2.37 | -0.71 | 1.423 | 0.676 | 59.65 | 10.0 |
| 8.8 | 2.18 | 1.48 | 1.31 | 0.05 | 2.60 | 1.28 | 2.07 | -0.77 | 1.456 | 0.680 | 60.69 | 10.1 |
| 8.9 | 1.38 | 1.22 | 0.95 | 0.17 | 2.76 | 1.46 | 1.71 | -0.63 | 1.320 | 0.748 | 67.48 | 10.9 |
| 9.0 | 1.80 | 1.08 | 1.49 | 0.02 | 2.28 | 1.10 | 1.25 | -0.50 | 1.337 | 0.576 | 52.53 | 7.7 |
| 9.1 | 1.61 | 1.24 | 1.68 | 0.01 | 2.77 | 1.01 | 1.36 | -0.62 | 1.377 | 0.620 | 57.22 | 8.6 |
| 9.2 | 0.95 | 1.30 | 1.85 | 0.26 | 2.46 | 0.94 | 1.47 | -0.53 | 1.321 | 0.616 | 57.40 | 9.0 |
| 9.3 | 1.14 | 1.42 | 1.97 | 0.04 | 1.88 | 0.87 | 1.70 | -0.47 | 1.347 | 0.550 | 51.84 | 7.4 |
| 9.4 | 1.24 | 1.49 | 1.55 | 0.17 | 1.92 | 0.82 | 1.93 | -0.67 | 1.331 | 0.585 | 55.73 | 8.1 |
| 9.5 | 1.38 | 1.64 | 1.42 | 0.36 | 1.64 | 0.85 | 1.52 | -0.49 | 1.317 | 0.507 | 48.81 | 7.1 |
| 9.6 | 1.55 | 1.68 | 1.69 | 0.27 | 1.78 | 0.89 | 1.41 | -0.39 | 1.373 | 0.495 | 48.17 | 7.0 |
| 9.7 | 1.40 | 1.82 | 1.75 | 0.31 | 2.03 | 0.85 | 1.55 | -0.40 | 1.392 | 0.531 | 52.20 | 7.9 |
| 9.8 | 1.14 | 1.87 | 1.70 | 0.31 | 1.70 | 0.97 | 1.51 | -0.27 | 1.355 | 0.513 | 50.98 | 7.5 |
| 9.9 | 1.65 | 1.94 | 1.95 | 0.20 | 1.70 | 1.06 | 1.87 | -0.42 | 1.459 | 0.529 | 53.12 | 8.0 |
| 10.0 | 1.46 | 2.01 | 1.93 | 0.23 | 2.04 | 1.14 | 1.92 | -0.43 | 1.463 | 0.581 | 58.92 | 9.1 |
| 10.1 | 1.20 | 1.85 | 1.62 | 0.37 | 1.64 | 1.23 | 1.74 | -0.42 | 1.369 | 0.561 | 57.38 | 8.3 |
| 10.2 | 1.43 | 1.92 | 1.55 | 0.53 | 1.45 | 1.02 | 1.77 | -0.16 | 1.376 | 0.514 | 53.12 | 7.7 |
| 10.3 | 1.66 | 2.05 | 1.74 | 0.48 | 1.54 | 1.45 | 1.72 | -0.02 | 1.452 | 0.541 | 56.47 | 8.3 |
| 10.4 | 1.63 | 1.82 | 1.49 | 0.26 | 1.78 | 1.47 | 1.96 | 0.05 | 1.422 | 0.612 | 64.47 | 9.0 |
| 10.5 | 1.49 | 1.78 | 1.53 | 0.08 | 1.73 | 1.39 | 1.73 | -0.02 | 1.391 | 0.581 | 61.83 | 8.2 |
| 10.6 | 1.60 | 1.77 | 1.54 | 0.18 | 1.86 | 1.34 | 2.29 | -0.08 | 1.430 | 0.639 | 68.64 | 9.5 |
| 10.7 | 1.62 | 1.83 | 1.27 | 0.14 | 1.94 | 1.46 | 1.93 | -0.15 | 1.404 | 0.632 | 68.53 | 9.3 |
| 10.8 | 1.45 | 1.83 | 1.30 | 0.21 | 2.10 | 1.29 | 2.08 | -0.23 | 1.397 | 0.652 | 71.38 | 9.8 |
| 10.9 | 1.16 | 1.80 | 0.94 | 0.24 | 1.98 | 1.41 | 1.72 | -0.05 | 1.312 | 0.649 | 71.71 | 9.6 |
| 11.0 | 1.15 | 1.87 | 0.98 | 0.19 | 1.81 | 1.41 | 1.60 | -0.07 | 1.308 | 0.615 | 68.60 | 8.9 |
| 11.1 | 1.13 | 1.83 | 1.03 | 0.20 | 1.86 | 1.59 | 1.50 | -0.07 | 1.314 | 0.628 | 70.63 | 9.0 |
| 11.2 | 0.79 | 1.60 | 0.95 | 0.14 | 1.77 | 1.71 | 1.47 | -0.07 | 1.246 | 0.662 | 75.19 | 9.6 |
| 11.3 | 1.04 | 1.62 | 1.10 | 0.15 | 1.35 | 1.47 | 1.13 | -0.07 | 1.239 | 0.532 | 60.93 | 6.7 |
| 11.4 | 1.19 | 1.55 | 1.45 | 0.14 | 1.36 | 1.39 | 1.01 | -0.08 | 1.279 | 0.490 | 56.65 | 6.0 |
| 11.5 | 1.26 | 1.72 | 1.61 | 0.15 | 1.46 | 1.37 | 1.38 | -0.07 | 1.342 | 0.522 | 60.87 | 6.9 |
| 11.6 | 1.21 | 1.78 | 1.49 | 0.10 | 1.42 | 1.49 | 1.40 | -0.05 | 1.335 | 0.538 | 63.28 | 7.2 |
| 11.7 | 1.23 | 1.66 | 1.46 | 0.10 | 1.45 | 1.74 | 1.66 | -0.08 | 1.346 | 0.601 | 71.29 | 8.2 |
| 11.8 | 1.17 | 1.46 | 1.03 | 0.15 | 1.53 | 1.73 | 1.80 | -0.14 | 1.285 | 0.656 | 78.45 | 9.2 |
| 11.9 | 1.06 | 1.36 | 0.96 | 0.17 | 1.28 | 1.48 | 1.18 | -0.06 | 1.195 | 0.550 | 66.34 | 6.8 |
| 12.0 | 1.35 | 1.57 | 1.32 | 0.14 | 1.24 | 1.40 | 1.11 | -0.08 | 1.284 | 0.487 | 59.22 | 5.9 |
| 12.1 | 1.47 | 1.59 | 1.50 | 0.11 | 1.47 | 1.55 | 1.15 | -0.11 | 1.337 | 0.520 | 63.74 | 6.7 |
| 12.2 | 1.17 | 1.39 | 1.60 | 0.21 | 1.50 | 1.51 | 1.30 | -0.11 | 1.301 | 0.553 | 68.35 | 7.3 |
| 12.3 | 1.27 | 1.44 | 1.52 | 0.24 | 1.39 | 1.48 | 1.63 | -0.09 | 1.317 | 0.569 | 70.96 | 7.6 |
| 12.4 | 1.25 | 1.46 | 1.25 | 0.16 | 1.34 | 1.48 | 1.42 | 0.03 | 1.276 | 0.554 | 69.63 | 7.1 |
| 12.5 | 1.37 | 1.47 | 1.54 | 0.17 | 1.37 | 1.45 | 1.46 | 0.00 | 1.323 | 0.540 | 68.43 | 7.0 |
| 12.6 | 1.24 | 1.50 | 1.20 | 0.12 | 1.32 | 1.45 | 1.24 | 0.02 | 1.262 | 0.530 | 67.72 | 6.5 |
| 12.7 | 1.44 | 1.48 | 1.64 | 0.08 | 1.38 | 1.51 | 1.29 | -0.08 | 1.338 | 0.521 | 67.01 | 6.8 |
| 12.8 | 1.40 | 1.48 | 1.62 | 0.12 | 1.39 | 1.60 | 1.49 | -0.10 | 1.346 | 0.555 | 71.98 | 7.4 |
| 12.9 | 1.40 | 1.28 | 1.37 | 0.26 | 1.54 | 1.60 | 1.62 | -0.15 | 1.310 | 0.606 | 79.18 | 8.3 |
| 13.0 | 1.39 | 1.30 | 1.45 | 0.33 | 1.42 | 1.41 | 1.47 | 0.03 | 1.298 | 0.551 | 72.66 | 7.2 |
| 13.1 | 1.31 | 1.42 | 1.37 | 0.29 | 1.65 | 1.35 | 1.61 | 0.12 | 1.309 | 0.587 | 77.99 | 7.9 |
| 13.2 | 1.12 | 1.42 | 1.33 | 0.18 | 1.51 | 1.50 | 1.51 | 0.10 | 1.280 | 0.588 | 78.66 | 7.8 |
| 13.3 | 1.24 | 1.37 | 1.34 | 0.19 | 1.32 | 1.45 | 1.48 | 0.15 | 1.274 | 0.556 | 74.91 | 7.1 |
| 13.5 | 1.22 | 1.33 | 1.35 | 0.01 | 1.66 | 1.69 | 1.61 | 0.15 | 1.305 | 0.633 | 86.64 | 8.6 |
| 14.0 | 1.27 | 1.26 | 1.39 | -0.12 | 1.55 | 1.34 | 1.38 | 0.10 | 1.273 | 0.559 | 79.36 | 7.1 |
| 14.5 | 1.14 | 1.05 | 1.39 | 0.01 | 1.42 | 1.29 | 1.69 | 0.04 | 1.242 | 0.590 | 86.74 | 7.6 |
| 15.0 | 0.90 | 1.15 | 0.86 | 0.17 | 1.45 | 1.23 | 1.57 | 0.04 | 1.159 | 0.611 | 92.87 | 8.1 |
| 15.5 | 1.04 | 0.98 | 0.84 | 0.02 | 1.33 | 1.44 | 1.47 | 0.10 | 1.152 | 0.613 | 96.28 | 8.0 |
| 16.0 | 1.09 | 1.10 | 0.79 | -0.14 | 1.17 | 1.34 | 1.48 | 0.05 | 1.152 | 0.578 | 93.76 | 7.4 |
| 16.5 | 1.24 | 1.23 | 1.01 | -0.14 | 0.84 | 0.92 | 0.83 | 0.00 | 1.141 | 0.379 | 63.43 | 3.6 |
| 17.0 | 1.07 | 1.19 | 0.98 | 0.01 | 1.27 | 1.28 | 1.18 | -0.01 | 1.169 | 0.532 | 91.68 | 6.3 |
| 17.5 | 1.49 | 1.24 | 1.14 | -0.07 | 1.14 | 1.21 | 1.26 | 0.03 | 1.236 | 0.487 | 86.45 | 5.7 |
| 18.0 | 0.95 | 1.11 | 0.96 | -0.04 | 1.37 | 1.32 | 1.34 | -0.15 | 1.159 | 0.581 | 105.93 | 7.3 |
| 18.5 | 1.27 | 1.12 | 0.98 | -0.05 | 1.19 | 1.20 | 1.12 | -0.08 | 1.171 | 0.499 | 93.51 | 5.7 |
| 19.0 | 1.20 | 1.24 | 1.01 | 0.00 | 1.48 | 1.45 | 1.30 | -0.12 | 1.218 | 0.578 | 111.33 | 7.3 |
| 19.5 | 1.34 | 1.26 | 1.20 | 0.02 | 1.36 | 1.47 | 1.20 | -0.08 | 1.248 | 0.539 | 106.61 | 6.6 |
| 20.0 | 0.90 | 0.74 | 0.85 | -0.07 | 1.74 | 1.68 | 1.53 | -0.26 | 1.157 | 0.713 | 144.49 | 10.3 |
| 20.5 | 0.77 | 0.81 | 0.68 | 0.02 | 1.86 | 1.78 | 1.62 | -0.19 | 1.153 | 0.760 | 157.86 | 11.5 |
| 21.0 | 0.97 | 0.90 | 0.81 | 0.25 | 1.90 | 1.71 | 1.56 | -0.18 | 1.190 | 0.724 | 154.16 | 10.6 |
| 21.5 | 0.25 | 0.49 | 0.52 | 0.14 | 1.96 | 1.97 | 1.62 | 0.03 | 1.077 | 0.859 | 187.16 | 14.8 |
| 22.0 | 0.23 | 0.37 | 0.28 | 0.35 | 1.85 | 1.74 | 1.67 | 0.20 | 1.017 | 0.861 | 192.07 | 16.1 |
| 22.5 | -0.02 | 0.14 | 0.03 | -0.08 | 1.46 | 1.47 | 1.35 | 0.06 | 0.859 | 0.830 | 189.36 | 17.1 |
| 23.0 | -0.04 | 0.05 | 0.06 | -0.03 | 1.13 | 1.43 | 1.03 | -0.02 | 0.781 | 0.765 | 178.26 | 17.0 |
| 23.5 | -0.07 | -0.19 | -0.02 | -0.05 | 1.13 | 1.07 | 0.99 | -0.02 | 0.697 | 0.762 | 181.47 | 19.5 |
| 24.0 | -0.08 | -0.16 | 0.09 | 0.00 | 0.92 | 0.90 | 0.80 | -0.07 | 0.642 | 0.681 | 165.63 | 18.7 |
| 24.5 | 0.03 | -0.05 | 0.13 | -0.01 | 0.80 | 0.77 | 0.78 | -0.06 | 0.640 | 0.612 | 151.95 | 16.5 |
| 25.0 | 0.00 | 0.00 | 0.11 | -0.01 | 0.75 | 0.74 | 0.80 | -0.11 | 0.634 | 0.604 | 153.09 | 16.6 |

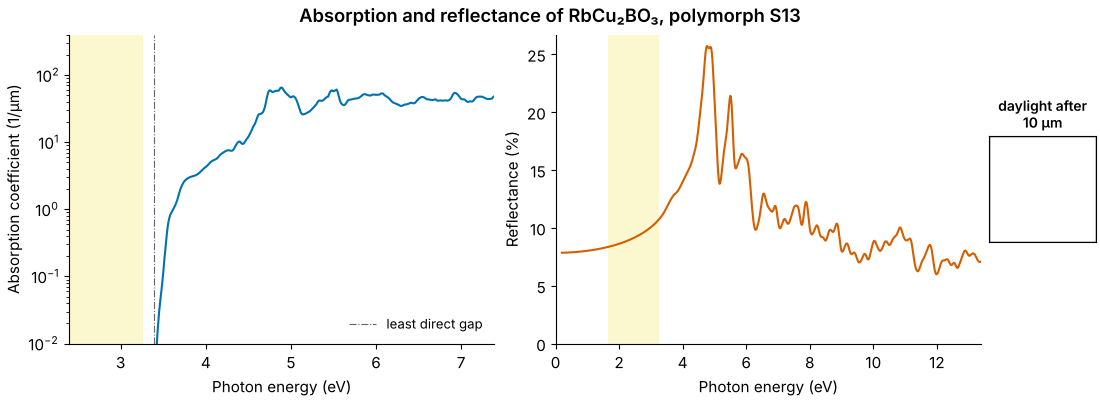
The absorption coefficient of the mean permittivity (left), and the reflectance face on as a mean over polarisations, smoothed by 0.05 eV (middle), moved up by 1.23 eV to HSE06's gap. Yellow marks the visible range. The square is the colour of daylight after 10 µm of the crystal, with no loss to reflection.

Daylight that has passed 10 µm of the crystal has the CIELAB coordinates L* 100, a* 0, b* 0, which is colourless. With no shift it has L* 81, a* 35, b* 136, which is yellow. Daylight and the eye are the CIE's standards, D65 and the observer of 1931. Excitons, which are left out, absorb below the gap, and so could colour it.

These are the most prominent peaks of the mean ε₂ between bands below 13 eV, after smoothing by 0.1 eV. The shares are those of the transitions within 0.25 eV of each, by the shells on which they start and end.

| Energy (eV) | ε₂ | Largest shares |
| --- | --- | --- |
| 4.80 | 4.89 | Cu d → Cu d 22%, Cu d → Cu p 18% and Cu d → O p 17% |
| 5.44 | 3.26 | Cu d → Cu d 26%, Cu d → O p 19% and Cu d → Cu p 17% |
| 10.76 | 1.77 | O p → O p 12% and Cu d → Rb d 12% |

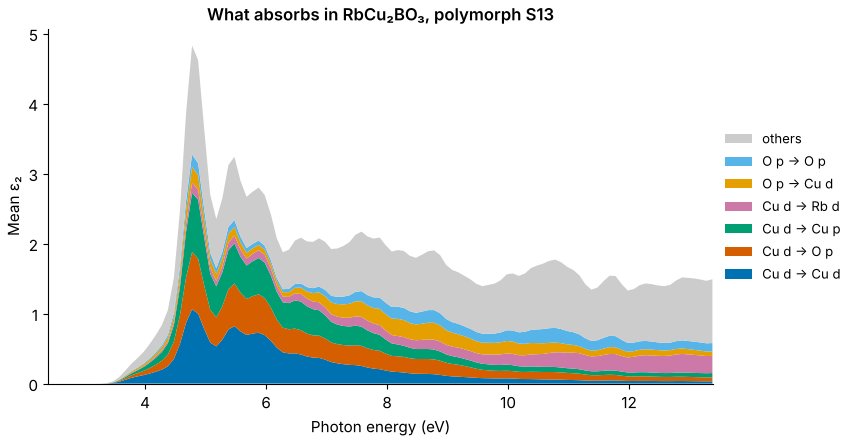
The mean ε₂, moved up by 1.23 eV to HSE06's gap, smoothed by 0.1 eV and split by the shells on which its transitions start and end. The shares are those at the coarser mesh's points, by the states' weights in the atoms' spheres.

#### Energy loss and films

A fast electron loses energy in proportion to −Im(1/ε), which peaks at a plasmon, where ε₁ passes through zero. A peak at which ε₁ stays far from zero comes from transitions between bands, and the main plasmon can lie above the range shown. Local fields, which are left out, move such peaks, and transitions above 30 eV count here only by their static part. The curve is highest near the end of its range, and isn't reliable there, since local fields can damp such a rise strongly and the calculated bands are running out.

A free-standing film of thickness d passes the share |(1 − r²) e^(iδ) / (1 − r² e^(2iδ))|² of the light, with r = (√ε − 1)/(√ε + 1) and δ = 2π √ε d/λ. The table gives it in %, for the mean permittivity.

| Wavelength (nm) | 50 nm | 200 nm | 1000 nm |
| --- | --- | --- | --- |
| 193 | 13.7 | 0.0 | 0.0 |
| 248 | 9.0 | 0.0 | 0.0 |
| 355 | 63.4 | 70.0 | 58.0 |
| 405 | 66.5 | 96.6 | 67.7 |
| 486 | 71.7 | 69.4 | 78.6 |
| 589 | 77.6 | 82.8 | 83.3 |
| 656 | 80.6 | 95.3 | 71.9 |
| 1064 | 91.1 | 78.2 | 75.4 |
| 1550 | 95.5 | 73.0 | 80.0 |
| 2500 | 98.2 | 81.5 | 74.0 |

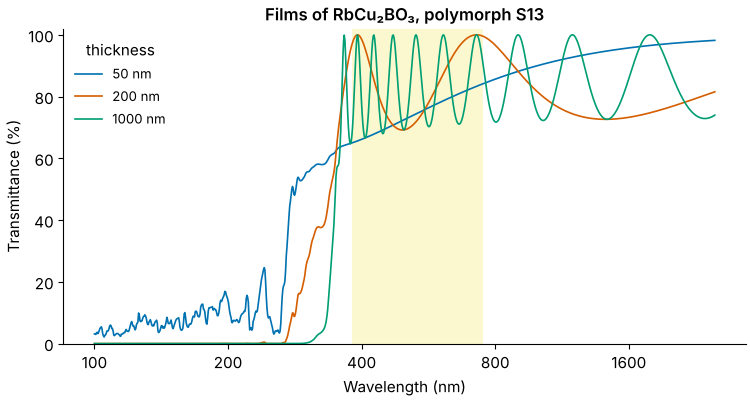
The transmittance of free-standing films of fine grains, with their interference fringes, moved up by 1.23 eV to HSE06's gap. Yellow marks the visible range.

#### Refractive index

Under the gap the principal indices are the roots of the tensor's eigenvalues, and the birefringence is the greatest less the least. The lattice's part, which lowers the index in the infrared, is left out.

| Wavelength (nm) | Least | Middle | Greatest | Mean | Birefringence |
| --- | --- | --- | --- | --- | --- |
| 405 | 1.828 | 1.986 | 1.999 | 1.938 | 0.172 |
| 486 | 1.791 | 1.910 | 1.921 | 1.874 | 0.130 |
| 589 | 1.768 | 1.868 | 1.878 | 1.838 | 0.110 |
| 656 | 1.760 | 1.852 | 1.862 | 1.825 | 0.102 |
| 1064 | 1.739 | 1.817 | 1.826 | 1.794 | 0.087 |
| 1550 | 1.733 | 1.807 | 1.816 | 1.785 | 0.083 |
| 2500 | 1.730 | 1.801 | 1.810 | 1.781 | 0.080 |
| 5000 | 1.728 | 1.799 | 1.808 | 1.778 | 0.079 |

The Abbe number is (n₅₈₉ − 1)/(n₄₈₆ − n₆₅₆) = 0.8380/0.04923 = 17. Infrared phonons and excitons, which are missing, would both lower it.

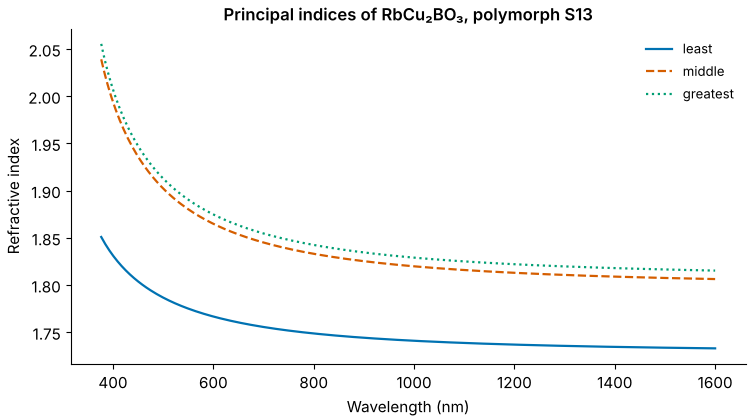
The three principal refractive indices where the crystal doesn't absorb by direct transitions, moved up by 1.23 eV to HSE06's gap. The lattice's part is left out.

Up to 2.54 eV the mean permittivity fits Sellmeier's form n² = 2.0033 + 1.1582 λ²/(λ² − 0.05523), with λ in µm, and misses by 1.2e-04 as a root mean square. From it come the group index, n − λ dn/dλ, and the dispersion of the group velocity, λ³/(2πc²) d²n/dλ². The lattice's part, which turns the dispersion negative in the infrared, is left out.

| Wavelength (nm) | Index | Group index | Dispersion (fs²/mm) |
| --- | --- | --- | --- |
| 589 | 1.839 | 1.981 | 544 |
| 656 | 1.825 | 1.933 | 440 |
| 1064 | 1.795 | 1.829 | 209 |
| 1550 | 1.786 | 1.801 | 132 |
| 2500 | 1.781 | 1.787 | 79 |

#### Excitons

The band structure's run gave the edges' curvatures along x, y and z, as inverse masses in units of the free electron's: 0.220, 0.577, 0.178 for holes and 0.819, 0.588, 1.134 for electrons. Their means are 0.325 and 0.847, so the reduced mass is μ = 1/(0.325 + 0.847) = 0.853. With the electronic permittivity ε = 3.16, the hydrogen model binds an exciton by 13.606 eV × μ/ε² = 1162 meV, at a radius of 0.529 Å × ε/μ = 2.0 Å. That radius is under 8 Å, the least at which the model is trusted here, so the number only says that the exciton is tightly bound.

#### As a solar absorber

A film of thickness d with a mirror behind it absorbs the share 1 − exp(−2αd) of each energy in the standard spectrum AM1.5G (ASTM G173, 1000 W/m²), which gives its short-circuit current J. Its dark current is taken as the emission of a perfect absorber with its gap of 3.3921 eV, without spin–orbit coupling, at 300 K: J₀ = 2πq (kT)³ (x² + 2x + 2) exp(−x)/(h³c²) = 4.95e-51 mA/cm², with q the electron's charge and x the gap over kT. So a weak edge lowers the current, and isn't allowed to raise the open-circuit voltage, V = kT ln(J/J₀ + 1)/q. The efficiency is the greatest power on the diode's curve, J × V × the fill factor, over the sunlight's. All the sunlight above the gap would give 0.6 mA/cm² and 1.7%, which is Shockley and Queisser's limit. Defects, reflection and transport are left out.

| Thickness (nm) | J (mA/cm²) | Share of the light above the gap (%) | V (V) | Fill factor | Efficiency (%) |
| --- | --- | --- | --- | --- | --- |
| 50 | 0.07 | 11 | 2.924 | 0.950 | 0.2 |
| 100 | 0.12 | 19 | 2.940 | 0.950 | 0.3 |
| 200 | 0.20 | 32 | 2.952 | 0.950 | 0.5 |
| 500 | 0.31 | 50 | 2.964 | 0.950 | 0.9 |
| 1000 | 0.38 | 61 | 2.969 | 0.950 | 1.1 |
| 2000 | 0.42 | 69 | 2.972 | 0.950 | 1.2 |
| 5000 | 0.47 | 76 | 2.975 | 0.950 | 1.3 |

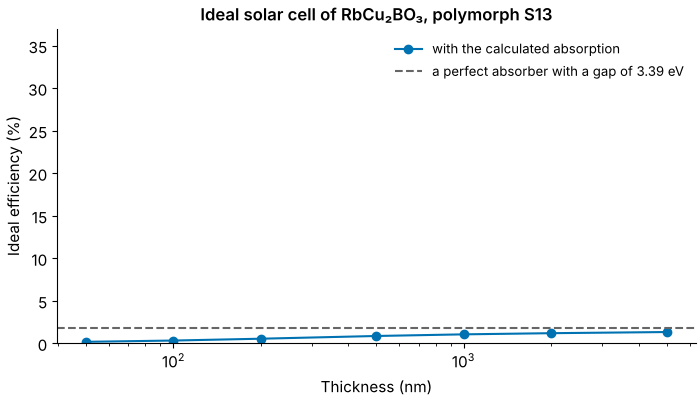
An ideal solar cell's efficiency against the film's thickness, with two passes of the light and a perfect absorber's dark current.

#### Error bars

Each value was found again from the coarser mesh's spectrum, and with the gap raised by its own error bar. Its error bar is the root of the sum of the two changes' squares. That covers the sampling of the Brillouin zone alone. The last column has each value with r²SCAN+rVV10's own gap, and so shows how much it hangs on the functional. Neither covers excitons, local fields or the lattice's motion.

|  | Finer mesh | Coarser mesh | Gap raised by its error bar | ± | With no shift |
| --- | --- | --- | --- | --- | --- |
| Mean electronic permittivity after the shift | 3.161 | 3.160 | 3.161 | 0.001 | 3.575 |
| Least principal permittivity | 2.986 | 2.983 | 2.986 | 0.003 | 3.303 |
| Greatest principal permittivity | 3.265 | 3.263 | 3.265 | 0.002 | 3.731 |
| Mean index at 589 nm | 1.8380 | 1.8377 | 1.8379 | 0.0003 | – |
| Birefringence at 589 nm without local fields | 0.1095 | 0.1094 | 0.1095 | 0.0001 | – |
| Abbe number | 17.0 | 17.0 | 17.0 | 0.0 | – |
| Energy at which absorption first reaches 1 per µm (eV) | 3.617 | 3.646 | 3.618 | 0.028 | 2.449 |
| Absorption 0.5 eV above the least direct gap (1/µm) | 3.27 | 2.99 | 3.27 | 0.28 | 2.20 |
| Absorption 1 eV above the least direct gap (1/µm) | 10.23 | 9.33 | 10.23 | 0.90 | 7.34 |
| Ideal solar efficiency of a 500 nm film (%) | 0.87 | 0.78 | 0.87 | 0.09 | 12.37 |
| Ideal solar efficiency of a 2 µm film (%) | 1.20 | 1.12 | 1.20 | 0.08 | 15.30 |
| Solar limit of a perfect absorber with the same gap (%) | 1.75 | 1.75 | 1.74 | 0.01 | 19.31 |
| Reflectance at 589 nm (%) | 8.72 | 8.72 | 8.72 | 0.00 | 11.71 |

The error bar of HSE06's gaps is the 0.0010 eV between its two meshes, and covers the mesh alone.

#### Limits

The shift rests on HSE06. Another hybrid can give another gap, which the error bars don't cover.

The exciton's radius is too small for the hydrogen model, so its binding is only a rough size.

Local fields differ between the axes, so they can change the birefringence by far more than its error bar here. A self-consistent response to a field includes them, and this spectrum doesn't.



Further known sources of error: the limited number of empty bands.

## Carrier masses, polarons and mobility of RbCu2BO3 (S13)

The bands are VASP's, in r²SCAN, with a Hubbard U where the polymorph has one.

The values are those of state S13, which stands for the polymorph.

### The bands

The cell, in Å, is the one relaxed in r²SCAN+rVV10, with 28 atoms. Tensors below are in its Cartesian frame, directions in square brackets are the nearest short multiples of its vectors, within 8°, and k-points are fractions of its reciprocal vectors.

```
    0.0000    -6.2207     0.0000
   -7.9645     0.0000     0.0403
   -2.0881     0.0000    -9.3478
```

The density was found in r²SCAN without spin–orbit coupling, in VASP, with plane waves to 500 eV on a 4×4×3 mesh. rVV10, which serves the forces, is left out. The last run stopped on the change in energy, with the density's residual still at 0.029.

VASP printed these iterations, with the energy, its change and the residuals:

```
       N       E                     dE             d eps       ncg     rms          rms(c)
DAV:   1    -0.295960967797E+03   -0.29596E+03   -0.72161E+00  7480   0.255E+01    0.165E+01
DAV:   2    -0.295781671516E+03    0.17930E+00   -0.60967E+00  6380   0.317E+01    0.642E+00
DAV:   3    -0.295567986928E+03    0.21368E+00   -0.21660E+00  6340   0.217E+01    0.423E+00
DAV:   4    -0.295551919628E+03    0.16067E-01   -0.41638E-01  7350   0.686E+00    0.539E+00
DAV:   5    -0.295565943009E+03   -0.14023E-01   -0.13346E-01  8600   0.187E+00    0.821E+00
DAV:   6    -0.295567848678E+03   -0.19057E-02   -0.22988E-02  9640   0.733E-01    0.954E+00
DAV:   7    -0.295570189286E+03   -0.23406E-02   -0.14271E-02  7650   0.108E+00    0.866E+00
DAV:   8    -0.295571105268E+03   -0.91598E-03   -0.53761E-03  6270   0.947E-01    0.869E+00
DAV:   9    -0.295570954560E+03    0.15071E-03   -0.16212E-03  8330   0.320E-01    0.877E+00
DAV:  10    -0.295570593935E+03    0.36062E-03   -0.50203E-04  6280   0.220E-01    0.865E+00
DAV:  11    -0.295570588879E+03    0.50568E-05   -0.10085E-04  3850   0.724E-02    0.845E+00
DAV:  12    -0.295570387960E+03    0.20092E-03   -0.12639E-04  4220   0.588E-02    0.785E+00
DAV:  13    -0.295570366766E+03    0.21194E-04   -0.31323E-05  3360   0.422E-02    0.756E+00
DAV:  14    -0.295569759137E+03    0.60763E-03   -0.70227E-04  6900   0.197E-01    0.593E+00
DAV:  15    -0.295569379808E+03    0.37933E-03   -0.85958E-04  8140   0.155E-01    0.383E+00
DAV:  16    -0.295569184838E+03    0.19497E-03   -0.51421E-04  6850   0.139E-01    0.208E+00
DAV:  17    -0.295569103497E+03    0.81341E-04   -0.40893E-04  6830   0.100E-01    0.702E-01
DAV:  18    -0.295569086978E+03    0.16519E-04   -0.63074E-05  3390   0.453E-02    0.289E-01
DAV:  19    -0.295569084530E+03    0.24482E-05   -0.37623E-05  3360   0.383E-02
   1 F= -.29556908E+03 E0= -.29556908E+03  d E =-.519410E-19
```

Transport needs the bands' slopes within a few kT of each edge, which a uniform mesh smooths over where a valley is narrow. So the levels were found on an 8×6×6 mesh, and its spacing was then halved, up to three times, wherever a band bends sharply near an edge. That gave 107 distinct k-points, 100 of them on the uniform mesh. 14 valence and 6 conduction bands come within 1.2 eV of the edges, and BoltzTraP2 fitted each by a Fourier series that reaches 104 Å in real space.

These are the levels in eV that VASP returned at those k-points, beginning with the nearest to either edge. V1 is the highest valence level and C1 the lowest conduction level.

| k | V3 | V2 | V1 | C1 | C2 | C3 |
| --- | --- | --- | --- | --- | --- | --- |
| (0, 0, 0) | 1.4034 | 1.4947 | 1.6617 | 3.8736 | 4.5765 | 5.0114 |
| (0, 0, 0.083) | 1.4046 | 1.4971 | 1.6595 | 3.8872 | 4.5769 | 5.0236 |
| (0, 0.083, 0.083) | 1.4093 | 1.4915 | 1.6593 | 3.8850 | 4.5964 | 5.0132 |
| (0, 0.083, 0) | 1.4014 | 1.4957 | 1.6572 | 3.8920 | 4.5601 | 5.0102 |
| (0, 0.167, 0.167) | 1.4257 | 1.4832 | 1.6535 | 3.9151 | 4.6539 | 4.9509 |
| (0, 0, 0.167) | 1.4057 | 1.5057 | 1.6532 | 3.9275 | 4.5761 | 5.0525 |
| (0.062, 0, 0) | 1.4020 | 1.4848 | 1.6530 | 3.8827 | 4.5894 | 5.0020 |
| (0.062, 0.083, 0.083) | 1.4074 | 1.4821 | 1.6510 | 3.8942 | 4.6086 | 5.0044 |
| (0.062, 0, 0.083) | 1.4029 | 1.4876 | 1.6508 | 3.8962 | 4.5895 | 5.0123 |
| (0.062, 0.083, 0) | 1.3998 | 1.4861 | 1.6487 | 3.9012 | 4.5724 | 5.0017 |
| (0, 0.167, 0.333) | 1.4421 | 1.4986 | 1.6460 | 3.9779 | 4.7907 | 4.8207 |
| (0, 0.167, 0) | 1.3950 | 1.4995 | 1.6443 | 3.9449 | 4.5183 | 5.0010 |
| (0, 0.333, 0.333) | 1.4549 | 1.4807 | 1.6418 | 3.9844 | 4.6605 | 4.8448 |
| (0, 0.5, 0.5) | 1.4458 | 1.5059 | 1.6381 | 4.0027 | 4.5650 | 4.9679 |
| (0, 0.333, 0.5) | 1.4473 | 1.5109 | 1.6354 | 4.0180 | 4.6278 | 4.8536 |
| (0, 0.333, 0.167) | 1.4279 | 1.4798 | 1.6287 | 4.0179 | 4.6144 | 4.7610 |
| (0, 0, 0.333) | 1.3936 | 1.5432 | 1.6286 | 4.0828 | 4.5230 | 4.8864 |
| (0.125, 0, 0) | 1.3970 | 1.4582 | 1.6278 | 3.9099 | 4.6258 | 4.9792 |
| (0, 0.5, 0.333) | 1.4453 | 1.4969 | 1.6271 | 4.0397 | 4.6006 | 4.7513 |
| (0.125, 0.167, 0.167) | 1.4121 | 1.4528 | 1.6247 | 3.9533 | 4.6927 | 4.9395 |
| (0, 0.167, 0.5) | 1.4224 | 1.5449 | 1.6218 | 4.1109 | 4.5890 | 4.7465 |
| (0, 0.167, −0.167) | 1.3616 | 1.5371 | 1.6215 | 4.0719 | 4.3959 | 4.9583 |
| (0.125, 0, 0.167) | 1.3946 | 1.4736 | 1.6195 | 3.9622 | 4.6185 | 4.9924 |
| (0.125, 0.167, 0.333) | 1.4197 | 1.4728 | 1.6174 | 4.0153 | 4.7768 | 4.8637 |
| (0.125, 0.333, 0.333) | 1.4326 | 1.4573 | 1.6150 | 4.0318 | 4.6698 | 4.8728 |
| (0.125, 0.167, 0) | 1.3860 | 1.4667 | 1.6140 | 3.9818 | 4.5598 | 4.9801 |
| (0, 0.333, −0.333) | 1.4244 | 1.5366 | 1.6092 | 4.1090 | 4.5449 | 4.6799 |
| (0.125, 0.5, 0.5) | 1.4275 | 1.4808 | 1.6060 | 4.0590 | 4.5768 | 4.9695 |
| (0.125, 0.333, 0.167) | 1.4097 | 1.4569 | 1.6052 | 4.0609 | 4.6401 | 4.7672 |
| (0.125, 0.333, 0.5) | 1.4300 | 1.4818 | 1.6047 | 4.0669 | 4.6414 | 4.8527 |
| (0, 0.333, 0) | 1.3701 | 1.5181 | 1.6009 | 4.1221 | 4.4129 | 4.9170 |
| (0.125, 0.5, 0.333) | 1.4306 | 1.4700 | 1.5982 | 4.0924 | 4.6095 | 4.7663 |
| (0, 0.5, 0.167) | 1.4083 | 1.5116 | 1.5962 | 4.1431 | 4.5033 | 4.7089 |
| (0.125, 0, 0.333) | 1.3772 | 1.5148 | 1.5961 | 4.1121 | 4.5430 | 4.9115 |
| (0.125, 0.167, 0.5) | 1.4037 | 1.5140 | 1.5923 | 4.1455 | 4.5928 | 4.7747 |
| (0, 0, 0.5) | 1.3652 | 1.5900 | 1.5900 | 4.3129 | 4.3129 | 4.8765 |
| (0.125, 0.167, −0.167) | 1.3534 | 1.5052 | 1.5891 | 4.1044 | 4.4362 | 4.9482 |
| (0, 0.167, −0.333) | 1.3870 | 1.5831 | 1.5880 | 4.2647 | 4.2918 | 4.7894 |
| (0.125, 0.333, −0.333) | 1.4138 | 1.5046 | 1.5788 | 4.1547 | 4.5666 | 4.6906 |
| (0.125, 0.333, 0) | 1.3577 | 1.4927 | 1.5777 | 4.1596 | 4.4473 | 4.9065 |
| (0.125, 0.5, 0.167) | 1.3942 | 1.4890 | 1.5729 | 4.1878 | 4.5300 | 4.7105 |
| (0, 0.333, −0.167) | 1.3781 | 1.5668 | 1.5673 | 4.2438 | 4.2977 | 4.8166 |
| (0.125, 0, 0.5) | 1.3491 | 1.5599 | 1.5599 | 4.3325 | 4.3325 | 4.9144 |
| (0.125, 0.167, −0.333) | 1.3753 | 1.5493 | 1.5577 | 4.2834 | 4.3340 | 4.8075 |
| (0, 0.5, 0) | 1.3409 | 1.5530 | 1.5530 | 4.2997 | 4.2997 | 4.8906 |
| (0.125, 0.333, −0.167) | 1.3705 | 1.5280 | 1.5502 | 4.2793 | 4.3345 | 4.8158 |
| (0.25, 0.333, 0.333) | 1.3866 | 1.4028 | 1.5474 | 4.1622 | 4.7015 | 4.8948 |
| (0.25, 0.167, 0.167) | 1.3632 | 1.4046 | 1.5471 | 4.0641 | 4.7810 | 4.8556 |
| (0.25, 0.167, 0.333) | 1.3684 | 1.4180 | 1.5427 | 4.1221 | 4.7665 | 4.8752 |
| (0.25, 0.333, 0.167) | 1.3669 | 1.4100 | 1.5414 | 4.1814 | 4.7039 | 4.7742 |
| (0.25, 0, 0) | 1.3553 | 1.4031 | 1.5396 | 4.0169 | 4.7393 | 4.8710 |
| (0.25, 0.333, 0.5) | 1.3934 | 1.4143 | 1.5346 | 4.1988 | 4.6784 | 4.8352 |
| (0.25, 0.5, 0.5) | 1.3826 | 1.4288 | 1.5341 | 4.2116 | 4.6136 | 4.8969 |
| (0.25, 0.167, 0) | 1.3476 | 1.4129 | 1.5340 | 4.0880 | 4.6563 | 4.9041 |
| (0.25, 0, 0.167) | 1.3510 | 1.4201 | 1.5330 | 4.0641 | 4.7068 | 4.8899 |
| (0.125, 0.5, 0) | 1.3297 | 1.5325 | 1.5325 | 4.3356 | 4.3356 | 4.8766 |
| (0.25, 0.5, 0.333) | 1.3981 | 1.4106 | 1.5312 | 4.2368 | 4.6395 | 4.7825 |
| (0.25, 0.167, 0.5) | 1.3636 | 1.4424 | 1.5223 | 4.2419 | 4.6096 | 4.8225 |
| (0.25, 0.5, 0.167) | 1.3647 | 1.4375 | 1.5154 | 4.3118 | 4.5964 | 4.7187 |
| (0.25, 0, 0.333) | 1.3353 | 1.4551 | 1.5149 | 4.1978 | 4.5891 | 4.9248 |
| (0.25, 0.333, 0) | 1.3268 | 1.4429 | 1.5149 | 4.2633 | 4.5372 | 4.8759 |
| (0.25, 0.333, −0.333) | 1.3929 | 1.4299 | 1.5115 | 4.2776 | 4.6112 | 4.7238 |
| (0.25, 0.167, −0.167) | 1.3288 | 1.4461 | 1.5076 | 4.1961 | 4.5320 | 4.9339 |
| (0.25, 0.167, −0.333) | 1.3497 | 1.4700 | 1.4921 | 4.3534 | 4.4220 | 4.8495 |
| (0.25, 0, 0.5) | 1.3144 | 1.4885 | 1.4885 | 4.3919 | 4.3919 | 4.9569 |
| (0.25, 0.333, −0.167) | 1.3549 | 1.4662 | 1.4866 | 4.3734 | 4.4310 | 4.8186 |
| (0.25, 0.5, 0) | 1.3086 | 1.4817 | 1.4817 | 4.4335 | 4.4335 | 4.8474 |
| (0.375, 0.5, 0.5) | 1.3190 | 1.4027 | 1.4644 | 4.4250 | 4.6662 | 4.8219 |
| (0.375, 0.333, 0.333) | 1.3378 | 1.3663 | 1.4639 | 4.3480 | 4.7060 | 4.8685 |
| (0.375, 0.333, 0.5) | 1.3306 | 1.3842 | 1.4620 | 4.3826 | 4.6960 | 4.8166 |
| (0.375, 0.5, 0.333) | 1.3323 | 1.3931 | 1.4620 | 4.4386 | 4.6818 | 4.7906 |
| (0.375, 0.333, 0.167) | 1.3346 | 1.3682 | 1.4557 | 4.3550 | 4.7115 | 4.7950 |
| (0.375, 0.333, −0.333) | 1.3379 | 1.3957 | 1.4509 | 4.4453 | 4.6499 | 4.7542 |
| (0.375, 0.5, 0.167) | 1.3375 | 1.3926 | 1.4499 | 4.4827 | 4.6682 | 4.7384 |
| (0.375, 0.167, 0.333) | 1.3320 | 1.3644 | 1.4474 | 4.2845 | 4.6763 | 4.8485 |
| (0.375, 0.167, 0.167) | 1.3200 | 1.3688 | 1.4453 | 4.2348 | 4.6669 | 4.8682 |
| (0.375, 0.167, 0.5) | 1.3331 | 1.3750 | 1.4449 | 4.3844 | 4.6315 | 4.7910 |
| (0.375, 0.333, 0) | 1.3105 | 1.4006 | 1.4374 | 4.4101 | 4.6316 | 4.8053 |
| (0.375, 0.167, 0) | 1.3085 | 1.3849 | 1.4373 | 4.2512 | 4.6583 | 4.8057 |
| (0.375, 0, 0) | 1.3034 | 1.3821 | 1.4343 | 4.1864 | 4.6402 | 4.8532 |
| (0.375, 0.167, −0.333) | 1.3263 | 1.3965 | 1.4343 | 4.4632 | 4.5217 | 4.8347 |
| (0.375, 0, 0.167) | 1.3101 | 1.3867 | 1.4310 | 4.2247 | 4.6491 | 4.8258 |
| (0.375, 0.333, −0.167) | 1.3331 | 1.4133 | 1.4306 | 4.4995 | 4.5473 | 4.8177 |
| (0.375, 0.5, 0) | 1.3027 | 1.4239 | 1.4239 | 4.5610 | 4.5610 | 4.8174 |
| (0.375, 0.167, −0.167) | 1.3174 | 1.4081 | 1.4235 | 4.3347 | 4.6116 | 4.7979 |
| (0.375, 0, 0.333) | 1.3065 | 1.3989 | 1.4227 | 4.3324 | 4.6224 | 4.7958 |
| (0.5, 0.5, 0.5) | 1.2578 | 1.4178 | 1.4178 | 4.6365 | 4.6365 | 4.8142 |
| (0.5, 0.333, −0.333) | 1.2731 | 1.4128 | 1.4128 | 4.6061 | 4.6061 | 4.7879 |
| (0.5, 0.5, 0.333) | 1.2703 | 1.4128 | 1.4128 | 4.6349 | 4.6349 | 4.8183 |
| (0.375, 0, 0.5) | 1.2954 | 1.4119 | 1.4119 | 4.4848 | 4.4848 | 4.8537 |
| (0.5, 0.333, 0.5) | 1.2673 | 1.4073 | 1.4073 | 4.5777 | 4.5777 | 4.8341 |
| (0.5, 0.333, −0.167) | 1.2902 | 1.4057 | 1.4057 | 4.5997 | 4.5997 | 4.7846 |
| (0.5, 0.5, 0.167) | 1.2960 | 1.4007 | 1.4007 | 4.6368 | 4.6368 | 4.8041 |
| (0.5, 0.167, −0.333) | 1.2854 | 1.3954 | 1.3954 | 4.5651 | 4.5651 | 4.7656 |
| (0.5, 0.167, −0.167) | 1.2899 | 1.3942 | 1.3942 | 4.5022 | 4.5022 | 4.8331 |
| (0.5, 0.333, 0.333) | 1.2818 | 1.3929 | 1.3929 | 4.5522 | 4.5522 | 4.8573 |
| (0.5, 0.5, 0) | 1.3101 | 1.3929 | 1.3929 | 4.6411 | 4.6411 | 4.7874 |
| (0.5, 0.333, 0) | 1.3070 | 1.3885 | 1.3885 | 4.5665 | 4.5665 | 4.8356 |
| (0.5, 0.167, 0.5) | 1.2887 | 1.3843 | 1.3843 | 4.5464 | 4.5464 | 4.8005 |
| (0.5, 0.333, 0.167) | 1.3053 | 1.3802 | 1.3802 | 4.5471 | 4.5471 | 4.8645 |
| (0.5, 0.167, 0) | 1.3000 | 1.3800 | 1.3800 | 4.4522 | 4.4522 | 4.8962 |
| (0.5, 0, 0) | 1.2959 | 1.3760 | 1.3760 | 4.4018 | 4.4018 | 4.9330 |
| (0.5, 0, 0.167) | 1.2980 | 1.3741 | 1.3741 | 4.4287 | 4.4287 | 4.9095 |
| (0.5, 0, 0.333) | 1.3011 | 1.3714 | 1.3714 | 4.5000 | 4.5000 | 4.8245 |
| (0.5, 0, 0.5) | 1.3019 | 1.3704 | 1.3704 | 4.5582 | 4.5582 | 4.7560 |
| (0.5, 0.167, 0.333) | 1.3013 | 1.3678 | 1.3678 | 4.4822 | 4.4822 | 4.8848 |
| (0.5, 0.167, 0.167) | 1.3093 | 1.3635 | 1.3635 | 4.4449 | 4.4449 | 4.9169 |

BoltzTraP2 returned 1.6617 eV for the valence band's top and 3.8736 eV for the conduction band's bottom. Their difference is a gap of 2.212 eV, against 2.165 eV in the run that relaxed the cell, which had rVV10 and other settings. A semilocal gap is too narrow, and a hybrid functional widens it by mixing in exact exchange. In separate runs in our DFT code, the dielectric-dependent hybrid of r²SCAN made this state's gap 2.431 eV wider than r²SCAN did, so for transport the two sides were moved that much further apart. That matters only for carriers that heat excites across it, and leaves the masses as they are.

A series can swing between its points, so 24 further k-points beside the edges were calculated and kept out of the fit:

| k | V1 calculated | V1 fitted | C1 calculated | C1 fitted |
| --- | --- | --- | --- | --- |
| (0.009, −0.005, 0.007) | 1.6614 | 1.6615 | 3.8741 | 3.8740 |
| (0.006, 0.026, −0.019) | 1.6607 | 1.6608 | 3.8777 | 3.8775 |
| (−0.024, 0.016, 0.047) | 1.6600 | 1.6600 | 3.8777 | 3.8777 |
| (−0.044, 0.068, −0.038) | 1.6524 | 1.6526 | 3.9008 | 3.8998 |
| (0.009, −0.005, 0.174) | 1.6518 | 1.6520 | 3.9349 | 3.9339 |
| (0.006, 0.026, 0.148) | 1.6568 | 1.6565 | 3.9065 | 3.9076 |
| (−0.024, 0.016, 0.214) | 1.6484 | 1.6496 | 3.9535 | 3.9464 |
| (−0.044, 0.068, 0.129) | 1.6548 | 1.6548 | 3.8966 | 3.8964 |
| (0.009, 0.162, 0.007) | 1.6458 | 1.6456 | 3.9380 | 3.9385 |
| (0.006, 0.193, −0.019) | 1.6364 | 1.6373 | 3.9785 | 3.9756 |
| (−0.024, 0.183, 0.047) | 1.6445 | 1.6444 | 3.9397 | 3.9401 |
| (−0.044, 0.235, −0.038) | 1.6195 | 1.6207 | 4.0402 | 4.0355 |
| (0.009, 0.162, 0.174) | 1.6537 | 1.6538 | 3.9148 | 3.9147 |
| (0.006, 0.193, 0.148) | 1.6502 | 1.6501 | 3.9254 | 3.9259 |
| (−0.024, 0.183, 0.214) | 1.6511 | 1.6508 | 3.9287 | 3.9306 |
| (−0.044, 0.235, 0.129) | 1.6396 | 1.6398 | 3.9584 | 3.9582 |
| (0.009, 0.162, 0.341) | 1.6450 | 1.6452 | 3.9841 | 3.9827 |
| (0.006, 0.193, 0.315) | 1.6479 | 1.6472 | 3.9631 | 3.9665 |
| (−0.024, 0.183, 0.381) | 1.6407 | 1.6418 | 4.0048 | 3.9984 |
| (−0.044, 0.235, 0.295) | 1.6443 | 1.6438 | 3.9624 | 3.9657 |
| (0.134, −0.005, 0.007) | 1.6229 | 1.6229 | 3.9154 | 3.9162 |
| (0.131, 0.026, −0.019) | 1.6235 | 1.6234 | 3.9176 | 3.9186 |
| (0.101, 0.016, 0.047) | 1.6389 | 1.6389 | 3.9001 | 3.9002 |
| (0.081, 0.068, −0.038) | 1.6424 | 1.6425 | 3.9114 | 3.9105 |

Over all the bands, weighted by how near each level is to its edge, the root mean square miss is 1.3 meV. The series doesn't overshoot the calculated edges.

### Valleys and band edges

A valley is a minimum of a band's distance from the gap. Minima with a barrier of under 15 meV between them count as one valley, which is placed at a point of symmetry if it holds one, and its depth is that of its lowest point. These lie within 0.3 eV of their edge. Copies are those that symmetry makes, less any that are joined in that way, and more copies or bands hold more carriers at the same energy.

| Carriers | k | Depth (eV) | Copies | Bands |
| --- | --- | --- | --- | --- |
| holes | (0, 0, 0) | 0.000 | 1 | 1 |
| holes | (0, 0, 0.5) | 0.072 | 1 | 1 |
| holes | (0, 0.5, 0.5) | 0.206 | 1 | 1 |
| holes | (0, 0, 0.5) | 0.296 | 1 | 1 |
| electrons | (0, 0, 0) | 0.000 | 1 | 1 |

The highest valence band is 0.30 eV wide among the calculated points, and the lowest conduction band 0.77 eV.

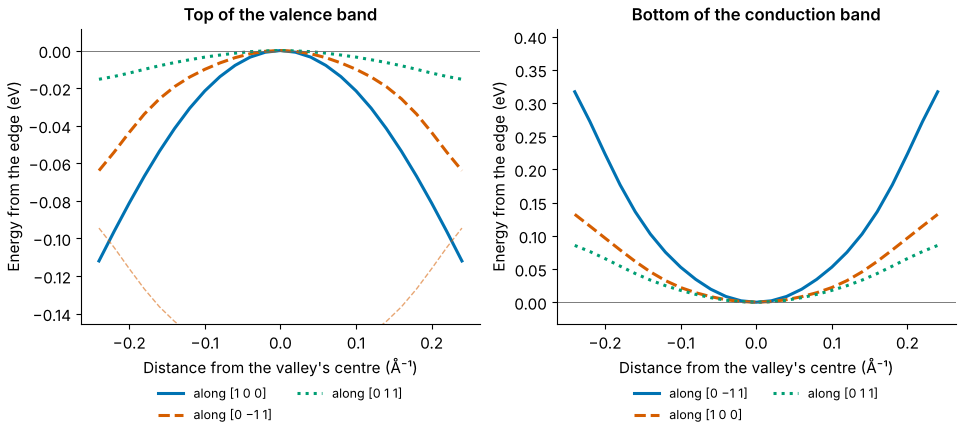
The interpolated bands of RbCu2BO3 (S13) near each edge, in r²SCAN, along the three principal axes of that side's conductivity. Thick lines are the band at the edge, and thin ones any of the next three that come into view. The two panels have their own scales.

The band at the holes' edge, in eV from that edge, through k = (0, 0, 0):

| Distance (Å⁻¹) | Along [1 0 0] | Along [0 −1 1] | Along [0 1 1] |
| --- | --- | --- | --- |
| −0.24 | −0.1120 | −0.0639 | −0.0153 |
| −0.22 | −0.0963 | −0.0541 | −0.0138 |
| −0.20 | −0.0812 | −0.0436 | −0.0120 |
| −0.18 | −0.0669 | −0.0338 | −0.0100 |
| −0.16 | −0.0536 | −0.0257 | −0.0081 |
| −0.14 | −0.0415 | −0.0192 | −0.0064 |
| −0.12 | −0.0307 | −0.0141 | −0.0049 |
| −0.10 | −0.0215 | −0.0100 | −0.0035 |
| −0.08 | −0.0139 | −0.0066 | −0.0024 |
| −0.06 | −0.0079 | −0.0038 | −0.0014 |
| −0.04 | −0.0035 | −0.0017 | −0.0006 |
| −0.02 | −0.0009 | −0.0004 | −0.0002 |
| 0.00 | 0.0000 | 0.0000 | 0.0000 |
| 0.02 | −0.0009 | −0.0004 | −0.0002 |
| 0.04 | −0.0035 | −0.0017 | −0.0006 |
| 0.06 | −0.0079 | −0.0038 | −0.0014 |
| 0.08 | −0.0139 | −0.0066 | −0.0024 |
| 0.10 | −0.0215 | −0.0100 | −0.0035 |
| 0.12 | −0.0307 | −0.0141 | −0.0049 |
| 0.14 | −0.0415 | −0.0192 | −0.0064 |
| 0.16 | −0.0536 | −0.0257 | −0.0081 |
| 0.18 | −0.0669 | −0.0338 | −0.0100 |
| 0.20 | −0.0812 | −0.0436 | −0.0120 |
| 0.22 | −0.0963 | −0.0541 | −0.0138 |
| 0.24 | −0.1120 | −0.0639 | −0.0153 |

Its rise is its mean move away from the gap at ±0.04 Å⁻¹, and a parabola has m/mₑ = 3.81 eV Å² × k² over that rise. These masses are the fitted series' at this one point, and the next section's average over all the warm carriers. A rise that is smaller than the fit's miss of 1.3 meV gives only a rough one.

| Along | Rise (meV) | Mass (mₑ) |
| --- | --- | --- |
| [1 0 0] | 3.50 | 1.7 |
| [0 −1 1] | 1.70 | 3.6 |
| [0 1 1] | 0.60 | 10 |

The band at the electrons' edge, in eV from that edge, through k = (0, 0, 0):

| Distance (Å⁻¹) | Along [0 −1 1] | Along [1 0 0] | Along [0 1 1] |
| --- | --- | --- | --- |
| −0.24 | 0.3168 | 0.1323 | 0.0855 |
| −0.22 | 0.2721 | 0.1146 | 0.0763 |
| −0.20 | 0.2233 | 0.0966 | 0.0657 |
| −0.18 | 0.1767 | 0.0787 | 0.0543 |
| −0.16 | 0.1362 | 0.0614 | 0.0432 |
| −0.14 | 0.1026 | 0.0457 | 0.0333 |
| −0.12 | 0.0752 | 0.0325 | 0.0249 |
| −0.10 | 0.0528 | 0.0221 | 0.0178 |
| −0.08 | 0.0344 | 0.0143 | 0.0118 |
| −0.06 | 0.0195 | 0.0083 | 0.0068 |
| −0.04 | 0.0086 | 0.0038 | 0.0030 |
| −0.02 | 0.0021 | 0.0010 | 0.0007 |
| 0.00 | 0.0000 | 0.0000 | 0.0000 |
| 0.02 | 0.0021 | 0.0010 | 0.0007 |
| 0.04 | 0.0086 | 0.0038 | 0.0030 |
| 0.06 | 0.0195 | 0.0083 | 0.0068 |
| 0.08 | 0.0344 | 0.0143 | 0.0118 |
| 0.10 | 0.0528 | 0.0221 | 0.0178 |
| 0.12 | 0.0752 | 0.0325 | 0.0249 |
| 0.14 | 0.1026 | 0.0457 | 0.0333 |
| 0.16 | 0.1362 | 0.0614 | 0.0432 |
| 0.18 | 0.1767 | 0.0787 | 0.0543 |
| 0.20 | 0.2233 | 0.0966 | 0.0657 |
| 0.22 | 0.2721 | 0.1146 | 0.0763 |
| 0.24 | 0.3168 | 0.1323 | 0.0855 |

Its rises and masses are found in the same way.

| Along | Rise (meV) | Mass (mₑ) |
| --- | --- | --- |
| [0 −1 1] | 8.60 | 0.71 |
| [1 0 0] | 3.80 | 1.6 |
| [0 1 1] | 3.00 | 2.0 |

### Effective masses

The mass that counts for conduction averages over every valley and band that the carriers occupy. With one time τ between collisions, σ = ne²τ/m, so the calculated σ/τ and n give the tensor 1/m without any knowledge of τ.

For holes at 300 K, BoltzTraP2 returned these densities and conductivities, with σ/τ in 10¹⁶ S/(m s):

| Fermi level into the band (eV) | Holes per cm³ | xx | xy | xz | yy | yz | zz |
| --- | --- | --- | --- | --- | --- | --- | --- |
| −0.260 | 1.26×10¹⁶ | 0.0033 | 0.0000 | −0.0038 | 0.0163 | 0.0000 | 0.0061 |
| −0.240 | 2.73×10¹⁶ | 0.0073 | 0.0000 | −0.0082 | 0.0354 | 0.0000 | 0.0132 |
| −0.220 | 5.92×10¹⁶ | 0.0157 | 0.0000 | −0.0177 | 0.0767 | 0.0000 | 0.0286 |
| −0.200 | 1.28×10¹⁷ | 0.0341 | 0.0000 | −0.0383 | 0.1663 | 0.0000 | 0.0620 |
| −0.180 | 2.78×10¹⁷ | 0.0739 | 0.0000 | −0.0831 | 0.3605 | 0.0000 | 0.1345 |
| −0.160 | 6.03×10¹⁷ | 0.1601 | 0.0000 | −0.1800 | 0.7812 | 0.0000 | 0.2914 |
| −0.140 | 1.31×10¹⁸ | 0.3466 | 0.0000 | −0.3898 | 1.6918 | 0.0000 | 0.6311 |
| −0.120 | 2.83×10¹⁸ | 0.7496 | 0.0000 | −0.8432 | 3.6600 | 0.0000 | 1.3654 |
| −0.100 | 6.10×10¹⁸ | 1.6165 | 0.0000 | −1.8202 | 7.9006 | 0.0000 | 2.9477 |
| −0.080 | 1.31×10¹⁹ | 3.4660 | 0.0000 | −3.9103 | 16.9733 | 0.0000 | 6.3346 |
| −0.060 | 2.80×10¹⁹ | 7.3422 | 0.0000 | −8.3171 | 36.1036 | 0.0000 | 13.4820 |
| −0.040 | 5.85×10¹⁹ | 15.1808 | 0.0000 | −17.3355 | 75.2739 | 0.0000 | 28.1374 |

Between those rows, the 1.0×10¹⁷ holes per cm³ of a net doping of 10¹⁷ have this σ/τ, in the same unit:

```
    0.026545     0.000000    -0.029843
    0.000000     0.129531     0.000000
   -0.029843     0.000000     0.048311
```

Dividing by ne²/mₑ = 0.2818, also in that unit, gives 1/m in 1/mₑ:

```
    0.09420     0.00000    -0.10590
    0.00000     0.45967     0.00000
   -0.10590     0.00000     0.17144
```

Its principal masses are 2.2 along [−1 0 0], 4.1 along [0 1 −1] and over 30 along [0 −1 −1]. The conductivity mass of grains side by side is their harmonic mean, 4.14 mₑ. The Fermi level lies 0.206 eV from the edge, inside the gap, where one parabolic band of free electrons would hold 8.53×10¹⁵ per cm³. The density-of-states mass is therefore (1.00×10¹⁷/8.53×10¹⁵)^(2/3) = 5.16 mₑ.

With four different tenths of the k-points left out of the fit, though never the two at the edges, the conductivity mass is 4.162, 4.101, 4.086 and 4.204. Its largest change, 0.068 mₑ, is taken as the error from the sampling.

For electrons at 300 K, BoltzTraP2 returned these densities and conductivities, with σ/τ in 10¹⁶ S/(m s):

| Fermi level into the band (eV) | Electrons per cm³ | xx | xy | xz | yy | yz | zz |
| --- | --- | --- | --- | --- | --- | --- | --- |
| −0.210 | 1.21×10¹⁶ | 0.0254 | 0.0000 | −0.0160 | 0.0217 | 0.0000 | 0.0340 |
| −0.190 | 2.63×10¹⁶ | 0.0550 | 0.0000 | −0.0347 | 0.0470 | 0.0000 | 0.0737 |
| −0.170 | 5.70×10¹⁶ | 0.1192 | 0.0000 | −0.0752 | 0.1019 | 0.0000 | 0.1598 |
| −0.150 | 1.23×10¹⁷ | 0.2582 | 0.0000 | −0.1630 | 0.2209 | 0.0000 | 0.3462 |
| −0.130 | 2.67×10¹⁷ | 0.5590 | 0.0000 | −0.3530 | 0.4783 | 0.0000 | 0.7495 |
| −0.110 | 5.78×10¹⁷ | 1.2083 | 0.0000 | −0.7633 | 1.0342 | 0.0000 | 1.6204 |
| −0.090 | 1.25×10¹⁸ | 2.6037 | 0.0000 | −1.6456 | 2.2300 | 0.0000 | 3.4920 |
| −0.070 | 2.67×10¹⁸ | 5.5729 | 0.0000 | −3.5257 | 4.7795 | 0.0000 | 7.4760 |
| −0.050 | 5.65×10¹⁸ | 11.7651 | 0.0000 | −7.4586 | 10.1184 | 0.0000 | 15.7914 |
| −0.030 | 1.17×10¹⁹ | 24.1870 | 0.0000 | −15.3987 | 20.9174 | 0.0000 | 32.5021 |
| −0.010 | 2.31×10¹⁹ | 47.4752 | 0.0000 | −30.4750 | 41.4813 | 0.0000 | 63.9575 |
| +0.010 | 4.29×10¹⁹ | 86.9757 | 0.0000 | −56.6769 | 77.2945 | 0.0000 | 117.7990 |
| +0.030 | 7.39×10¹⁹ | 146.4110 | 0.0000 | −97.8845 | 133.3400 | 0.0000 | 200.4170 |

Between those rows, the 1.0×10¹⁷ electrons per cm³ of a net doping of 10¹⁷ have this σ/τ, in the same unit:

```
    0.2092     0.0000    -0.1321
    0.0000     0.1789     0.0000
   -0.1321     0.0000     0.2805
```

Dividing by ne²/mₑ = 0.2818, also in that unit, gives 1/m in 1/mₑ:

```
    0.742     0.000    -0.469
    0.000     0.635     0.000
   -0.469     0.000     0.995
```

Its principal masses are 0.74 along [0 1 −1], 1.6 along [−1 0 0] and 2.6 along [0 −1 −1]. The conductivity mass of grains side by side is their harmonic mean, 1.26 mₑ. The Fermi level lies 0.155 eV from the edge, inside the gap, where one parabolic band of free electrons would hold 6.13×10¹⁶ per cm³. The density-of-states mass is therefore (1.00×10¹⁷/6.13×10¹⁶)^(2/3) = 1.39 mₑ.

With four different tenths of the k-points left out of the fit, though never the two at the edges, the conductivity mass is 1.270, 1.255, 1.231 and 1.262. Its largest change, 0.034 mₑ, is taken as the error from the sampling. BoltzTraP2's four fits and sums, for both carriers, took 22 s on 4 CPUs (Intel Xeon).

Hotter carriers reach further from the edge, where a band is no longer a parabola and other valleys begin:

| Carriers | T (K) | Lightest | Middle | Heaviest | Conductivity mass | Density-of-states mass |
| --- | --- | --- | --- | --- | --- | --- |
| holes | 300 | 2.18 | 4.07 | over 30 | 4.14 | 5.16 |
| holes | 600 | 2.76 | 5.79 | over 30 | 5.47 | 5.13 |
| holes | 900 | 3.71 | 8.26 | over 30 | 7.44 | 5.18 |
| electrons | 300 | 0.738 | 1.57 | 2.61 | 1.26 | 1.39 |
| electrons | 600 | 0.767 | 1.59 | 3.86 | 1.37 | 1.50 |
| electrons | 900 | 0.806 | 1.62 | 5.32 | 1.47 | 1.57 |

### Polarons

A carrier in a polar crystal polarises the ions round it, and drags that cloud along. The coupling comes from the gap between the electronic permittivity ε∞ and the static one ε₀, which were calculated with the infrared response:

```
    3.163     0.000     0.008
    0.000     3.599     0.000
    0.008     0.000     3.370
```

```
    5.080     0.000    -0.306
    0.000     5.177     0.000
   -0.306     0.000     5.190
```

For long waves along x, y and z the longitudinal modes are the zeros of ε(ω), and each contributes a part of 1/ε∞ − 1/ε₀, here divided by three for the mean over the directions. The strongest are:

| Wave along | Energy (meV) | Frequency (THz) | Part of 1/ε∞ − 1/ε₀ |
| --- | --- | --- | --- |
| y | 32.4 | 7.84 | 0.0111 |
| x | 173.0 | 41.83 | 0.0077 |
| z | 13.5 | 3.26 | 0.0075 |
| y | 15.0 | 3.63 | 0.0054 |
| z | 146.1 | 35.33 | 0.0049 |
| x | 13.2 | 3.19 | 0.0042 |
| x | 30.3 | 7.32 | 0.0040 |
| x | 11.1 | 2.68 | 0.0039 |
| x | 8.6 | 2.08 | 0.0038 |
| x | 12.2 | 2.94 | 0.0036 |
| y | 148.0 | 35.79 | 0.0029 |
| x | 73.7 | 17.81 | 0.0027 |
| z | 12.2 | 2.94 | 0.0026 |
| z | 11.0 | 2.67 | 0.0026 |
| z | 33.4 | 8.07 | 0.0025 |
| x | 19.6 | 4.73 | 0.0024 |
| z | 73.6 | 17.81 | 0.0024 |
| z | 19.6 | 4.73 | 0.0023 |
| z | 92.0 | 22.23 | 0.0023 |
| y | 17.7 | 4.29 | 0.0023 |
| z | 30.0 | 7.24 | 0.0018 |
| y | 167.8 | 40.56 | 0.0017 |
| z | 168.0 | 40.63 | 0.0016 |
| z | 8.4 | 2.03 | 0.0016 |
| x | 143.5 | 34.70 | 0.0013 |
| y | 58.2 | 14.08 | 0.0013 |
| y | 86.7 | 20.97 | 0.0010 |
| y | 27.9 | 6.75 | 0.0010 |
| x | 115.0 | 27.81 | 0.0010 |
| x | 24.3 | 5.88 | 0.0009 |

All of them add up to 0.1027. They are replaced by the one phonon that a slow carrier would absorb as often, which is 24.1 meV at 300 K.

For holes, with their conductivity mass at 300 K, Fröhlich's coupling is α = (1/ε∞ − 1/ε₀) √(m Ry/ħω) = 0.1027 × √(4.14 × 13.606/0.0241) = 4.96. Feynman's model ties the carrier by a spring to a second particle that stands for the cloud, and chooses its two frequencies v and w, in units of ω, to make the energy least. At 0 K they are 4.01 and 2.15, which binds the polaron by 130 meV. At 300 K the free energy is least for 10.24 and 5.54. The length √(ħ/mω) is 8.7 Å, so the radius is 8.7 × √(3v/(2(v² − w²))) = 4.0 Å. That is under 5 Å, no more than a few bonds, so the continuum fails: its binding isn't to be believed, and its mass and mobility aren't given. Such a carrier is likely to trap itself on one site and move by hopping.

For electrons, with their conductivity mass at 300 K, Fröhlich's coupling is α = (1/ε∞ − 1/ε₀) √(m Ry/ħω) = 0.1027 × √(1.26 × 13.606/0.0241) = 2.74. Feynman's model ties the carrier by a spring to a second particle that stands for the cloud, and chooses its two frequencies v and w, in units of ω, to make the energy least. At 0 K they are 3.37 and 2.61, which binds the polaron by 68.8 meV. At 300 K the free energy is least for 8.58 and 6.37. The length √(ħ/mω) is 15.8 Å, so the radius is 15.8 × √(3v/(2(v² − w²))) = 9.9 Å. That is only a few atoms, so the continuum is marginal. The mass rises by a factor of about (v/w)² = 1.81, and Hellwarth and Biaggio's formula gives a mobility of 6.6 cm²/(V s).

| Carriers | T (K) | Phonon (meV) | α | v | w | Radius (Å) | Mobility (cm²/(V s)) |
| --- | --- | --- | --- | --- | --- | --- | --- |
| holes | 300 | 24.1 | 4.96 | 10.24 | 5.54 | 4.0 | none |
| holes | 600 | 25.9 | 4.78 | 16.56 | 10.96 | 3.4 | none |
| holes | 900 | 26.3 | 4.75 | 23.24 | 16.75 | 3.1 | none |
| electrons | 300 | 24.1 | 2.74 | 8.58 | 6.37 | 9.9 | 6.6 |
| electrons | 600 | 25.9 | 2.64 | 14.76 | 11.97 | 8.3 | 4.7 |
| electrons | 900 | 26.3 | 2.63 | 21.22 | 17.92 | 7.5 | 4.0 |

The model takes one round, parabolic band, with its mass at 300 K in every row, and one phonon, and leaves out the short-range pull of the lattice, which can trap a carrier even where the radius is large. Unlike the Boltzmann solver below, it allows for a collision that only deflects a carrier slightly, and doesn't follow hot carriers into other parts of the bands.

### Deformation potentials

A sound wave scatters a carrier by moving its level. So the cell was stretched and sheared by 1% in each of the six ways, which takes 6 distinct runs, and every level was followed on a 4×3×3 mesh, without spin–orbit coupling. The atoms shift with each strain, as they would in a sound wave, by the linear response of the potential PET-MAD, at most 0.030 Å here. Without rVV10 the cell isn't quite at rest, so a strain can lower the energy. A periodic cell has no vacuum to measure from, so levels are measured from the mean electrostatic potential at the atoms' cores. The table has the highest valence and lowest conduction levels on that mesh.

For the unstrained cell VASP printed:

```
       N       E                     dE             d eps       ncg     rms          rms(c)
DAV:   1    -0.295637841195E+03   -0.29564E+03   -0.42153E+00  6410   0.118E+01    0.168E+01
DAV:   2    -0.295578869707E+03    0.58971E-01   -0.11318E+00  5928   0.115E+01    0.434E+00
DAV:   3    -0.295578053770E+03    0.81594E-03   -0.57311E-01  6624   0.711E+00    0.664E+00
DAV:   4    -0.295562143702E+03    0.15910E-01   -0.14672E-01  5824   0.436E+00    0.541E+00
DAV:   5    -0.295567788553E+03   -0.56449E-02   -0.53644E-02  9000   0.129E+00    0.313E+00
DAV:   6    -0.295568114937E+03   -0.32638E-03   -0.84111E-03  8576   0.699E-01    0.108E+00
DAV:   7    -0.295566255802E+03    0.18591E-02   -0.28100E-02  6568   0.112E+00    0.226E+00
DAV:   8    -0.295566314182E+03   -0.58381E-04   -0.48712E-03  6080   0.673E-01    0.635E-01
DAV:   9    -0.295566400316E+03   -0.86134E-04   -0.20231E-03  8456   0.236E-01    0.121E+00
DAV:  10    -0.295566478153E+03   -0.77836E-04   -0.24599E-04  5240   0.167E-01    0.113E+00
DAV:  11    -0.295566452532E+03    0.25621E-04   -0.12560E-04  3664   0.145E-01    0.428E-01
DAV:  12    -0.295566460431E+03   -0.78988E-05   -0.12591E-04  3560   0.733E-02    0.304E-01
DAV:  13    -0.295566467363E+03   -0.69327E-05   -0.38347E-05  3008   0.393E-02    0.325E-01
DAV:  14    -0.295566467064E+03    0.29990E-06   -0.21021E-05  3040   0.330E-02
   1 F= -.29556647E+03 E0= -.29556647E+03  d E =-.404749E-29
```

Its potentials at the cores, in eV, are B −32.1597, B −32.1597, B −32.1597, B −32.1596, O −123.1149, O −123.1149, O −122.1334, O −122.2371, O −122.1334, O −122.2372, O −122.1334, O −122.1334, O −123.1149, O −122.2371, O −123.1149, O −122.2372, Cu −62.0899, Cu −62.4428, Cu −62.3242, Cu −62.3244, Cu −62.4429, Cu −62.0901, Cu −62.3243, Cu −62.3243, Rb −58.6224, Rb −58.6225, Rb −58.6224 and Rb −58.6224. A shift in the table is the change in a level less the change in their mean.

| Strain | Energy change (meV) | Core potential (eV) | Valence top (eV) | Conduction bottom (eV) | Top's shift (meV) | Bottom's shift (meV) |
| --- | --- | --- | --- | --- | --- | --- |
| none | 0.0 | −83.2655 | 1.6617 | 3.8737 | 0.0 | 0.0 |
| +xx | −15.0 | −83.3183 | 1.6083 | 3.7943 | −0.5 | −26.6 |
| +yy | −17.0 | −83.3207 | 1.6041 | 3.8118 | −2.3 | −6.6 |
| +zz | −6.2 | −83.3187 | 1.6173 | 3.7862 | +8.9 | −34.2 |
| +yz | 2.3 | −83.2648 | 1.6623 | 3.8744 | 0.0 | +0.1 |
| +xz | 2.7 | −83.2673 | 1.6602 | 3.8905 | +0.3 | +18.6 |
| +xy | 0.9 | −83.2651 | 1.6620 | 3.8740 | 0.0 | −0.1 |

A deformation potential is the size of a level's shift over the strain. AMSET takes each level's own. To sum them up, each level counts by exp(−ΔE/30 meV), where ΔE is its distance from the edge. These levels have 95% of the weight at the holes' edge, with their potentials in eV:

| Level | k | ΔE (meV) | Weight | xx | yy | zz | yz | xz | xy |
| --- | --- | --- | --- | --- | --- | --- | --- | --- | --- |
| V1 | (0, 0, 0) | 0 | 0.276 | 0.05 | 0.23 | 0.89 | 0.00 | 0.03 | 0.00 |
| V1 | (0, 0.333, 0.333) | 20 | 0.142 | 0.22 | 0.28 | 0.82 | 0.01 | 0.02 | 0.02 |
| V1 | (0, −0.333, −0.333) | 20 | 0.142 | 0.22 | 0.28 | 0.82 | 0.01 | 0.02 | 0.02 |
| V1 | (0, 0, 0.333) | 33 | 0.091 | 0.07 | 0.27 | 0.79 | 0.03 | 0.02 | 0.01 |
| V1 | (0, 0, −0.333) | 33 | 0.091 | 0.07 | 0.27 | 0.79 | 0.03 | 0.02 | 0.01 |
| V1 | (0, 0.333, −0.333) | 52 | 0.048 | 0.25 | 0.37 | 0.76 | 0.02 | 0.07 | 0.03 |
| V1 | (0, −0.333, 0.333) | 52 | 0.048 | 0.25 | 0.37 | 0.76 | 0.02 | 0.07 | 0.03 |
| V1 | (0, 0.333, 0) | 61 | 0.036 | 0.22 | 0.20 | 0.84 | 0.03 | 0.02 | 0.00 |
| V1 | (0, −0.333, 0) | 61 | 0.036 | 0.22 | 0.20 | 0.84 | 0.03 | 0.02 | 0.00 |
| V1 | (0.25, 0.333, 0.333) | 114 | 0.006 | 0.04 | 0.32 | 0.68 | 0.07 | 0.18 | 0.23 |
| V1 | (0.25, −0.333, −0.333) | 114 | 0.006 | 0.04 | 0.32 | 0.68 | 0.07 | 0.18 | 0.23 |
| V1 | (−0.25, 0.333, 0.333) | 114 | 0.006 | 0.04 | 0.32 | 0.68 | 0.07 | 0.18 | 0.23 |
| V1 | (−0.25, −0.333, −0.333) | 114 | 0.006 | 0.04 | 0.32 | 0.68 | 0.07 | 0.18 | 0.23 |
| V2 | (0, 0, 0.333) | 118 | 0.005 | 0.09 | 0.50 | 0.69 | 0.10 | 0.04 | 0.01 |
| V2 | (0, 0, −0.333) | 118 | 0.005 | 0.09 | 0.50 | 0.69 | 0.10 | 0.04 | 0.01 |
| V1 | (0.25, 0, 0) | 122 | 0.005 | 0.08 | 0.25 | 0.88 | 0.05 | 0.06 | 0.02 |

The mean over all the levels is:

```
    0.14     0.02     0.04
    0.02     0.27     0.02
    0.04     0.02     0.82
```

These levels have 100% of the weight at the electrons' edge, with their potentials in eV:

| Level | k | ΔE (meV) | Weight | xx | yy | zz | yz | xz | xy |
| --- | --- | --- | --- | --- | --- | --- | --- | --- | --- |
| C1 | (0, 0, 0) | 0 | 0.934 | 2.66 | 0.66 | 3.42 | 0.01 | 1.86 | 0.01 |
| C1 | (0, 0.333, 0.333) | 111 | 0.023 | 2.23 | 0.24 | 2.78 | 0.01 | 1.81 | 0.00 |
| C1 | (0, −0.333, −0.333) | 111 | 0.023 | 2.23 | 0.24 | 2.78 | 0.01 | 1.81 | 0.00 |
| C1 | (0.25, 0, 0) | 143 | 0.008 | 2.49 | 0.71 | 3.17 | 0.00 | 1.84 | 0.01 |
| C1 | (−0.25, 0, 0) | 143 | 0.008 | 2.49 | 0.71 | 3.17 | 0.00 | 1.84 | 0.01 |

The mean over all the levels is:

```
    2.63     0.01     1.86
    0.01     0.64     0.01
    1.86     0.01     3.39
```

### Mobility from the Boltzmann equation

AMSET 0.6.0 sums each state's rate of scattering into all the others, weighted by the overlaps of their orbitals (from the strained runs' mesh, without spin–orbit coupling), and then solves the Boltzmann equation with each state's own time. It counts polar optical phonons, from the permittivities and the one effective phonon above; sound waves, from the deformation potentials and the elastic constants; and ionised dopants, screened by the carriers. The carriers aren't allowed to screen the phonons' fields. To shorten its table of energies, AMSET is given a gap of 25 kT at most, which shows in the Fermi levels that it prints and lets heat excite too many carriers. That can spoil the conductivity and the Seebeck coefficient of the lightest doping, of which only the mobility is used. The elastic constants from the calculation of the elasticity, in GPa, were:

```
   37.4    11.1    39.4     0.0    -8.2     0.0
   11.1    29.2    13.4     0.0     4.0     0.0
   39.4    13.4    82.0     0.0   -14.8     0.0
    0.0     0.0     0.0    11.7     0.0    -4.5
   -8.2     4.0   -14.8     0.0    20.1     0.0
    0.0     0.0     0.0    -4.5     0.0     7.7
```

For electrons at 300 K the rates were summed on a 33×27×21 mesh. Its first doping is so light that it stands for the pure crystal, and a negative one means electrons. AMSET printed:

```
DOS parameters:
  ├── emin: -0.30 eV
  ├── emax: 1.32 eV
  ├── dos weight: 2
  └── n points: 375
Generating tetrahedral DOS:
  └── time: 1.1845 s
Intrinsic DOS Fermi level: 0.3231 eV
Calculated Fermi levels:
  conc [cm⁻³]    temp [K]    E_fermi [eV]
-------------  ----------  --------------
    -1.00e+15         300          0.3763
    -3.00e+17         300          0.5205
    -1.00e+18         300          0.5518
    -3.00e+18         300          0.5806
    -1.00e+19         300          0.6132
    -3.00e+19         300          0.6457
    -1.00e+20         300          0.6900
    -3.00e+20         300          0.7492
    -1.00e+21         300          0.8611
Calculated Fermi–Dirac cut-offs:
  ├── min: -0.114 eV
  └── max: 1.109 eV
Scattering mechanisms to be calculated: ADP, IMP, POP
Initializing deformation potential interpolator
Inverse screening length (β) and impurity concentration (Nᵢᵢ):
  conc [cm⁻³]    temp [K]    β² [a₀⁻²]    Nᵢᵢ [cm⁻³]
-------------  ----------  -----------  ------------
    -1.00e+15         300     4.83e-07      1.00e+15
    -3.00e+17         300     1.14e-04      3.00e+17
    -1.00e+18         300     3.78e-04      1.00e+18
    -3.00e+18         300     1.11e-03      3.00e+18
    -1.00e+19         300     3.52e-03      1.00e+19
    -3.00e+19         300     9.27e-03      3.00e+19
    -1.00e+20         300     2.25e-02      1.00e+20
    -3.00e+20         300     4.48e-02      3.00e+20
    -1.00e+21         300     6.99e-02      1.00e+21
Initializing POP scattering
  ├── average N_po: 0.6493
  ├── ω_po: 36.61 2π THz
  └── ħω: 0.0241 eV
Forking 16 processes to calculate scattering
  └── time: 1.2720 s
Scattering information:
  └── # ir k-points: 4828
Calculating rates for spin-up band 1
  ├── # k-points within Fermi–Dirac cut-offs: 10729
  └── time: 1278.2520 s
Calculating rates for spin-up band 2
  ├── # k-points within Fermi–Dirac cut-offs: 13857
  └── time: 2107.3170 s
Calculating rates for spin-up band 3
  ├── # k-points within Fermi–Dirac cut-offs: 1234
  └── time: 289.3429 s
Interpolating missing scattering rates
  └── time: 0.2655 s
Filling scattering rates [s⁻¹] outside FD cutoffs with:
  conc [cm⁻³]    temp [K]       ADP       IMP       POP
-------------  ----------  --------  --------  --------
    -1.00e+15         300  1.17e+13  1.84e+11  3.43e+14
    -3.00e+17         300  1.17e+13  5.09e+12  3.43e+14
    -1.00e+18         300  1.17e+13  1.07e+13  3.43e+14
    -3.00e+18         300  1.17e+13  2.05e+13  3.43e+14
    -1.00e+19         300  1.17e+13  3.79e+13  3.43e+14
    -3.00e+19         300  1.17e+13  5.94e+13  3.43e+14
    -1.00e+20         300  1.17e+13  9.18e+13  3.42e+14
    -3.00e+20         300  1.17e+13  1.32e+14  3.41e+14
    -1.00e+21         300  1.17e+13  2.55e+14  3.39e+14
Calculating conductivity, Seebeck, and electronic thermal conductivity
  └── time: 0.5241 s
Calculating overall mobility
  └── time: 0.4776 s
Average conductivity (σ), Seebeck (S) and mobility (μ) results:
  conc [cm⁻³]    temp [K]    σ [S/m]    S [µV/K]    μ [cm²/Vs]
-------------  ----------  ---------  ----------  ------------
    -1.00e+15         300   1.01e-01   -1.03e+03           5.4
    -3.00e+17         300   2.36e+01   -6.14e+02           4.9
    -1.00e+18         300   7.39e+01   -5.15e+02           4.6
    -3.00e+18         300   2.07e+02   -4.26e+02           4.3
    -1.00e+19         300   6.48e+02   -3.25e+02           4.0
    -3.00e+19         300   1.85e+03   -2.35e+02           3.8
    -1.00e+20         300   5.62e+03   -1.48e+02           3.5
    -3.00e+20         300   1.48e+04   -8.84e+01           3.1
    -1.00e+21         300   4.30e+04   -5.04e+01           2.7
```

Without the dopants' scattering, the mobility that it returned for the pure crystal is, in cm²/(V s):

```
    5.11     0.00    -3.04
    0.00     4.43     0.00
   -3.04     0.00     6.82
```

Its mean is 5.45, and a coarser mesh of 25×21×17 gives 5.58. Single entries are less sure, and any that symmetry forbids come from the mesh. By how much the mobility falls as each cause's rates rise, the scattering is 94% by polar optical phonons and 6% by sound waves' deformation of the bands. With a mass of 1.26 mₑ the time between collisions is τ = μm/e = 3.9 fs. The thermal speed √(3kT/m) is 1.0 Å/fs, so the free path is 4.1 Å. That is only a few atomic spacings, so band transport is doubtful here. AMSET's two meshes together took 4898 s on 16 CPUs (Intel Xeon @ 2.80GHz).

| Electrons per cm³ | Fermi level into the band (eV) | μ xx | μ yy | μ zz | Mean μ | Mean without the dopants' scattering |
| --- | --- | --- | --- | --- | --- | --- |
| 3×10¹⁷ | −0.126 | 4.58 | 4.03 | 6.13 | 4.91 | 5.44 |
| 10¹⁸ | −0.095 | 4.29 | 3.80 | 5.74 | 4.61 | 5.42 |
| 3×10¹⁸ | −0.066 | 4.00 | 3.58 | 5.35 | 4.31 | 5.37 |
| 10¹⁹ | −0.033 | 3.75 | 3.37 | 5.01 | 4.04 | 5.22 |
| 3×10¹⁹ | −0.001 | 3.54 | 3.22 | 4.76 | 3.84 | 4.92 |
| 10²⁰ | +0.044 | 3.16 | 3.00 | 4.36 | 3.51 | 4.48 |
| 3×10²⁰ | +0.103 | 2.57 | 2.68 | 3.96 | 3.07 | 4.13 |
| 10²¹ | +0.215 | 1.90 | 2.42 | 3.73 | 2.68 | 4.36 |

For electrons at 600 K the rates were summed on a 23×19×15 mesh. Its first doping is so light that it stands for the pure crystal, and a negative one means electrons. AMSET printed:

```
Average conductivity (σ), Seebeck (S) and mobility (μ) results:
  conc [cm⁻³]    temp [K]    σ [S/m]    S [µV/K]    μ [cm²/Vs]
-------------  ----------  ---------  ----------  ------------
    -1.00e+15         600   6.52e-02   -1.02e+03           2.2
    -3.00e+17         600   1.05e+01   -7.26e+02           2.2
    -1.00e+18         600   3.44e+01   -6.24e+02           2.1
    -3.00e+18         600   1.00e+02   -5.32e+02           2.1
    -1.00e+19         600   3.20e+02   -4.31e+02           2.0
    -3.00e+19         600   9.20e+02   -3.38e+02           1.9
    -1.00e+20         600   2.92e+03   -2.39e+02           1.8
    -3.00e+20         600   8.31e+03   -1.58e+02           1.7
    -1.00e+21         600   2.52e+04   -8.15e+01           1.6
```

Without the dopants' scattering, the mobility that it returned for the pure crystal is, in cm²/(V s):

```
    1.90     0.00    -1.53
    0.00     1.92     0.00
   -1.53     0.00     2.94
```

Its mean is 2.25, and a coarser mesh of 17×15×13 gives 2.29. By how much the mobility falls as each cause's rates rise, the scattering is 92% by polar optical phonons and 8% by sound waves' deformation of the bands. With a mass of 1.37 mₑ the time between collisions is τ = μm/e = 1.8 fs. The thermal speed √(3kT/m) is 1.4 Å/fs, so the free path is 2.5 Å. That is no more than an atomic spacing, so the Boltzmann equation has failed here, and the value shows only that the mobility is low. AMSET's two meshes together took 2490 s on 16 CPUs (Intel Xeon).

| Electrons per cm³ | Fermi level into the band (eV) | μ xx | μ yy | μ zz | Mean μ | Mean without the dopants' scattering |
| --- | --- | --- | --- | --- | --- | --- |
| 3×10¹⁷ | −0.312 | 1.84 | 1.87 | 2.86 | 2.19 | 2.25 |
| 10¹⁸ | −0.250 | 1.80 | 1.84 | 2.80 | 2.15 | 2.25 |
| 3×10¹⁸ | −0.193 | 1.75 | 1.79 | 2.72 | 2.09 | 2.25 |
| 10¹⁹ | −0.129 | 1.67 | 1.72 | 2.61 | 2.00 | 2.24 |
| 3×10¹⁹ | −0.070 | 1.59 | 1.66 | 2.50 | 1.91 | 2.21 |
| 10²⁰ | 0.000 | 1.49 | 1.59 | 2.39 | 1.82 | 2.16 |
| 3×10²⁰ | +0.079 | 1.34 | 1.54 | 2.31 | 1.73 | 2.09 |
| 10²¹ | +0.210 | 1.09 | 1.50 | 2.13 | 1.57 | 2.08 |

For electrons at 900 K the rates were summed on a 19×15×13 mesh. Its first doping is so light that it stands for the pure crystal, and a negative one means electrons. AMSET printed:

```
Average conductivity (σ), Seebeck (S) and mobility (μ) results:
  conc [cm⁻³]    temp [K]    σ [S/m]    S [µV/K]    μ [cm²/Vs]
-------------  ----------  ---------  ----------  ------------
    -1.00e+15         900   6.01e-02   -1.02e+03           1.4
    -3.00e+17         900   6.66e+00   -7.81e+02           1.4
    -1.00e+18         900   2.20e+01   -6.78e+02           1.4
    -3.00e+18         900   6.48e+01   -5.85e+02           1.3
    -1.00e+19         900   2.10e+02   -4.82e+02           1.3
    -3.00e+19         900   6.07e+02   -3.89e+02           1.3
    -1.00e+20         900   1.94e+03   -2.87e+02           1.2
    -3.00e+20         900   5.58e+03   -1.98e+02           1.2
    -1.00e+21         900   1.69e+04   -1.07e+02           1.1
```

Without the dopants' scattering, the mobility that it returned for the pure crystal is, in cm²/(V s):

```
    1.09     0.00    -1.03
    0.00     1.26     0.00
   -1.03     0.00     1.86
```

Its mean is 1.41, and a coarser mesh of 15×11×9 gives 1.48. By how much the mobility falls as each cause's rates rise, the scattering is 91% by polar optical phonons and 9% by sound waves' deformation of the bands. With a mass of 1.47 mₑ the time between collisions is τ = μm/e = 1.2 fs. The thermal speed √(3kT/m) is 1.7 Å/fs, so the free path is 2.0 Å. That is no more than an atomic spacing, so the Boltzmann equation has failed here, and the value shows only that the mobility is low. AMSET's two meshes together took 1132 s on 16 CPUs (Intel Xeon @ 2.80GHz).

| Electrons per cm³ | Fermi level into the band (eV) | μ xx | μ yy | μ zz | Mean μ | Mean without the dopants' scattering |
| --- | --- | --- | --- | --- | --- | --- |
| 3×10¹⁷ | −0.521 | 1.07 | 1.25 | 1.83 | 1.39 | 1.41 |
| 10¹⁸ | −0.428 | 1.06 | 1.24 | 1.81 | 1.37 | 1.41 |
| 3×10¹⁸ | −0.342 | 1.04 | 1.22 | 1.78 | 1.35 | 1.41 |
| 10¹⁹ | −0.248 | 1.01 | 1.19 | 1.73 | 1.31 | 1.40 |
| 3×10¹⁹ | −0.161 | 0.969 | 1.15 | 1.67 | 1.26 | 1.40 |
| 10²⁰ | −0.061 | 0.917 | 1.11 | 1.60 | 1.21 | 1.39 |
| 3×10²⁰ | +0.042 | 0.852 | 1.09 | 1.54 | 1.16 | 1.36 |
| 10²¹ | +0.196 | 0.709 | 1.07 | 1.38 | 1.05 | 1.31 |

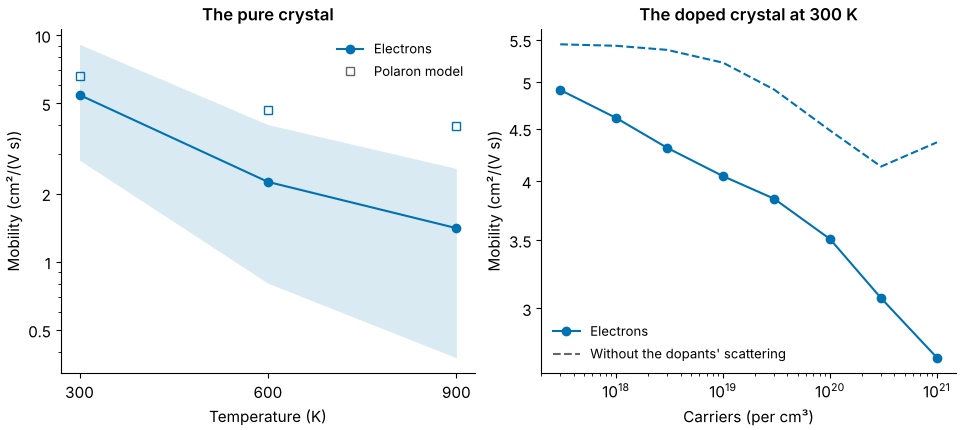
The mobility of electrons in RbCu2BO3 (S13), from the Boltzmann equation with calculated scattering rates. Lines are means over the three directions, and the shading on the left runs from the worst direction to the best. Open squares are the polaron model's values, which count polar phonons alone and keep the mass at 300 K. On the right each carrier comes from one singly charged dopant. The free path is too short for the Boltzmann equation for electrons at 600 and 900 K.

### Rates of scattering

A carrier can emit a polar phonon only once it has that much energy, so that rate steps up there. Dopants scatter slow carriers most.

At 300 K AMSET returned these rates for electrons, per ps, averaged over the states in each range of energy. The dopants' are for 10¹⁹ per cm³.

| Energy from the edge (eV) | States | Deformation | Dopants | Polar phonons |
| --- | --- | --- | --- | --- |
| 0.005 | 25 | 4.33 | 128 | 129 |
| 0.014 | 50 | 8.32 | 126 | 122 |
| 0.024 | 70 | 11.3 | 101 | 139 |
| 0.034 | 88 | 13.1 | 84.0 | 256 |
| 0.043 | 98 | 15.3 | 69.4 | 285 |
| 0.054 | 116 | 16.5 | 60.0 | 311 |
| 0.063 | 106 | 18.4 | 51.4 | 308 |
| 0.072 | 142 | 19.0 | 46.7 | 312 |
| 0.083 | 142 | 20.3 | 41.1 | 314 |
| 0.092 | 168 | 22.1 | 39.4 | 311 |
| 0.102 | 164 | 24.5 | 36.6 | 306 |
| 0.112 | 222 | 26.7 | 37.0 | 312 |
| 0.122 | 226 | 29.8 | 39.6 | 311 |
| 0.131 | 256 | 37.2 | 86.4 | 299 |
| 0.141 | 306 | 39.6 | 70.6 | 307 |
| 0.150 | 298 | 38.1 | 50.9 | 320 |
| 0.160 | 330 | 36.3 | 45.9 | 376 |
| 0.170 | 296 | 35.4 | 35.5 | 357 |
| 0.180 | 284 | 33.5 | 32.1 | 349 |
| 0.189 | 322 | 32.7 | 25.1 | 334 |
| 0.199 | 292 | 31.7 | 22.6 | 316 |
| 0.209 | 310 | 30.3 | 20.5 | 311 |
| 0.218 | 320 | 29.8 | 19.0 | 304 |
| 0.228 | 256 | 29.1 | 18.4 | 296 |

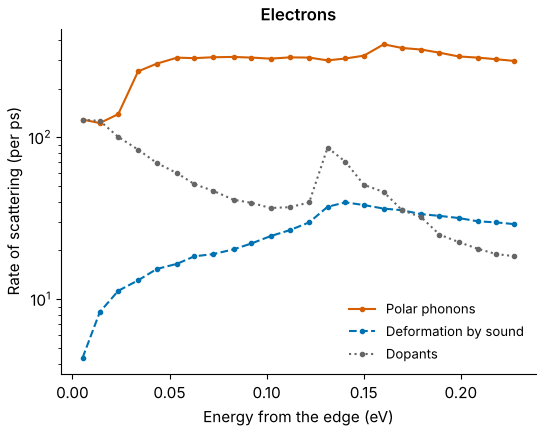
The rates at which electrons in RbCu2BO3 (S13) are scattered at 300 K, by cause, averaged over the states at each energy. The dopants' rate is for the doping that the table gives.

### The undoped crystal, and its dopants

A band holds carriers as N = 2(m kT/2πħ²)^(3/2) levels at its edge would, with m the density-of-states mass above. Heat then excites nᵢ = √(N_c N_v) exp(−E_g/2kT) of each kind. The gap is 2.212 + 2.431 = 4.643 eV, with the correction from the dielectric-dependent hybrid of r²SCAN, and is kept at its value for atoms at rest. Hybrids differ in how much exact exchange they mix in, and so in the gap. In the calculation of this polymorph's optics, HSE06 widens it by 3.392 − 2.165 = 1.227 eV. That would multiply nᵢ at 300 K by exp((2.431 − 1.227) eV/2kT), which is about 1.3×10¹⁰, and shows how uncertain nᵢ is.

| T (K) | N_c (per cm³) | N_v (per cm³) | E_g/2kT | nᵢ (per cm³) | Fermi level above the valence top (eV) |
| --- | --- | --- | --- | --- | --- |
| 300 | 4.09×10¹⁹ | 2.94×10²⁰ | 89.80 | 1.10×10⁻¹⁹ | 2.347 |
| 600 | 1.30×10²⁰ | 8.24×10²⁰ | 44.90 | 10.4 | 2.369 |
| 900 | 2.56×10²⁰ | 1.54×10²¹ | 29.93 | 6.28×10⁷ | 2.391 |

A singly charged acceptor that kept the band's shape would hold one of its holes as a hydrogen atom does. With the mean static permittivity of 5.149, it is bound by 13.606 eV × 4.14/5.149² = 2120 meV, at a radius of 0.529 Å × 5.149/4.14 = 0.66 Å. That is under 5 Å, too small for this picture, so the real level depends on the dopant and is likely to be deep.

A singly charged donor that kept the band's shape would hold one of its electrons as a hydrogen atom does. With the mean static permittivity of 5.149, it is bound by 13.606 eV × 1.26/5.149² = 649 meV, at a radius of 0.529 Å × 5.149/1.26 = 2.2 Å. That is under 5 Å, too small for this picture, so the real level depends on the dopant and is likely to be deep.

Doping fills the band, which moves the absorption edge up once the Fermi level is inside it, and the free carriers reflect light below their plasma energy ħ√((σ/τ)/(ε_vac ε∞)), where ε_vac is the vacuum's permittivity. Carriers with a mass over 3 are left out. With a mean ε∞ of 3.38, at 300 K:

| Carriers | Per cm³ | Fermi level into the band (eV) | Mean σ/τ (10¹⁶ S/(m s)) | Plasma energy (eV) |
| --- | --- | --- | --- | --- |
| electrons | 10¹⁸ | −0.096 | 2.23 | 0.0180 |
| electrons | 10¹⁹ | −0.034 | 22.2 | 0.0567 |
| electrons | 10²⁰ | +0.043 | 215 | 0.176 |
| electrons | 10²¹ | +0.214 | 1910 | 0.526 |

### The Hall effect

With one kind of carrier alone, a Hall measurement gives n/r in place of the carriers' density n. With one time between collisions, the factor r is 1 for a single parabolic band, and departs from it where bands are warped or where light and heavy carriers conduct together. The sums were taken on a mesh of 77×63×55. For each carrier, S is the sum of v²(−∂f/∂E) along an axis, in 1/mₑ, and A is that of the slopes times the band's curvature in the plane of two axes, in 1/mₑ². For a field along axis 3, r₃ = A₁₂/(S₁S₂), and likewise for the others. None is given where the carriers would have to move along an axis with a mass over 3, since they would hop. A time that changes with energy would raise r.

For electrons, axes 1, 2 and 3 lie along [0 1 −1], [−1 0 0] and [0 1 1].

| T (K) | Per cm³ | S₁ | S₂ | S₃ | A₂₃ | A₁₃ | A₁₂ | r₁ | r₂ | r₃ |
| --- | --- | --- | --- | --- | --- | --- | --- | --- | --- | --- |
| 300 | 10¹⁷ | 1.354 | 0.6351 | 0.3831 | 0.2391 | 0.5221 | 0.8564 | 0.98 | 1.01 | 1.00 |
| 300 | 10¹⁹ | 1.349 | 0.6364 | 0.3779 | 0.2361 | 0.5133 | 0.8545 | 0.98 | 1.01 | 1.00 |
| 300 | 10²⁰ | 1.314 | 0.6410 | 0.3322 | 0.2055 | 0.4436 | 0.8361 | 0.97 | 1.02 | 0.99 |
| 600 | 10¹⁷ | 1.303 | 0.6286 | 0.2597 | 0.1481 | 0.3483 | 0.8063 | 0.91 | 1.03 | 0.98 |
| 600 | 10¹⁹ | 1.301 | 0.6285 | 0.2568 | 0.1460 | 0.3442 | 0.8051 | 0.90 | 1.03 | 0.98 |
| 600 | 10²⁰ | 1.293 | 0.6264 | 0.2320 | 0.1274 | 0.3099 | 0.7949 | 0.88 | 1.04 | 0.98 |
| 900 | 10¹⁷ | 1.239 | 0.6154 | 0.1901 | 0.09974 | 0.2411 | 0.7516 | 0.85 | 1.03 | 0.99 |
| 900 | 10¹⁹ | 1.238 | 0.6152 | 0.1886 | 0.09867 | 0.2389 | 0.7507 | 0.85 | 1.03 | 0.99 |
| 900 | 10²⁰ | 1.229 | 0.6131 | 0.1759 | 0.08960 | 0.2199 | 0.7422 | 0.83 | 1.03 | 0.99 |

### Limits

A mass's error bar is its largest change when a tenth of the k-points is left out of the fit. An error bar on a value with calculated scattering is its change on a coarser mesh. That covers the sampling alone, and not the functional or the model. The electrons' coupling to polar phonons is α = 2.7, and AMSET's rates are only of the first order in it, so their mobility from the Boltzmann equation is rough. At 600 and 900 K the electrons' free path is no more than an atomic spacing, so the Boltzmann equation fails there, with all that rests on it. Two of the holes' bands meet within 0.1 eV of the edge. The series rounds such a crossing, which can move the mass by more than its error bar. No Boltzmann mobility is given for holes. The holes' conductivity mass is over 3 electron masses, so they would go only about an atomic spacing between collisions, and band transport doesn't describe them. Scattering by optical phonons' short-range forces, by other defects and by grain boundaries is left out, which makes a mobility too high. AMSET counts each collision with a polar phonon in full, though most only deflect a carrier slightly, which makes it too low. These mobilities are of carriers that stay in their bands. One that traps itself on a site hops in every direction, and its band's mobility then doesn't apply. AMSET can't tell whether that happens. Whether the crystal can be doped is a question for its defects.

Further known sources of error: the electrons' incomplete convergence; a numerical error that none of the above covers.

## Thermoelectric transport in RbCu2BO3 (S13)

The bands are VASP's, in r²SCAN, with a Hubbard U where the polymorph has one.

The values are those of state S13, which stands for the polymorph. The bands, and any rates of scattering, are those of the calculation of the carriers.

### From the bands alone

The Seebeck coefficient S is the mean entropy that a carrier takes with it, over its charge. It depends on how the time between collisions changes with energy, and not on its size, so with few carriers, all of one kind, the bands nearly settle it. Rigid bands are filled to each doping. Two simple models show how much it hangs on the scattering: one time for all carriers, and a rate in proportion to the density of states, as sound waves give. σ/τ is the conductivity for each second of that one time. A mean S is tr(σS)/tr σ, in which each direction counts by its conductivity, so off-diagonal terms can put it outside the three entries shown. The second model's rate can turn the sign of S, which is that model's doing and no prediction. Where heat excites about as many carriers as the doping gives, electrons and holes cancel in S, which then hangs on the gap and on the ratio of their times.

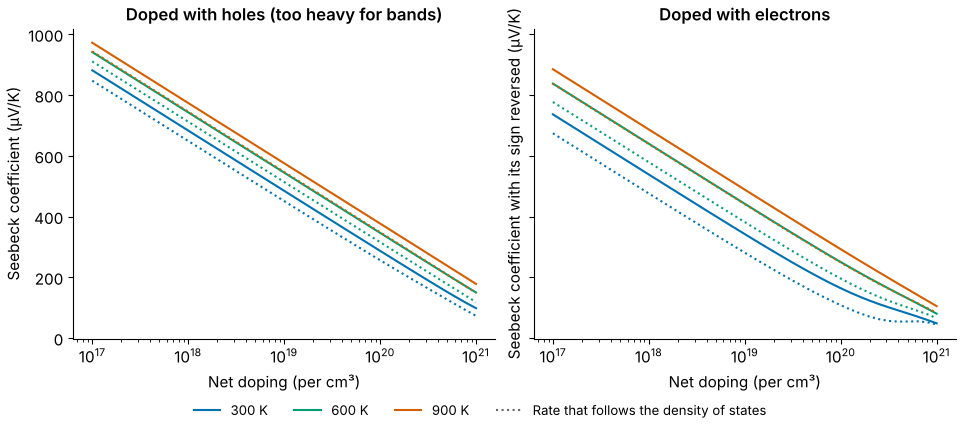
The Seebeck coefficient of RbCu2BO3 (S13) from its bands alone, for grains side by side. Solid lines give every carrier the same time between collisions, and dotted ones a rate of scattering in proportion to the density of states. Where the carriers are too heavy for bands, the values are only formal.

With holes, which are too heavy for band transport, so that these are formal values, BoltzTraP2's sums give the following, with S in μV/K:

| T (K) | Net doping per cm³ | Fermi level into the band (eV) | S xx | S yy | S zz | Mean S | Mean S in the second model | σ/τ (S/(m s)) |
| --- | --- | --- | --- | --- | --- | --- | --- | --- |
| 300 | 10¹⁷ | −0.206 | +822 | +886 | +892 | +881 | +847 | 6.81×10¹⁴ |
| 300 | 3×10¹⁷ | −0.178 | +727 | +791 | +797 | +787 | +753 | 2.04×10¹⁵ |
| 300 | 10¹⁸ | −0.147 | +624 | +687 | +694 | +683 | +649 | 6.81×10¹⁵ |
| 300 | 3×10¹⁸ | −0.118 | +529 | +593 | +599 | +588 | +554 | 2.04×10¹⁶ |
| 300 | 10¹⁹ | −0.087 | +426 | +489 | +495 | +485 | +451 | 6.80×10¹⁶ |
| 300 | 3×10¹⁹ | −0.058 | +332 | +395 | +401 | +390 | +357 | 2.04×10¹⁷ |
| 300 | 10²⁰ | −0.025 | +231 | +292 | +297 | +287 | +256 | 6.72×10¹⁷ |
| 300 | 3×10²⁰ | +0.010 | +144 | +199 | +203 | +194 | +167 | 1.96×10¹⁸ |
| 300 | 10²¹ | +0.063 | +73 | +104 | +108 | +98 | +73 | 5.81×10¹⁸ |
| 600 | 10¹⁷ | −0.466 | +938 | +946 | +961 | +941 | +911 | 5.15×10¹⁴ |
| 600 | 3×10¹⁷ | −0.409 | +843 | +851 | +867 | +847 | +816 | 1.55×10¹⁵ |
| 600 | 10¹⁸ | −0.347 | +740 | +747 | +763 | +743 | +712 | 5.15×10¹⁵ |
| 600 | 3×10¹⁸ | −0.290 | +645 | +653 | +668 | +648 | +618 | 1.55×10¹⁶ |
| 600 | 10¹⁹ | −0.228 | +542 | +549 | +565 | +544 | +514 | 5.15×10¹⁶ |
| 600 | 3×10¹⁹ | −0.171 | +447 | +454 | +470 | +450 | +419 | 1.54×10¹⁷ |
| 600 | 10²⁰ | −0.107 | +346 | +351 | +367 | +346 | +316 | 5.08×10¹⁷ |
| 600 | 3×10²⁰ | −0.046 | +257 | +256 | +274 | +252 | +221 | 1.48×10¹⁸ |
| 600 | 10²¹ | +0.032 | +173 | +153 | +176 | +150 | +118 | 4.45×10¹⁸ |
| 900 | 10¹⁷ | −0.748 | +1003 | +973 | +1000 | +972 | +944 | 3.79×10¹⁴ |
| 900 | 3×10¹⁷ | −0.662 | +908 | +878 | +905 | +878 | +849 | 1.14×10¹⁵ |
| 900 | 10¹⁸ | −0.569 | +804 | +774 | +802 | +774 | +745 | 3.79×10¹⁵ |
| 900 | 3×10¹⁸ | −0.484 | +710 | +680 | +707 | +679 | +651 | 1.14×10¹⁶ |
| 900 | 10¹⁹ | −0.390 | +606 | +576 | +603 | +575 | +547 | 3.78×10¹⁶ |
| 900 | 3×10¹⁹ | −0.305 | +512 | +481 | +509 | +481 | +452 | 1.13×10¹⁷ |
| 900 | 10²⁰ | −0.210 | +409 | +377 | +405 | +377 | +348 | 3.74×10¹⁷ |
| 900 | 3×10²⁰ | −0.121 | +316 | +282 | +311 | +282 | +253 | 1.09×10¹⁸ |
| 900 | 10²¹ | −0.016 | +219 | +177 | +208 | +178 | +149 | 3.31×10¹⁸ |

With four different tenths of the k-points left out of the fit, the mean S at 300 K and 10¹⁹ holes per cm³ is +484.0, +483.2, +482.2 and +484.4.

With electrons, BoltzTraP2's sums give the following, with S in μV/K:

| T (K) | Net doping per cm³ | Fermi level into the band (eV) | S xx | S yy | S zz | Mean S | Mean S in the second model | σ/τ (S/(m s)) |
| --- | --- | --- | --- | --- | --- | --- | --- | --- |
| 300 | 10¹⁷ | −0.155 | −719 | −746 | −732 | −736 | −674 | 2.23×10¹⁵ |
| 300 | 3×10¹⁷ | −0.127 | −625 | −651 | −637 | −642 | −579 | 6.69×10¹⁵ |
| 300 | 10¹⁸ | −0.096 | −521 | −548 | −534 | −538 | −476 | 2.23×10¹⁶ |
| 300 | 3×10¹⁸ | −0.067 | −427 | −453 | −440 | −444 | −382 | 6.68×10¹⁶ |
| 300 | 10¹⁹ | −0.034 | −324 | −351 | −338 | −342 | −281 | 2.22×10¹⁷ |
| 300 | 3×10¹⁹ | −0.002 | −233 | −261 | −248 | −252 | −193 | 6.61×10¹⁷ |
| 300 | 10²⁰ | +0.043 | −139 | −171 | −161 | −164 | −108 | 2.15×10¹⁸ |
| 300 | 3×10²⁰ | +0.102 | −65 | −107 | −101 | −103 | −57 | 6.11×10¹⁸ |
| 300 | 10²¹ | +0.214 | −21 | −50 | −47 | −48 | −45 | 1.91×10¹⁹ |
| 600 | 10¹⁷ | −0.371 | −797 | −846 | −834 | −838 | −777 | 2.06×10¹⁵ |
| 600 | 3×10¹⁷ | −0.314 | −702 | −752 | −739 | −743 | −682 | 6.17×10¹⁵ |
| 600 | 10¹⁸ | −0.252 | −598 | −648 | −635 | −640 | −579 | 2.06×10¹⁶ |
| 600 | 3×10¹⁸ | −0.195 | −504 | −554 | −541 | −545 | −484 | 6.17×10¹⁶ |
| 600 | 10¹⁹ | −0.132 | −400 | −450 | −438 | −442 | −382 | 2.05×10¹⁷ |
| 600 | 3×10¹⁹ | −0.072 | −307 | −357 | −345 | −349 | −290 | 6.14×10¹⁷ |
| 600 | 10²⁰ | −0.002 | −206 | −258 | −246 | −250 | −196 | 2.02×10¹⁸ |
| 600 | 3×10²⁰ | +0.077 | −120 | −174 | −162 | −167 | −125 | 5.89×10¹⁸ |
| 600 | 10²¹ | +0.208 | −47 | −92 | −74 | −80 | −65 | 1.82×10¹⁹ |
| 900 | 10¹⁷ | −0.609 | −841 | −897 | −878 | −885 | −837 | 1.92×10¹⁵ |
| 900 | 3×10¹⁷ | −0.523 | −746 | −802 | −784 | −790 | −742 | 5.76×10¹⁵ |
| 900 | 10¹⁸ | −0.430 | −642 | −699 | −680 | −687 | −639 | 1.92×10¹⁶ |
| 900 | 3×10¹⁸ | −0.345 | −548 | −604 | −586 | −592 | −544 | 5.76×10¹⁶ |
| 900 | 10¹⁹ | −0.251 | −444 | −501 | −482 | −488 | −441 | 1.92×10¹⁷ |
| 900 | 3×10¹⁹ | −0.164 | −350 | −406 | −388 | −394 | −348 | 5.74×10¹⁷ |
| 900 | 10²⁰ | −0.064 | −248 | −305 | −286 | −292 | −249 | 1.90×10¹⁸ |
| 900 | 3×10²⁰ | +0.040 | −159 | −214 | −195 | −202 | −166 | 5.55×10¹⁸ |
| 900 | 10²¹ | +0.194 | −76 | −121 | −97 | −105 | −83 | 1.70×10¹⁹ |

With four different tenths of the k-points left out of the fit, the mean S at 300 K and 10¹⁹ electrons per cm³ is −343.1, −344.5, −345.6 and −341.1.

### With calculated scattering

The power factor S²σ needs the time between collisions, which the calculation of the mobility gave state by state. The figure of merit is zT = S²σT/(κₑ + κₗ), where κₑ is the heat that the carriers conduct and κₗ the lattice's. The means are for grains side by side, which is the most that a polycrystal can conduct. In their Seebeck coefficient each direction counts by its conductivity, whereas AMSET's printout, shown with the mobility, has the plain mean. By convention here, the highest power factor is sought only where the Seebeck coefficient is at least 100 μV/K in size, and the highest zT at any doping. L = κₑ/σT is the Lorenz number, which tends to π²k²/3e² in a metal. The lattice's conductivity is the polymorph's mean from its phonons in the learned potential, with that calculation's limits, which grow when it is hot: 1.2 W/(m K) at 300 K, 0.83 W/(m K) at 600 K and 0.74 W/(m K) at 900 K.

With electrons at 300 K, the tensors that AMSET returned give:

| Electrons per cm³ | σ (S/cm) | S (μV/K) | S²σ (μW/(cm K²)) | κₑ (W/(m K)) | L (10⁻⁸ V²/K²) | zT |
| --- | --- | --- | --- | --- | --- | --- |
| 3×10¹⁷ | 0.236 | −618 | 0.0901 | 1.38×10⁻⁴ | 1.94 | 0.0023 |
| 10¹⁸ | 0.739 | −520 | 0.200 | 4.35×10⁻⁴ | 1.96 | 0.0052 |
| 3×10¹⁸ | 2.07 | −431 | 0.384 | 0.00124 | 1.99 | 0.010 |
| 10¹⁹ | 6.48 | −330 | 0.707 | 0.00396 | 2.04 | 0.018 |
| 3×10¹⁹ | 18.5 | −241 | 1.07 | 0.0115 | 2.08 | 0.028 |
| 10²⁰ | 56.2 | −156 | 1.37 | 0.0363 | 2.15 | 0.035 |
| 3×10²⁰ | 148 | −101 | 1.52 | 0.101 | 2.28 | 0.036 |
| 10²¹ | 430 | −57 | 1.40 | 0.267 | 2.07 | 0.030 |

The power factor is highest at an end of the range that counts, where it is 1.52 μW/(cm K²), with 3.0×10²⁰ electrons per cm³ and S = −102 μV/K. The coarser mesh gives 1.55. The figure of merit peaks, between those rows, at 0.0365, with 2.4×10²⁰ electrons per cm³ and S = −111 μV/K. The coarser mesh gives 0.0372. The best row has zT = 1.52×10⁻⁴ W/(m K²) × 300 K / (0.101 + 1.15) W/(m K) = 0.036.

With electrons at 600 K, the tensors that AMSET returned give:

| Electrons per cm³ | σ (S/cm) | S (μV/K) | S²σ (μW/(cm K²)) | κₑ (W/(m K)) | L (10⁻⁸ V²/K²) | zT |
| --- | --- | --- | --- | --- | --- | --- |
| 3×10¹⁷ | 0.105 | −740 | 0.0576 | 1.20×10⁻⁴ | 1.90 | 0.0042 |
| 10¹⁸ | 0.344 | −638 | 0.140 | 3.90×10⁻⁴ | 1.89 | 0.010 |
| 3×10¹⁸ | 1.00 | −546 | 0.299 | 0.00113 | 1.88 | 0.022 |
| 10¹⁹ | 3.20 | −445 | 0.635 | 0.00363 | 1.89 | 0.046 |
| 3×10¹⁹ | 9.20 | −353 | 1.15 | 0.0105 | 1.90 | 0.082 |
| 10²⁰ | 29.2 | −255 | 1.89 | 0.0334 | 1.90 | 0.13 |
| 3×10²⁰ | 83.1 | −173 | 2.49 | 0.0928 | 1.86 | 0.16 |
| 10²¹ | 252 | −88 | 1.95 | 0.266 | 1.76 | 0.11 |

The power factor peaks, between those rows, at 2.53 μW/(cm K²), with 3.9×10²⁰ electrons per cm³ and S = −155 μV/K. The coarser mesh gives 2.53. The figure of merit peaks, between those rows, at 0.163, with 3.2×10²⁰ electrons per cm³ and S = −169 μV/K. The coarser mesh gives 0.163. The best row has zT = 2.49×10⁻⁴ W/(m K²) × 600 K / (0.0928 + 0.825) W/(m K) = 0.16.

With electrons at 900 K, the tensors that AMSET returned give:

| Electrons per cm³ | σ (S/cm) | S (μV/K) | S²σ (μW/(cm K²)) | κₑ (W/(m K)) | L (10⁻⁸ V²/K²) | zT |
| --- | --- | --- | --- | --- | --- | --- |
| 3×10¹⁷ | 0.0666 | −795 | 0.0421 | 9.29×10⁻⁵ | 1.55 | 0.0051 |
| 10¹⁸ | 0.220 | −692 | 0.105 | 3.04×10⁻⁴ | 1.54 | 0.013 |
| 3×10¹⁸ | 0.648 | −598 | 0.232 | 8.91×10⁻⁴ | 1.53 | 0.028 |
| 10¹⁹ | 2.10 | −496 | 0.516 | 0.00287 | 1.52 | 0.062 |
| 3×10¹⁹ | 6.07 | −403 | 0.984 | 0.00832 | 1.52 | 0.12 |
| 10²⁰ | 19.4 | −301 | 1.75 | 0.0267 | 1.53 | 0.20 |
| 3×10²⁰ | 55.8 | −210 | 2.46 | 0.0770 | 1.53 | 0.27 |
| 10²¹ | 169 | −113 | 2.15 | 0.239 | 1.57 | 0.20 |

The power factor peaks, between those rows, at 2.55 μW/(cm K²), with 4.8×10²⁰ electrons per cm³ and S = −173 μV/K. The coarser mesh gives 2.54. The figure of merit peaks, between those rows, at 0.271, with 3.6×10²⁰ electrons per cm³ and S = −194 μV/K. The coarser mesh gives 0.270. The best row has zT = 2.46×10⁻⁴ W/(m K²) × 900 K / (0.0770 + 0.744) W/(m K) = 0.27.

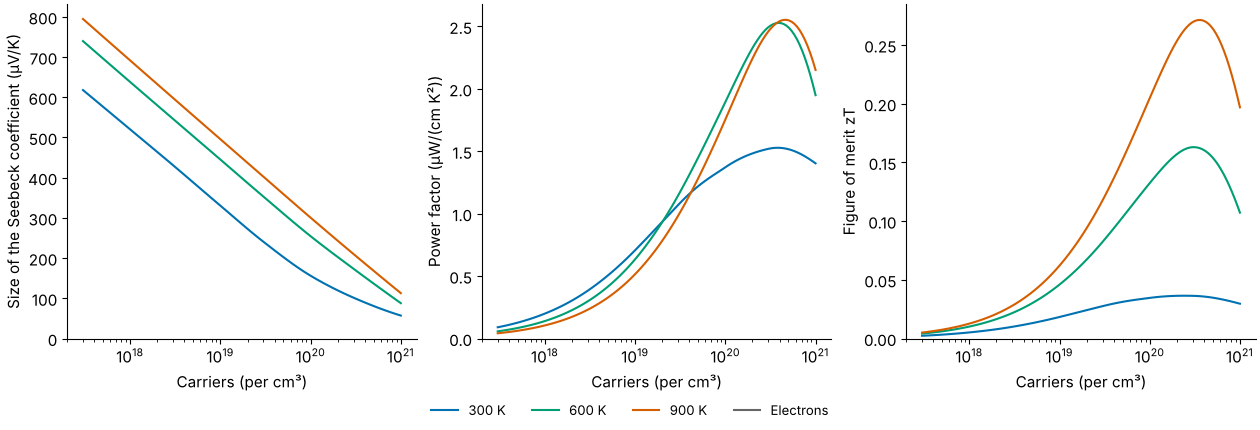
The Seebeck coefficient, power factor and figure of merit of RbCu2BO3 (S13) against doping, for grains side by side, with calculated scattering rates. Each curve ends at 10²¹ per cm³, or sooner where the Fermi level lies too deep in the band for these sums. The free path is too short for the Boltzmann equation for electrons at 600 and 900 K.

### Limits

The error bar on a Seebeck coefficient from the bands alone is its largest change when a tenth of the k-points is left out of the fit. An error bar on a value with calculated scattering is its change on a coarser mesh. That covers the sampling alone, and not the functional or the model. The electrons' coupling to polar phonons is α = 2.7, and AMSET's rates are only of the first order in it, so their mobility from the Boltzmann equation is rough. At 600 and 900 K the electrons' free path is no more than an atomic spacing, so the Boltzmann equation fails there, with all that rests on it. Two of the holes' bands meet within 0.1 eV of the edge. The series rounds such a crossing, which can move the mass by more than its error bar. No power factor is given for holes. The holes' conductivity mass is over 3 electron masses, so they would go only about an atomic spacing between collisions, and band transport doesn't describe them. The holes are so heavy that they may hop, and the Seebeck coefficient of a band then doesn't apply. The error bar on zT also has that of the lattice's conductivity, 18% at 300 K and taken as the same share when hot, added in quadrature. A power factor is only as good as the mobility, whose limits it shares, and so is zT. The bands are taken as rigid, and as they are at 0 K. Whether the crystal can be doped so far, or survives these temperatures, isn't decided here.

## Molecular dynamics of RbCu2BO3, polymorph S13

Classical molecular dynamics in a learned interatomic potential, by velocity Verlet with stochastic rescaling of the velocities and of the cell, which sample the constant-temperature, constant-pressure ensemble. It asks whether the structure survives heat, where it melts, and how its atoms move. The nuclei are classical, which overstates the heat capacity and the expansion of light or stiffly bound atoms near room temperature, and understates their motion. The potential has no explicit electrons. The runs last tens of picoseconds in small boxes, so surviving them shows that nothing happens quickly, and says nothing of slow decomposition.

### The box

Relaxed again in the learned potential, the cell has 28 atoms, with a = 6.384, b = 8.171 and c = 9.523 Å, α = 76.7°, β = 90.0° and γ = 90.0°. Its volume is 17.266 Å³ per atom, 4.3% more than in r²SCAN+rVV10. This is the smallest cell with its shortest edges, and all directions below refer to it.

| Atom | Element | x | y | z |
| --- | --- | --- | --- | --- |
| 1 | B | 0.7582 | 0.7146 | 0.0700 |
| 2 | B | 0.2582 | 0.7854 | 0.4300 |
| 3 | B | 0.7418 | 0.2146 | 0.5700 |
| 4 | B | 0.2418 | 0.2854 | 0.9300 |
| 5 | O | 0.1068 | 0.7004 | 0.5317 |
| 6 | O | 0.6068 | 0.7996 | 0.9683 |
| 7 | O | 0.9199 | 0.7989 | 0.1133 |
| 8 | O | 0.2747 | 0.4533 | 0.8830 |
| 9 | O | 0.4199 | 0.7011 | 0.3867 |
| 10 | O | 0.7747 | 0.0467 | 0.6170 |
| 11 | O | 0.0801 | 0.2011 | 0.8867 |
| 12 | O | 0.5801 | 0.2989 | 0.6133 |
| 13 | O | 0.8932 | 0.2996 | 0.4683 |
| 14 | O | 0.2253 | 0.9533 | 0.3830 |
| 15 | O | 0.3932 | 0.2004 | 0.0317 |
| 16 | O | 0.7253 | 0.5467 | 0.1170 |
| 17 | Cu | 0.5000 | 0.5000 | 0.5000 |
| 18 | Cu | 0.0000 | 0.5000 | 0.5000 |
| 19 | Cu | 0.1962 | 0.5766 | 0.7087 |
| 20 | Cu | 0.6962 | 0.9234 | 0.7913 |
| 21 | Cu | 0.5000 | 0.0000 | 0.0000 |
| 22 | Cu | 0.0000 | 0.0000 | 0.0000 |
| 23 | Cu | 0.3038 | 0.0766 | 0.2087 |
| 24 | Cu | 0.8038 | 0.4234 | 0.2913 |
| 25 | Rb | 0.2204 | 0.0856 | 0.6299 |
| 26 | Rb | 0.7204 | 0.4144 | 0.8701 |
| 27 | Rb | 0.2796 | 0.5856 | 0.1299 |
| 28 | Rb | 0.7796 | 0.9144 | 0.3701 |

It was repeated 2×2×2 times, which gives 224 atoms and a box 12.8 Å wide at its narrowest. The time step was 2 fs, set by the lightest atom.

### Heating until it flows

Three independent runs began at 100 K and were heated at 20 K/ps at zero pressure, with the cell free to change size and shape. The first run's table has every element. Each row is a mean over 2 ps. An element's order is the projection of its 20 strongest Bragg amplitudes on those of the crystal at rest, Re Σ F(hkl) F₀(hkl)* / Σ |F₀(hkl)|². Vibration lowers it gently, and melting takes it to 0. Its move is the mean squared shift, in Å², of its atoms' mean positions since two rows before. The order counts as lost from where its mean over the atoms stays under 0.25, which sliding layers or turning groups can bring about too. The box flows from where every element's move stays over 1.5 Å².

| T (K) | Enthalpy (meV/atom) | V (Å³/atom) | B order | O order | Cu order | Rb order | Mean order | B move | O move | Cu move | Rb move |
| --- | --- | --- | --- | --- | --- | --- | --- | --- | --- | --- | --- |
| 120 | 0.0 | 17.378 | 0.99 | 0.98 | 0.98 | 0.98 | 0.98 | 0.00 | 0.00 | 0.00 | 0.00 |
| 160 | 9.8 | 17.377 | 0.98 | 0.97 | 0.97 | 0.97 | 0.97 | 0.00 | 0.00 | 0.00 | 0.00 |
| 200 | 17.9 | 17.323 | 0.98 | 0.96 | 0.96 | 0.96 | 0.96 | 0.00 | 0.00 | 0.00 | 0.00 |
| 240 | 32.2 | 17.564 | 0.98 | 0.95 | 0.95 | 0.96 | 0.96 | 0.00 | 0.00 | 0.00 | 0.00 |
| 280 | 41.4 | 17.477 | 0.97 | 0.94 | 0.94 | 0.95 | 0.95 | 0.00 | 0.00 | 0.00 | 0.00 |
| 320 | 54.4 | 17.334 | 0.97 | 0.92 | 0.92 | 0.93 | 0.93 | 0.00 | 0.00 | 0.00 | 0.00 |
| 360 | 62.8 | 17.447 | 0.96 | 0.91 | 0.91 | 0.93 | 0.92 | 0.00 | 0.00 | 0.00 | 0.00 |
| 400 | 73.7 | 17.662 | 0.95 | 0.90 | 0.91 | 0.93 | 0.92 | 0.00 | 0.00 | 0.00 | 0.00 |
| 440 | 85.4 | 17.781 | 0.95 | 0.91 | 0.90 | 0.92 | 0.91 | 0.00 | 0.00 | 0.00 | 0.00 |
| 480 | 96.6 | 17.780 | 0.95 | 0.88 | 0.87 | 0.92 | 0.89 | 0.00 | 0.01 | 0.00 | 0.01 |
| 520 | 109.8 | 18.107 | 0.94 | 0.88 | 0.88 | 0.92 | 0.89 | 0.01 | 0.01 | 0.01 | 0.01 |
| 560 | 119.9 | 18.198 | 0.95 | 0.89 | 0.88 | 0.92 | 0.90 | 0.01 | 0.01 | 0.01 | 0.01 |
| 600 | 129.1 | 18.089 | 0.94 | 0.87 | 0.86 | 0.91 | 0.88 | 0.00 | 0.01 | 0.00 | 0.00 |
| 640 | 137.9 | 17.907 | 0.94 | 0.87 | 0.86 | 0.90 | 0.88 | 0.00 | 0.01 | 0.00 | 0.01 |
| 680 | 144.6 | 18.151 | 0.93 | 0.85 | 0.84 | 0.90 | 0.87 | 0.01 | 0.01 | 0.01 | 0.01 |
| 720 | 160.1 | 17.962 | 0.94 | 0.86 | 0.86 | 0.89 | 0.87 | 0.00 | 0.01 | 0.00 | 0.01 |
| 760 | 176.2 | 18.063 | 0.93 | 0.84 | 0.84 | 0.87 | 0.86 | 0.01 | 0.01 | 0.01 | 0.01 |
| 800 | 186.3 | 18.165 | 0.92 | 0.82 | 0.82 | 0.85 | 0.84 | 0.01 | 0.02 | 0.01 | 0.01 |
| 840 | 203.8 | 18.131 | 0.90 | 0.79 | 0.80 | 0.82 | 0.81 | 0.01 | 0.02 | 0.01 | 0.01 |
| 880 | 213.6 | 18.065 | 0.91 | 0.81 | 0.81 | 0.81 | 0.82 | 0.01 | 0.02 | 0.01 | 0.02 |
| 920 | 223.4 | 18.376 | 0.91 | 0.78 | 0.79 | 0.83 | 0.81 | 0.02 | 0.03 | 0.02 | 0.02 |
| 960 | 237.7 | 18.760 | 0.87 | 0.72 | 0.74 | 0.80 | 0.76 | 0.04 | 0.12 | 0.05 | 0.04 |
| 1000 | 250.3 | 18.329 | 0.85 | 0.69 | 0.72 | 0.81 | 0.74 | 0.05 | 0.20 | 0.05 | 0.04 |
| 1040 | 257.9 | 18.112 | 0.81 | 0.61 | 0.67 | 0.81 | 0.68 | 0.04 | 0.27 | 0.08 | 0.06 |
| 1080 | 262.3 | 18.516 | 0.84 | 0.62 | 0.68 | 0.79 | 0.70 | 0.03 | 0.17 | 0.09 | 0.05 |
| 1120 | 283.3 | 18.430 | 0.79 | 0.53 | 0.63 | 0.77 | 0.63 | 0.09 | 0.38 | 0.33 | 0.10 |
| 1160 | 306.2 | 18.984 | 0.71 | 0.41 | 0.53 | 0.70 | 0.53 | 0.14 | 0.56 | 0.44 | 0.17 |
| 1200 | 339.1 | 19.068 | 0.64 | 0.33 | 0.46 | 0.62 | 0.45 | 0.15 | 0.60 | 0.38 | 0.18 |
| 1240 | 353.2 | 19.680 | 0.67 | 0.29 | 0.45 | 0.57 | 0.43 | 0.18 | 0.74 | 0.67 | 0.30 |
| 1280 | 345.0 | 19.140 | 0.58 | 0.25 | 0.37 | 0.53 | 0.37 | 0.24 | 0.82 | 0.50 | 0.40 |
| 1320 | 368.3 | 19.670 | 0.54 | 0.24 | 0.37 | 0.49 | 0.36 | 0.28 | 1.05 | 0.77 | 0.46 |
| 1360 | 386.5 | 20.222 | 0.46 | 0.20 | 0.28 | 0.38 | 0.28 | 0.49 | 1.42 | 1.02 | 0.60 |
| 1400 | 413.1 | 20.253 | 0.34 | 0.13 | 0.18 | 0.28 | 0.20 | 1.46 | 2.41 | 1.82 | 1.36 |
| 1440 | 442.2 | 19.557 | 0.13 | 0.08 | 0.08 | 0.14 | 0.09 | 2.55 | 3.62 | 3.40 | 4.32 |
| 1480 | 429.5 | 19.346 | 0.09 | 0.06 | 0.05 | 0.10 | 0.07 | 2.19 | 3.42 | 3.06 | 6.53 |
| 1520 | 460.5 | 19.299 | 0.10 | 0.03 | 0.03 | 0.07 | 0.05 | 1.97 | 3.05 | 3.10 | 6.50 |
| 1560 | 465.9 | 19.512 | 0.10 | 0.04 | 0.03 | 0.06 | 0.05 | 1.70 | 2.94 | 3.05 | 5.02 |
| 1600 | 490.8 | 19.386 | 0.10 | 0.05 | 0.03 | 0.03 | 0.05 | 2.72 | 4.05 | 4.86 | 8.52 |

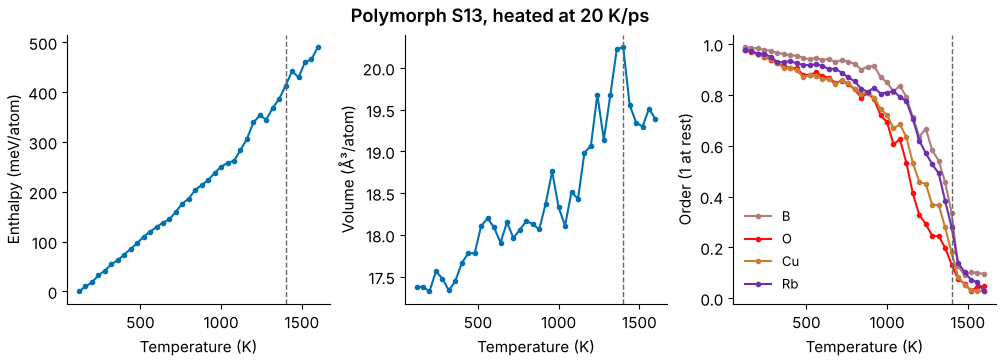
The enthalpy (from the first point), volume and each element's order as polymorph S13 is heated at 20 K/ps in the learned potential. The dashed line, at 1400 K, is where the order's mean over the atoms falls under 0.25 for good.

Heated at 20 K/ps, the crystal lost its order at about 1400 K, and all its atoms flowed from about 1440 K. A perfect crystal with no surface superheats at this rate, so it would melt below where it flowed.

Another run, with the order's mean over the atoms, and the least move among the elements:

| T (K) | Enthalpy (meV/atom) | V (Å³/atom) | Mean order | Move |
| --- | --- | --- | --- | --- |
| 120 | 0.0 | 17.413 | 0.98 | 0.00 |
| 160 | 10.6 | 17.443 | 0.97 | 0.00 |
| 200 | 21.6 | 17.492 | 0.96 | 0.00 |
| 240 | 31.7 | 17.356 | 0.96 | 0.00 |
| 280 | 41.2 | 17.452 | 0.95 | 0.00 |
| 320 | 52.9 | 17.713 | 0.94 | 0.00 |
| 360 | 66.2 | 17.804 | 0.93 | 0.00 |
| 400 | 72.9 | 17.731 | 0.92 | 0.00 |
| 440 | 82.1 | 17.687 | 0.93 | 0.00 |
| 480 | 95.7 | 17.762 | 0.92 | 0.00 |
| 520 | 107.9 | 17.959 | 0.91 | 0.00 |
| 560 | 122.2 | 18.001 | 0.89 | 0.00 |
| 600 | 131.8 | 18.029 | 0.88 | 0.01 |
| 640 | 140.0 | 17.945 | 0.88 | 0.01 |
| 680 | 148.1 | 17.982 | 0.87 | 0.00 |
| 720 | 155.8 | 17.926 | 0.83 | 0.01 |
| 760 | 169.9 | 17.918 | 0.84 | 0.01 |
| 800 | 169.1 | 18.112 | 0.82 | 0.01 |
| 840 | 199.5 | 18.182 | 0.80 | 0.01 |
| 880 | 201.7 | 18.304 | 0.81 | 0.01 |
| 920 | 214.9 | 18.317 | 0.78 | 0.02 |
| 960 | 235.8 | 18.176 | 0.74 | 0.02 |
| 1000 | 256.6 | 18.689 | 0.71 | 0.04 |
| 1040 | 266.5 | 18.778 | 0.66 | 0.05 |
| 1080 | 279.0 | 19.311 | 0.67 | 0.03 |
| 1120 | 308.6 | 19.014 | 0.58 | 0.07 |
| 1160 | 314.4 | 18.936 | 0.57 | 0.06 |
| 1200 | 323.8 | 18.796 | 0.50 | 0.13 |
| 1240 | 329.8 | 19.139 | 0.48 | 0.11 |
| 1280 | 351.6 | 19.199 | 0.44 | 0.14 |
| 1320 | 376.4 | 19.526 | 0.39 | 0.22 |
| 1360 | 407.9 | 19.318 | 0.33 | 0.44 |
| 1400 | 433.3 | 19.367 | 0.18 | 1.05 |
| 1440 | 454.9 | 19.677 | 0.11 | 1.79 |
| 1480 | 455.4 | 19.693 | 0.10 | 1.58 |
| 1520 | 456.0 | 19.638 | 0.09 | 1.24 |
| 1560 | 491.5 | 19.430 | 0.03 | 1.65 |
| 1600 | 508.9 | 19.492 | 0.01 | 2.29 |
| 1640 | 525.0 | 19.555 | 0.01 | 2.79 |
| 1680 | 526.5 | 19.880 | 0.00 | 3.24 |
| 1720 | 537.7 | 19.905 | 0.03 | 2.78 |

Another run, with the order's mean over the atoms, and the least move among the elements:

| T (K) | Enthalpy (meV/atom) | V (Å³/atom) | Mean order | Move |
| --- | --- | --- | --- | --- |
| 120 | 0.0 | 17.322 | 0.98 | 0.00 |
| 160 | 11.1 | 17.359 | 0.97 | 0.00 |
| 200 | 19.1 | 17.297 | 0.97 | 0.00 |
| 240 | 31.2 | 17.495 | 0.96 | 0.00 |
| 280 | 42.4 | 17.418 | 0.95 | 0.00 |
| 320 | 51.4 | 17.670 | 0.95 | 0.00 |
| 360 | 60.7 | 17.795 | 0.93 | 0.00 |
| 400 | 76.8 | 17.882 | 0.91 | 0.00 |
| 440 | 84.7 | 17.682 | 0.91 | 0.00 |
| 480 | 94.1 | 17.822 | 0.91 | 0.00 |
| 520 | 103.3 | 17.884 | 0.90 | 0.00 |
| 560 | 115.3 | 17.896 | 0.89 | 0.01 |
| 600 | 128.1 | 18.069 | 0.87 | 0.01 |
| 640 | 135.7 | 18.024 | 0.87 | 0.01 |
| 680 | 147.9 | 17.945 | 0.86 | 0.01 |
| 720 | 164.1 | 17.942 | 0.84 | 0.01 |
| 760 | 167.9 | 17.992 | 0.85 | 0.00 |
| 800 | 186.1 | 18.371 | 0.82 | 0.02 |
| 840 | 203.5 | 18.283 | 0.82 | 0.01 |
| 880 | 210.2 | 18.363 | 0.79 | 0.02 |
| 920 | 223.4 | 18.277 | 0.78 | 0.01 |
| 960 | 238.6 | 18.248 | 0.76 | 0.01 |
| 1000 | 240.3 | 18.329 | 0.76 | 0.02 |
| 1040 | 272.4 | 18.882 | 0.67 | 0.04 |
| 1080 | 270.1 | 19.181 | 0.66 | 0.05 |
| 1120 | 296.2 | 18.502 | 0.61 | 0.08 |
| 1160 | 304.6 | 18.736 | 0.60 | 0.05 |
| 1200 | 323.3 | 18.736 | 0.56 | 0.10 |
| 1240 | 332.3 | 18.784 | 0.47 | 0.15 |
| 1280 | 364.2 | 19.090 | 0.39 | 0.19 |
| 1320 | 364.7 | 19.263 | 0.47 | 0.16 |
| 1360 | 368.0 | 19.188 | 0.42 | 0.20 |
| 1400 | 395.2 | 19.362 | 0.37 | 0.17 |
| 1440 | 416.5 | 20.120 | 0.24 | 0.53 |
| 1480 | 449.2 | 20.648 | 0.19 | 0.69 |
| 1520 | 457.3 | 20.190 | 0.24 | 0.56 |
| 1560 | 460.4 | 19.463 | 0.21 | 0.65 |
| 1600 | 496.3 | 19.683 | 0.12 | 1.73 |
| 1640 | 506.0 | 20.094 | 0.09 | 2.35 |
| 1680 | 525.1 | 20.021 | 0.01 | 2.73 |
| 1720 | 544.1 | 20.044 | 0.00 | 3.33 |
| 1760 | 561.9 | 20.593 | 0.02 | 4.83 |

Read in the same way, the runs give:

| Run | Order lost (K) | Flows (K) |
| --- | --- | --- |
| 1 | 1400 | 1440 |
| 2 | 1400 | 1560 |
| 3 | 1440 | 1600 |

Over 3 independent heating runs the order was lost at 1413 ± 20 K. That error is the runs' scatter, and leaves out the potential's own. It is the standard error of the mean, or half the step between rows if that is larger.

### The crystal beside its own melt

A second copy of the box was melted, and cooled to 1000 K. That melt and the crystal were each followed there for 8 ps at zero pressure. The enthalpy is from the crystal at rest. Errors are from five blocks, and are doubled, since blocks so short are correlated.

|  | Enthalpy (meV/atom) | V (Å³/atom) |
| --- | --- | --- |
| Crystal | 290.9 ± 4.0 | 19.127 ± 0.408 |
| Melt | 341.0 ± 12.3 | 18.583 ± 0.106 |

So the heat of melting at that temperature is 341.0 − 290.9 = 50 ± 13 meV per atom, and the volume changes by 18.583/19.127 − 1 = -3%. A melt that is thick at that temperature may not have had time to settle, which those errors leave out.

A surface takes away the barrier to melting, so such a melt was stacked on a slab of the crystal 36.1 Å thick, cut across the c axis where that leaves the least dipole. That gave 672 atoms, 55.6 Å long, with two interfaces of 227 Å². Copies settled for 4 ps at each temperature and then ran for 40 ps at zero pressure. Melting takes up heat and freezing gives it out, so the enthalpy shows which side grows. The table has it in meV per atom, from the mean of each run's first three values.

| Time (ps) | 810 K | 910 K | 1010 K | 1110 K | 1210 K | 1310 K |
| --- | --- | --- | --- | --- | --- | --- |
| 1 | 3.0 | -4.0 | 3.3 | 0.6 | -6.7 | -2.2 |
| 3 | 0.4 | -0.1 | -5.0 | 2.5 | 10.5 | -0.8 |
| 5 | -3.4 | 4.1 | 1.7 | -3.0 | -3.8 | 3.0 |
| 7 | -2.4 | 4.4 | 6.2 | 0.2 | -0.4 | 3.0 |
| 9 | -0.5 | 10.2 | -0.3 | -1.9 | -0.9 | -1.6 |
| 11 | -1.6 | 3.2 | -7.9 | 9.1 | 2.3 | 5.4 |
| 13 | -5.6 | 4.4 | -4.5 | 0.5 | -6.0 | 9.8 |
| 15 | -11.2 | 0.6 | 0.5 | 5.4 | 2.7 | 3.4 |
| 17 | -8.6 | 3.8 | 3.0 | 6.2 | 0.1 | 14.7 |
| 19 | -6.1 | 1.1 | 6.2 | 1.2 | 9.8 | 17.0 |
| 21 | -11.7 | 6.3 | 4.2 | 1.6 | 1.4 | 25.9 |
| 23 | -11.0 | 1.8 | 3.9 | -0.5 | 5.4 | 23.3 |
| 25 | -7.6 | -4.9 | 2.5 | 3.4 | 1.9 | 19.5 |
| 27 | -4.7 | -4.5 | -6.4 | 1.6 | 9.2 | 23.7 |
| 29 | -9.6 | 0.6 | -1.8 | -1.7 | 16.2 | 18.2 |
| 31 | -7.0 | 2.9 | 1.9 | 3.9 | 8.1 | 15.4 |
| 33 | -11.7 | -4.3 | 0.1 | -1.2 | 8.7 | 19.9 |
| 35 | -3.2 | -2.6 | -6.4 | -2.6 | -0.1 | 18.5 |
| 37 | -4.5 | -0.8 | 3.3 | 2.0 | 5.7 | 22.2 |
| 39 | -9.8 | 9.4 | 4.4 | -5.5 | 4.7 | 18.5 |

The mean of the last three values, over the heat of melting of 50 meV per atom, is the run's rise, which is about the share of the box that melted between those times. It misses what melted sooner, so it can be small in a hot run whose slab has gone. Its error is from the scatter between successive values, taken 1.6 times since they are correlated. The table also gives the share of each element's atoms in the slab that ended within 1.5 Å of where they began, and the share of the melt's atoms within 0.7 Å of the crystal's lattice, carried on beyond its faces, at the start and at the end. A run melts if its rise is over 6% and over twice its error. If instead no element kept 30% of its places, its slab counts as gone, by melting while it settled, provided that a colder run melted. Otherwise it has only left its places, as sliding would do too. It grows if half the melt ends on the lattice, or if the enthalpy fell by 6% and the share on the lattice rose by 10 points, since a cold melt also gives out heat by relaxing.

| T (K) | Rise (%) | B kept (%) | O kept (%) | Cu kept (%) | Rb kept (%) | Melt on the lattice (%) | Verdict |
| --- | --- | --- | --- | --- | --- | --- | --- |
| 810 | -12 ± 7 | 89 | 83 | 88 | 89 | 1 to 3 | steady |
| 910 | 4 ± 9 | 86 | 68 | 77 | 80 | 3 to 3 | steady |
| 1010 | 1 ± 10 | 73 | 59 | 62 | 66 | 2 to 3 | steady |
| 1110 | -4 ± 9 | 72 | 46 | 59 | 66 | 5 to 3 | steady |
| 1210 | 7 ± 14 | 23 | 16 | 22 | 9 | 3 to 2 | left its places |
| 1310 | 39 ± 9 | 2 | 4 | 1 | 0 | 3 to 2 | melts |

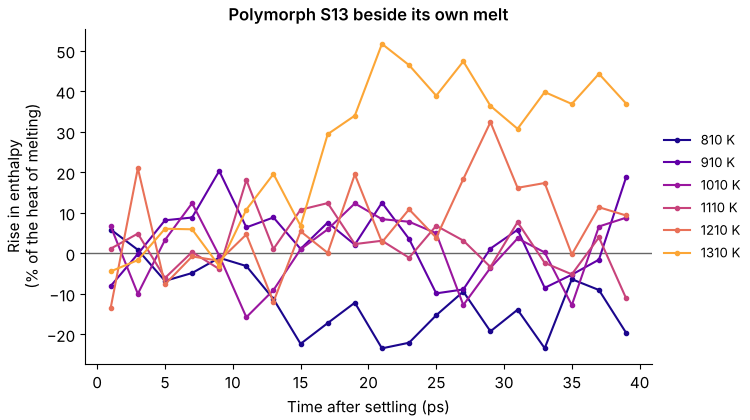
The enthalpy of a box of polymorph S13 and its melt against time, at 6 temperatures, from each run's start and as a share of the heat of melting. A rising line is melting, and a falling one is growth or a relaxing melt. A level line is a slab that neither melts nor grows, or one that has already gone.

Beside its own melt it melted from 1310 K, and at 1210 K did not clearly melt in 40 ps. It was never seen to grow, so the melting point may be well below 1310 K, and below runs in which the slab stood. A complex crystal grows far more slowly than it melts, and a slab this thin can melt a little below the bulk. This is melting to a liquid of the same composition, and a real sample may first split into other compounds, which takes longer than any of these runs.

### Runs at fixed temperatures

Independent runs began from the crystal at rest. Each settled for 10 ps and was measured for 20 ps at zero pressure, and then ran for 20 ps in its mean cell with a weak thermostat, so that the vibrations are undisturbed. The temperatures were chosen from the runs above. The enthalpy is measured from the crystal at rest, and errors are from five blocks.

| T set (K) | T found (K) | Enthalpy (meV/atom) | V (Å³/atom) | a (Å) | b (Å) | c (Å) | α (°) | β (°) | γ (°) |
| --- | --- | --- | --- | --- | --- | --- | --- | --- | --- |
| 300 | 302 | 79.9 ± 1.1 | 17.607 ± 0.031 | 6.491 ± 0.016 | 8.166 ± 0.030 | 9.574 ± 0.012 | 76.31 ± 0.25 | 90.01 ± 0.26 | 90.10 ± 0.13 |
| 500 | 505 | 134.5 ± 1.5 | 17.780 ± 0.068 | 6.524 ± 0.018 | 8.194 ± 0.042 | 9.580 ± 0.039 | 76.52 ± 0.27 | 89.74 ± 0.26 | 89.66 ± 0.30 |
| 700 | 712 | 193.0 ± 2.5 | 18.121 ± 0.067 | 6.611 ± 0.016 | 8.385 ± 0.042 | 9.421 ± 0.020 | 76.36 ± 0.41 | 89.66 ± 0.19 | 89.91 ± 0.10 |
| 925 | 907 | 255.1 ± 3.1 | 18.471 ± 0.068 | 6.723 ± 0.044 | 8.190 ± 0.030 | 9.704 ± 0.106 | 75.67 ± 0.68 | 90.45 ± 0.31 | 89.96 ± 0.29 |
| 1125 | 1131 | 340.0 ± 2.8 | 19.230 ± 0.122 | 7.119 ± 0.047 | 8.010 ± 0.068 | 9.723 ± 0.054 | 76.44 ± 0.25 | 90.23 ± 0.66 | 90.82 ± 0.60 |

A run that is still changing shows a drift. These are successive tenths of each measured stretch, as the enthalpy in meV per atom and V in Å³ per atom.

| Tenth | 300 K | 500 K | 700 K | 925 K | 1125 K |
| --- | --- | --- | --- | --- | --- |
| 1 | 76.9, 17.611 | 141.6, 17.702 | 193.3, 18.152 | 253.1, 18.448 | 336.1, 18.829 |
| 2 | 76.7, 17.652 | 135.5, 17.733 | 199.1, 18.029 | 251.8, 18.150 | 344.5, 19.285 |
| 3 | 77.2, 17.499 | 133.6, 17.944 | 195.6, 18.001 | 259.4, 18.549 | 343.8, 19.382 |
| 4 | 79.3, 17.605 | 133.8, 18.048 | 203.5, 18.069 | 254.2, 18.555 | 349.7, 19.873 |
| 5 | 83.4, 17.453 | 135.5, 17.764 | 197.7, 18.360 | 248.5, 18.632 | 346.3, 19.731 |
| 6 | 82.2, 17.586 | 137.6, 17.866 | 191.1, 18.405 | 248.2, 18.449 | 343.1, 19.078 |
| 7 | 82.2, 17.640 | 132.8, 17.973 | 183.3, 18.180 | 241.5, 18.326 | 339.7, 19.051 |
| 8 | 80.6, 17.725 | 134.7, 17.613 | 188.0, 17.984 | 261.4, 18.320 | 335.5, 19.004 |
| 9 | 80.1, 17.681 | 133.8, 17.546 | 186.9, 18.111 | 255.7, 18.561 | 323.2, 19.091 |
| 10 | 80.8, 17.623 | 126.2, 17.614 | 191.9, 17.915 | 276.6, 18.725 | 338.6, 18.981 |

Straight lines were put through the runs at 300, 500 and 700 K. They take the two coldest runs, and further ones for as long as the framework stands, no element diffuses and the relaxed frame stays within 3 meV per atom of the coldest's (below). A line's slope is Σ (T − T̄) y / Σ (T − T̄)², where T is the temperature found and Σ (T − T̄)² = 84053 K². With y = ln V, the volume's expansion is 5.894/84053 = 70 ± 13 × 10⁻⁶/K. The same for a, b and c gives 45 ± 11, 65 ± 27 and -39 ± 24 × 10⁻⁶/K. With y the enthalpy in meV, the heat capacity is 23191/84053 = 0.2759 meV/K per atom, or 3.20 ± 0.08 k. The errors are from the blocks' errors, or from the points' scatter about the line where that is larger. These are means over that range with classical nuclei, and a classical harmonic crystal has exactly 3 k.

### Whether it survives

The last frame of each run was relaxed at 0 K, cell and all. A crystal that only vibrated returns to its starting energy, one that gathered defects ends above it, and an end below it is a lower structure or distortion that this box can hold. The framework counts as standing if the order's mean over the atoms is over 0.2 and some element's is over 0.3.

| T (K) | B order | O order | Cu order | Rb order | Mean order | Relaxed energy (meV/atom) | Relaxed V (Å³/atom) | Atoms off their sites |
| --- | --- | --- | --- | --- | --- | --- | --- | --- |
| 300 | 0.97 | 0.94 | 0.93 | 0.95 | 0.94 | 0.0 | 17.262 | 0 |
| 500 | 0.96 | 0.90 | 0.90 | 0.92 | 0.91 | 0.0 | 17.283 | 0 |
| 700 | 0.91 | 0.82 | 0.82 | 0.88 | 0.84 | 0.0 | 17.255 | 0 |
| 925 | 0.88 | 0.66 | 0.73 | 0.82 | 0.73 | 10.1 | 17.369 | 11 O, 3 Cu |
| 1125 | 0.78 | 0.36 | 0.58 | 0.69 | 0.53 | 12.0 | 17.209 | 34 O, 9 Cu |

The framework stood for 50 ps at 300, 500, 700, 925 and 1125 K. Relaxed at 0 K, the last frame from 300, 500 and 700 K returned to the starting structure. That from 1125 K ended 12.0 meV per atom above the starting structure, with 43 atoms more than 0.7 Å from any starting site of their element, and 925 K gave a higher state too. O changed place at 925 and 1125 K without travelling far, whether by hops, by groups that turn or by a part that slid. Most Cu atoms were at some time over 1 Å from their first site at 1125 K, though no D was resolved. Wide swings, groups that turn or tilt, and a few hops can each do that.

### Thermal motion

The atoms' paths were followed over the last 40 ps of each run.

The mean squared displacement of B, in Å²:

| Time (ps) | 300 K | 500 K | 700 K | 925 K | 1125 K |
| --- | --- | --- | --- | --- | --- |
| 0.05 | 0.021 | 0.036 | 0.051 | 0.066 | 0.086 |
| 0.10 | 0.043 | 0.073 | 0.107 | 0.141 | 0.188 |
| 0.15 | 0.055 | 0.093 | 0.140 | 0.191 | 0.272 |
| 0.25 | 0.084 | 0.141 | 0.214 | 0.300 | 0.444 |
| 0.45 | 0.098 | 0.152 | 0.241 | 0.370 | 0.627 |
| 0.75 | 0.090 | 0.137 | 0.224 | 0.366 | 0.698 |
| 1.35 | 0.078 | 0.118 | 0.203 | 0.297 | 0.637 |
| 2.30 | 0.070 | 0.109 | 0.204 | 0.334 | 0.646 |
| 4.00 | 0.067 | 0.123 | 0.210 | 0.337 | 0.678 |
| 6.00 | 0.078 | 0.136 | 0.210 | 0.356 | 0.656 |
| 8.00 | 0.075 | 0.133 | 0.198 | 0.333 | 0.662 |
| 10.00 | 0.072 | 0.121 | 0.208 | 0.370 | 0.645 |
| 12.00 | 0.078 | 0.136 | 0.196 | 0.341 | 0.656 |
| 14.00 | 0.075 | 0.122 | 0.186 | 0.357 | 0.686 |
| 16.00 | 0.088 | 0.120 | 0.186 | 0.324 | 0.654 |

The mean squared displacement of O, in Å²:

| Time (ps) | 300 K | 500 K | 700 K | 925 K | 1125 K |
| --- | --- | --- | --- | --- | --- |
| 0.05 | 0.039 | 0.068 | 0.097 | 0.129 | 0.171 |
| 0.10 | 0.080 | 0.136 | 0.204 | 0.281 | 0.389 |
| 0.15 | 0.100 | 0.170 | 0.266 | 0.387 | 0.566 |
| 0.25 | 0.145 | 0.244 | 0.392 | 0.590 | 0.907 |
| 0.45 | 0.157 | 0.252 | 0.426 | 0.718 | 1.265 |
| 0.75 | 0.132 | 0.214 | 0.365 | 0.704 | 1.421 |
| 1.35 | 0.129 | 0.203 | 0.365 | 0.666 | 1.451 |
| 2.30 | 0.116 | 0.191 | 0.366 | 0.751 | 1.619 |
| 4.00 | 0.113 | 0.210 | 0.375 | 0.819 | 1.851 |
| 6.00 | 0.127 | 0.220 | 0.376 | 0.877 | 2.026 |
| 8.00 | 0.125 | 0.219 | 0.352 | 0.885 | 2.140 |
| 10.00 | 0.123 | 0.206 | 0.367 | 0.965 | 2.260 |
| 12.00 | 0.125 | 0.218 | 0.354 | 0.953 | 2.262 |
| 14.00 | 0.125 | 0.211 | 0.346 | 1.046 | 2.441 |
| 16.00 | 0.138 | 0.203 | 0.364 | 1.031 | 2.516 |

The mean squared displacement of Cu, in Å²:

| Time (ps) | 300 K | 500 K | 700 K | 925 K | 1125 K |
| --- | --- | --- | --- | --- | --- |
| 0.05 | 0.024 | 0.039 | 0.057 | 0.073 | 0.093 |
| 0.10 | 0.068 | 0.112 | 0.166 | 0.213 | 0.275 |
| 0.15 | 0.102 | 0.167 | 0.251 | 0.329 | 0.440 |
| 0.25 | 0.132 | 0.213 | 0.329 | 0.452 | 0.653 |
| 0.45 | 0.154 | 0.237 | 0.390 | 0.582 | 0.947 |
| 0.75 | 0.120 | 0.186 | 0.314 | 0.544 | 1.043 |
| 1.35 | 0.119 | 0.179 | 0.314 | 0.494 | 1.017 |
| 2.30 | 0.108 | 0.166 | 0.315 | 0.552 | 1.097 |
| 4.00 | 0.106 | 0.191 | 0.321 | 0.566 | 1.193 |
| 6.00 | 0.118 | 0.195 | 0.322 | 0.597 | 1.219 |
| 8.00 | 0.115 | 0.198 | 0.300 | 0.576 | 1.238 |
| 10.00 | 0.116 | 0.191 | 0.310 | 0.610 | 1.213 |
| 12.00 | 0.114 | 0.188 | 0.305 | 0.583 | 1.189 |
| 14.00 | 0.114 | 0.188 | 0.300 | 0.604 | 1.260 |
| 16.00 | 0.121 | 0.178 | 0.309 | 0.566 | 1.264 |

The mean squared displacement of Rb, in Å²:

| Time (ps) | 300 K | 500 K | 700 K | 925 K | 1125 K |
| --- | --- | --- | --- | --- | --- |
| 0.05 | 0.022 | 0.035 | 0.050 | 0.063 | 0.082 |
| 0.10 | 0.073 | 0.121 | 0.171 | 0.216 | 0.285 |
| 0.15 | 0.131 | 0.217 | 0.311 | 0.399 | 0.539 |
| 0.25 | 0.197 | 0.331 | 0.491 | 0.662 | 0.971 |
| 0.45 | 0.182 | 0.291 | 0.471 | 0.681 | 1.231 |
| 0.75 | 0.131 | 0.215 | 0.351 | 0.574 | 1.159 |
| 1.35 | 0.137 | 0.226 | 0.391 | 0.564 | 1.118 |
| 2.30 | 0.130 | 0.210 | 0.374 | 0.598 | 1.155 |
| 4.00 | 0.134 | 0.251 | 0.384 | 0.592 | 1.210 |
| 6.00 | 0.145 | 0.236 | 0.375 | 0.627 | 1.216 |
| 8.00 | 0.142 | 0.248 | 0.365 | 0.600 | 1.226 |
| 10.00 | 0.147 | 0.242 | 0.352 | 0.640 | 1.167 |
| 12.00 | 0.146 | 0.247 | 0.362 | 0.618 | 1.187 |
| 14.00 | 0.142 | 0.241 | 0.363 | 0.670 | 1.208 |
| 16.00 | 0.153 | 0.245 | 0.346 | 0.608 | 1.214 |

U is the variance of an atom's position along one direction, for the atoms that kept to one site, with their mean position over each picosecond within 1 Å of it, and B = 8π²U is the thermal factor that diffraction would measure. Their errors are from the scatter among copies of one site, and from how far the run was off its temperature, and are doubled, since the copies don't move independently. The counts and the furthest move compare an atom's mean position in the last picosecond with that in the first, so they leave out vibration and fast turning. D is a sixth of the slope of the mean squared displacement, between a tenth and four tenths of the run. It is resolved if it's over three times its error, from resampling the atoms, and ten atoms went beyond 2 Å, or if it's over twice its error and five went beyond 6 Å. The element then diffuses if two went beyond 6 Å, and otherwise D is an upper limit. Short of that, it changes place if any atom went beyond 2 Å, and strays if over a quarter of its atoms didn't keep to one site. Otherwise it vibrates, off its site if half its atoms ended over 0.5 Å from any.

| T (K) | Element | Atoms | Kept one site | Median from a site (Å) | U (Å²) | B (Å²) | Over 2 Å | Over 6 Å | Furthest (Å) | D (cm²/s) | Verdict |
| --- | --- | --- | --- | --- | --- | --- | --- | --- | --- | --- | --- |
| 300 | B | 32 | 32 | 0.05 | 0.0132 ± 0.0003 | 1.04 ± 0.02 | 0 | 0 | 0.1 | not resolved | vibrates |
| 300 | O | 96 | 96 | 0.07 | 0.0212 ± 0.0004 | 1.68 ± 0.03 | 0 | 0 | 0.2 | not resolved | vibrates |
| 300 | Cu | 64 | 64 | 0.06 | 0.0196 ± 0.0004 | 1.55 ± 0.04 | 0 | 0 | 0.1 | not resolved | vibrates |
| 300 | Rb | 32 | 32 | 0.06 | 0.0244 ± 0.0008 | 1.93 ± 0.06 | 0 | 0 | 0.2 | not resolved | vibrates |
| 500 | B | 32 | 32 | 0.06 | 0.0208 ± 0.0006 | 1.64 ± 0.05 | 0 | 0 | 0.1 | not resolved | vibrates |
| 500 | O | 96 | 96 | 0.07 | 0.0348 ± 0.0008 | 2.75 ± 0.07 | 0 | 0 | 0.2 | not resolved | vibrates |
| 500 | Cu | 64 | 64 | 0.06 | 0.0309 ± 0.0008 | 2.44 ± 0.07 | 0 | 0 | 0.2 | not resolved | vibrates |
| 500 | Rb | 32 | 32 | 0.07 | 0.0400 ± 0.0013 | 3.15 ± 0.10 | 0 | 0 | 0.2 | not resolved | vibrates |
| 700 | B | 32 | 32 | 0.18 | 0.0340 ± 0.0014 | 2.68 ± 0.11 | 0 | 0 | 0.3 | not resolved | vibrates |
| 700 | O | 96 | 90 | 0.20 | 0.0585 ± 0.0023 | 4.62 ± 0.18 | 0 | 0 | 0.5 | not resolved | vibrates |
| 700 | Cu | 64 | 64 | 0.14 | 0.0518 ± 0.0022 | 4.09 ± 0.17 | 0 | 0 | 0.4 | not resolved | vibrates |
| 700 | Rb | 32 | 32 | 0.13 | 0.0638 ± 0.0028 | 5.04 ± 0.22 | 0 | 0 | 0.3 | not resolved | vibrates |
| 925 | B | 32 | 32 | 0.19 | 0.0567 ± 0.0028 | 4.48 ± 0.22 | 0 | 0 | 0.4 | not resolved | vibrates |
| 925 | O | 96 | 48 | 0.24 | 0.1056 ± 0.0059 | 8.34 ± 0.47 | 10 | 0 | 2.6 | at most 3.10e-7 ± 9.49e-8 | changes place |
| 925 | Cu | 64 | 59 | 0.21 | 0.0947 ± 0.0051 | 7.48 ± 0.40 | 0 | 0 | 0.8 | not resolved | vibrates |
| 925 | Rb | 32 | 32 | 0.16 | 0.1008 ± 0.0049 | 7.96 ± 0.39 | 0 | 0 | 0.5 | not resolved | vibrates |
| 1125 | B | 32 | 28 | 0.30 | 0.1102 ± 0.0037 | 8.70 ± 0.29 | 0 | 0 | 1.1 | not resolved | vibrates |
| 1125 | O | 96 | 1 | 0.63 | none | none | 20 | 0 | 3.3 | at most 8.77e-7 ± 1.10e-7 | changes place |
| 1125 | Cu | 64 | 7 | 0.39 | 0.1722 ± 0.0154 | 13.60 ± 1.22 | 0 | 0 | 1.4 | not resolved | strays |
| 1125 | Rb | 32 | 22 | 0.37 | 0.1941 ± 0.0085 | 15.33 ± 0.67 | 0 | 0 | 1.1 | not resolved | strays |

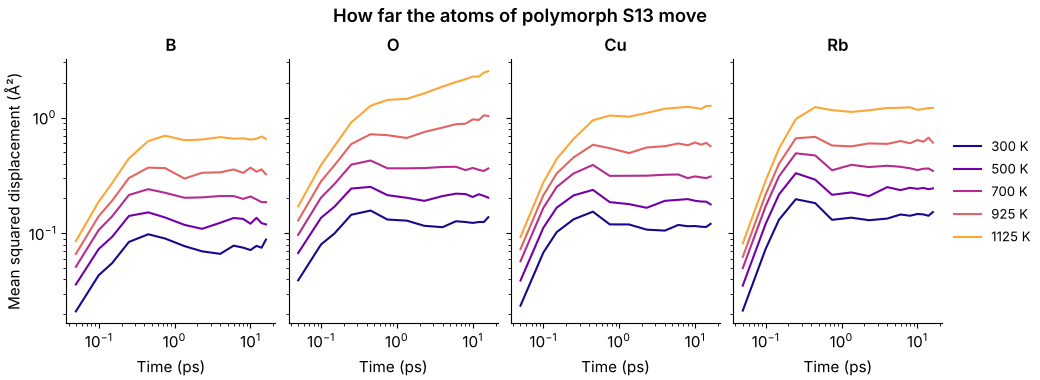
Each element's mean squared displacement against time in polymorph S13, with no defects put in. A level line is bounded motion, such as vibration or a group's turning, and one that keeps rising is hopping, diffusion or the sliding of layers or chains.

### Radial distributions

g(r) is the density of one element's atoms at a distance r from another's, over their mean density. It was gathered in the mean cell in steps of 0.05 Å, and is printed in steps of 0.1 Å from the first that isn't empty.

At 300 K:

| r (Å) | B–B | B–O | B–Cu | B–Rb | O–O | O–Cu | O–Rb | Cu–Cu | Cu–Rb | Rb–Rb |
| --- | --- | --- | --- | --- | --- | --- | --- | --- | --- | --- |
| 1.25 | 0 | 0.52 | 0 | 0 | 0 | 0 | 0 | 0 | 0 | 0 |
| 1.35 | 0 | 35.02 | 0 | 0 | 0 | 0 | 0 | 0 | 0 | 0 |
| 1.45 | 0 | 15.32 | 0 | 0 | 0 | 0 | 0 | 0 | 0 | 0 |
| 1.55 | 0 | 0.50 | 0 | 0 | 0 | 0 | 0 | 0 | 0 | 0 |
| 1.65 | 0 | 0 | 0 | 0 | 0 | 0 | 0 | 0 | 0 | 0 |
| 1.75 | 0 | 0 | 0 | 0 | 0 | 4.40 | 0 | 0 | 0 | 0 |
| 1.85 | 0 | 0 | 0 | 0 | 0 | 12.97 | 0 | 0 | 0 | 0 |
| 1.95 | 0 | 0 | 0 | 0 | 0 | 1.94 | 0 | 0 | 0 | 0 |
| 2.05 | 0 | 0 | 0 | 0 | 0 | 0.03 | 0 | 0 | 0 | 0 |
| 2.15 | 0 | 0 | 0 | 0 | 0 | 0 | 0 | 0 | 0 | 0 |
| 2.25 | 0 | 0 | 0 | 0 | 0.55 | 0 | 0 | 0 | 0 | 0 |
| 2.35 | 0 | 0 | 0 | 0 | 5.82 | 0 | 0 | 0.21 | 0 | 0 |
| 2.45 | 0 | 0 | 0 | 0 | 4.81 | 0 | 0 | 1.44 | 0 | 0 |
| 2.55 | 0 | 0 | 0.13 | 0 | 0.24 | 0 | 0.14 | 3.09 | 0 | 0 |
| 2.65 | 0 | 0 | 2.63 | 0 | 0 | 0 | 1.16 | 2.18 | 0 | 0 |
| 2.75 | 0 | 0 | 10.08 | 0 | 0 | 0.03 | 3.31 | 1.31 | 0 | 0 |
| 2.85 | 0 | 0 | 9.30 | 0 | 0 | 0.18 | 4.93 | 1.34 | 0 | 0 |
| 2.95 | 0 | 0 | 2.60 | 0.03 | 0 | 0.50 | 4.42 | 1.72 | 0 | 0 |
| 3.05 | 0 | 0 | 0.26 | 0.41 | 0 | 1.07 | 2.88 | 1.72 | 0 | 0 |
| 3.15 | 0 | 0 | 0.01 | 2.08 | 0.01 | 1.49 | 1.56 | 1.60 | 0.04 | 0 |
| 3.25 | 0 | 0 | 0 | 4.16 | 0.02 | 1.50 | 0.94 | 1.31 | 0.28 | 0 |
| 3.35 | 0 | 0.02 | 0 | 5.61 | 0.06 | 1.07 | 0.72 | 0.87 | 0.71 | 0 |
| 3.45 | 0 | 0.11 | 0 | 5.92 | 0.20 | 0.69 | 0.86 | 0.55 | 1.92 | 0 |
| 3.55 | 0 | 0.26 | 0 | 5.69 | 0.88 | 0.49 | 0.89 | 0.22 | 2.87 | 0.01 |
| 3.65 | 0 | 0.44 | 0 | 4.42 | 2.44 | 0.57 | 0.91 | 0.08 | 4.07 | 0 |
| 3.75 | 0 | 0.52 | 0 | 2.62 | 1.66 | 1.07 | 0.69 | 0.02 | 4.38 | 0.04 |
| 3.85 | 0 | 0.50 | 0 | 1.03 | 1.02 | 1.75 | 0.53 | 0 | 4.02 | 0.11 |
| 3.95 | 0 | 0.31 | 0.02 | 0.35 | 0.88 | 2.43 | 0.42 | 0.02 | 3.46 | 0.41 |
| 4.05 | 0 | 0.20 | 0.09 | 0.09 | 0.90 | 2.40 | 0.53 | 0.06 | 2.75 | 0.77 |
| 4.15 | 0 | 0.21 | 0.40 | 0.02 | 0.85 | 1.42 | 0.90 | 0.12 | 2.14 | 1.17 |
| 4.25 | 0 | 0.47 | 0.91 | 0 | 0.82 | 0.81 | 1.40 | 0.21 | 1.47 | 1.22 |
| 4.35 | 0.01 | 1.17 | 1.47 | 0 | 0.90 | 0.61 | 1.65 | 0.32 | 0.98 | 0.95 |
| 4.45 | 0.04 | 2.49 | 1.73 | 0 | 0.99 | 0.55 | 1.72 | 0.41 | 0.92 | 0.78 |
| 4.55 | 0.32 | 3.01 | 1.62 | 0 | 1.17 | 0.56 | 1.41 | 0.50 | 0.75 | 0.71 |
| 4.65 | 0.84 | 1.82 | 1.29 | 0 | 1.21 | 0.62 | 1.05 | 0.44 | 0.64 | 0.82 |
| 4.75 | 1.53 | 0.97 | 1.05 | 0 | 1.11 | 0.74 | 0.96 | 0.52 | 0.45 | 1.11 |
| 4.85 | 2.38 | 1.01 | 0.96 | 0 | 0.81 | 0.82 | 1.03 | 0.85 | 0.22 | 1.64 |
| 4.95 | 2.67 | 1.19 | 1.01 | 0.02 | 0.67 | 0.92 | 1.05 | 1.45 | 0.18 | 1.74 |
| 5.05 | 2.27 | 1.15 | 0.95 | 0.06 | 0.51 | 1.02 | 1.10 | 1.98 | 0.30 | 2.02 |
| 5.15 | 2.02 | 1.11 | 1.01 | 0.24 | 0.54 | 0.98 | 1.03 | 2.04 | 0.53 | 2.17 |
| 5.25 | 1.79 | 1.10 | 1.13 | 0.50 | 0.54 | 0.92 | 0.86 | 1.88 | 0.81 | 1.74 |
| 5.35 | 2.30 | 1.12 | 1.06 | 1.02 | 0.69 | 0.80 | 0.73 | 1.48 | 1.13 | 1.64 |
| 5.45 | 4.02 | 1.32 | 0.95 | 1.46 | 1.04 | 0.72 | 0.51 | 1.50 | 1.25 | 1.29 |
| 5.55 | 4.56 | 1.52 | 0.65 | 1.74 | 1.44 | 0.70 | 0.36 | 1.57 | 1.33 | 1.04 |
| 5.65 | 2.55 | 1.60 | 0.47 | 1.55 | 1.69 | 0.81 | 0.29 | 1.14 | 1.41 | 1.03 |
| 5.75 | 0.84 | 1.49 | 0.43 | 1.30 | 1.94 | 0.93 | 0.24 | 0.73 | 1.25 | 0.73 |
| 5.85 | 0.19 | 1.15 | 0.52 | 0.87 | 1.87 | 1.10 | 0.17 | 0.62 | 1.09 | 0.52 |
| 5.95 | 0.03 | 0.83 | 0.72 | 0.46 | 1.50 | 1.16 | 0.22 | 0.64 | 0.89 | 0.56 |

At 500 K:

| r (Å) | B–B | B–O | B–Cu | B–Rb | O–O | O–Cu | O–Rb | Cu–Cu | Cu–Rb | Rb–Rb |
| --- | --- | --- | --- | --- | --- | --- | --- | --- | --- | --- |
| 1.25 | 0 | 1.28 | 0 | 0 | 0 | 0 | 0 | 0 | 0 | 0 |
| 1.35 | 0 | 33.39 | 0 | 0 | 0 | 0 | 0 | 0 | 0 | 0 |
| 1.45 | 0 | 16.03 | 0 | 0 | 0 | 0 | 0 | 0 | 0 | 0 |
| 1.55 | 0 | 1.07 | 0 | 0 | 0 | 0 | 0 | 0 | 0 | 0 |
| 1.65 | 0 | 0 | 0 | 0 | 0 | 0.08 | 0 | 0 | 0 | 0 |
| 1.75 | 0 | 0 | 0 | 0 | 0 | 4.97 | 0 | 0 | 0 | 0 |
| 1.85 | 0 | 0 | 0 | 0 | 0 | 10.83 | 0 | 0 | 0 | 0 |
| 1.95 | 0 | 0 | 0 | 0 | 0 | 3.23 | 0 | 0 | 0 | 0 |
| 2.05 | 0 | 0 | 0 | 0 | 0 | 0.27 | 0 | 0 | 0 | 0 |
| 2.15 | 0 | 0 | 0 | 0 | 0 | 0.02 | 0 | 0 | 0 | 0 |
| 2.25 | 0 | 0 | 0 | 0 | 0.89 | 0 | 0 | 0.04 | 0 | 0 |
| 2.35 | 0 | 0 | 0.02 | 0 | 5.37 | 0 | 0 | 0.39 | 0 | 0 |
| 2.45 | 0 | 0 | 0.05 | 0 | 4.64 | 0.01 | 0.07 | 1.53 | 0 | 0 |
| 2.55 | 0 | 0 | 0.68 | 0 | 0.61 | 0.01 | 0.47 | 2.50 | 0 | 0 |
| 2.65 | 0 | 0 | 3.48 | 0 | 0.01 | 0.04 | 1.73 | 2.31 | 0 | 0 |
| 2.75 | 0 | 0 | 8.13 | 0 | 0 | 0.09 | 3.18 | 1.83 | 0 | 0 |
| 2.85 | 0 | 0 | 8.26 | 0.03 | 0 | 0.27 | 3.91 | 1.51 | 0 | 0 |
| 2.95 | 0 | 0 | 3.64 | 0.15 | 0 | 0.59 | 3.59 | 1.55 | 0.02 | 0 |
| 3.05 | 0 | 0 | 0.83 | 0.88 | 0.01 | 1.02 | 2.69 | 1.44 | 0.05 | 0 |
| 3.15 | 0 | 0 | 0.09 | 2.24 | 0.02 | 1.33 | 1.89 | 1.32 | 0.22 | 0 |
| 3.25 | 0 | 0.02 | 0 | 3.86 | 0.05 | 1.31 | 1.25 | 1.10 | 0.49 | 0 |
| 3.35 | 0 | 0.06 | 0 | 5.18 | 0.13 | 1.13 | 1.03 | 0.96 | 1.15 | 0 |
| 3.45 | 0 | 0.11 | 0 | 5.28 | 0.27 | 0.74 | 0.94 | 0.62 | 1.94 | 0.01 |
| 3.55 | 0 | 0.28 | 0 | 5.14 | 1.02 | 0.64 | 0.85 | 0.37 | 2.68 | 0 |
| 3.65 | 0 | 0.32 | 0 | 4.01 | 1.93 | 0.75 | 0.80 | 0.16 | 3.39 | 0.05 |
| 3.75 | 0 | 0.40 | 0 | 2.74 | 1.61 | 1.05 | 0.83 | 0.08 | 3.89 | 0.09 |
| 3.85 | 0 | 0.41 | 0.01 | 1.73 | 1.06 | 1.61 | 0.64 | 0.04 | 3.66 | 0.25 |
| 3.95 | 0 | 0.33 | 0.06 | 0.75 | 0.91 | 2.15 | 0.63 | 0.05 | 3.46 | 0.42 |
| 4.05 | 0 | 0.30 | 0.16 | 0.29 | 0.86 | 2.22 | 0.78 | 0.07 | 2.75 | 0.85 |
| 4.15 | 0 | 0.36 | 0.43 | 0.16 | 0.84 | 1.44 | 0.98 | 0.12 | 2.32 | 1.09 |
| 4.25 | 0 | 0.61 | 0.91 | 0.05 | 0.85 | 0.90 | 1.19 | 0.18 | 1.60 | 0.91 |
| 4.35 | 0.03 | 1.26 | 1.20 | 0 | 0.95 | 0.72 | 1.47 | 0.25 | 1.20 | 0.93 |
| 4.45 | 0.16 | 2.20 | 1.59 | 0 | 0.99 | 0.63 | 1.47 | 0.38 | 0.94 | 0.99 |
| 4.55 | 0.33 | 2.46 | 1.62 | 0 | 1.07 | 0.61 | 1.41 | 0.52 | 0.77 | 0.86 |
| 4.65 | 0.89 | 1.98 | 1.40 | 0 | 1.06 | 0.63 | 1.18 | 0.49 | 0.63 | 1.02 |
| 4.75 | 1.43 | 1.27 | 1.14 | 0.01 | 1.03 | 0.71 | 1.03 | 0.66 | 0.50 | 1.20 |
| 4.85 | 1.98 | 1.12 | 1.08 | 0.03 | 0.89 | 0.79 | 1.01 | 1.00 | 0.35 | 1.38 |
| 4.95 | 2.17 | 1.08 | 0.99 | 0.05 | 0.75 | 0.85 | 1.06 | 1.39 | 0.36 | 1.60 |
| 5.05 | 2.18 | 1.19 | 0.93 | 0.15 | 0.68 | 0.92 | 0.96 | 1.72 | 0.43 | 1.82 |
| 5.15 | 2.12 | 1.13 | 1.04 | 0.35 | 0.64 | 0.96 | 0.95 | 1.95 | 0.57 | 1.92 |
| 5.25 | 2.13 | 1.11 | 0.99 | 0.61 | 0.70 | 0.92 | 0.85 | 1.73 | 0.78 | 1.60 |
| 5.35 | 2.63 | 1.18 | 0.94 | 1.07 | 0.82 | 0.86 | 0.76 | 1.50 | 1.01 | 1.58 |
| 5.45 | 3.69 | 1.30 | 0.84 | 1.27 | 1.07 | 0.85 | 0.64 | 1.49 | 1.07 | 1.36 |
| 5.55 | 4.19 | 1.40 | 0.69 | 1.46 | 1.34 | 0.80 | 0.45 | 1.47 | 1.30 | 1.20 |
| 5.65 | 2.82 | 1.43 | 0.56 | 1.37 | 1.60 | 0.86 | 0.36 | 1.29 | 1.27 | 0.99 |
| 5.75 | 1.24 | 1.41 | 0.45 | 1.20 | 1.73 | 0.93 | 0.29 | 0.93 | 1.25 | 0.76 |
| 5.85 | 0.34 | 1.28 | 0.58 | 0.83 | 1.71 | 1.02 | 0.25 | 0.78 | 1.06 | 0.72 |
| 5.95 | 0.11 | 1.01 | 0.78 | 0.60 | 1.47 | 1.05 | 0.31 | 0.72 | 1.00 | 0.64 |

At 700 K:

| r (Å) | B–B | B–O | B–Cu | B–Rb | O–O | O–Cu | O–Rb | Cu–Cu | Cu–Rb | Rb–Rb |
| --- | --- | --- | --- | --- | --- | --- | --- | --- | --- | --- |
| 1.25 | 0 | 2.53 | 0 | 0 | 0 | 0 | 0 | 0 | 0 | 0 |
| 1.35 | 0 | 31.63 | 0 | 0 | 0 | 0 | 0 | 0 | 0 | 0 |
| 1.45 | 0 | 16.51 | 0 | 0 | 0 | 0 | 0 | 0 | 0 | 0 |
| 1.55 | 0 | 1.81 | 0 | 0 | 0 | 0 | 0 | 0 | 0 | 0 |
| 1.65 | 0 | 0.08 | 0 | 0 | 0 | 0.22 | 0 | 0 | 0 | 0 |
| 1.75 | 0 | 0 | 0 | 0 | 0 | 5.22 | 0 | 0 | 0 | 0 |
| 1.85 | 0 | 0 | 0 | 0 | 0 | 10.03 | 0 | 0 | 0 | 0 |
| 1.95 | 0 | 0 | 0 | 0 | 0 | 3.63 | 0 | 0 | 0 | 0 |
| 2.05 | 0 | 0 | 0 | 0 | 0 | 0.54 | 0 | 0 | 0 | 0 |
| 2.15 | 0 | 0 | 0 | 0 | 0.05 | 0.06 | 0 | 0 | 0 | 0 |
| 2.25 | 0 | 0 | 0 | 0 | 1.08 | 0 | 0 | 0.13 | 0 | 0 |
| 2.35 | 0 | 0 | 0.03 | 0 | 4.98 | 0 | 0.01 | 0.57 | 0 | 0 |
| 2.45 | 0 | 0 | 0.20 | 0 | 4.55 | 0.02 | 0.20 | 1.59 | 0 | 0 |
| 2.55 | 0 | 0 | 1.14 | 0 | 0.98 | 0.03 | 0.77 | 2.15 | 0 | 0 |
| 2.65 | 0 | 0 | 3.71 | 0 | 0.06 | 0.08 | 1.92 | 2.19 | 0 | 0 |
| 2.75 | 0 | 0 | 7.34 | 0.02 | 0 | 0.16 | 2.95 | 1.99 | 0 | 0 |
| 2.85 | 0 | 0 | 7.21 | 0.05 | 0 | 0.39 | 3.33 | 1.65 | 0.02 | 0 |
| 2.95 | 0 | 0 | 4.13 | 0.29 | 0.01 | 0.63 | 3.10 | 1.49 | 0.04 | 0 |
| 3.05 | 0 | 0 | 1.42 | 0.80 | 0.02 | 0.96 | 2.41 | 1.19 | 0.14 | 0 |
| 3.15 | 0 | 0.01 | 0.32 | 1.98 | 0.05 | 1.14 | 1.88 | 1.21 | 0.40 | 0 |
| 3.25 | 0 | 0.01 | 0.05 | 3.49 | 0.09 | 1.22 | 1.40 | 1.02 | 0.82 | 0 |
| 3.35 | 0 | 0.06 | 0.01 | 4.31 | 0.12 | 1.07 | 1.10 | 0.82 | 1.37 | 0 |
| 3.45 | 0 | 0.07 | 0 | 4.90 | 0.36 | 0.87 | 0.90 | 0.67 | 1.96 | 0 |
| 3.55 | 0 | 0.17 | 0 | 4.59 | 1.00 | 0.81 | 0.80 | 0.49 | 2.66 | 0.03 |
| 3.65 | 0 | 0.26 | 0.01 | 4.16 | 1.69 | 0.84 | 0.79 | 0.35 | 3.40 | 0.09 |
| 3.75 | 0 | 0.31 | 0.02 | 3.08 | 1.48 | 1.12 | 0.88 | 0.22 | 3.43 | 0.17 |
| 3.85 | 0 | 0.38 | 0.05 | 2.15 | 0.96 | 1.54 | 0.92 | 0.12 | 3.47 | 0.33 |
| 3.95 | 0 | 0.37 | 0.16 | 1.32 | 0.79 | 1.91 | 0.90 | 0.06 | 3.07 | 0.28 |
| 4.05 | 0 | 0.35 | 0.27 | 0.58 | 0.78 | 1.98 | 1.04 | 0.07 | 2.58 | 0.62 |
| 4.15 | 0 | 0.47 | 0.51 | 0.33 | 0.85 | 1.54 | 1.08 | 0.10 | 2.13 | 0.73 |
| 4.25 | 0.02 | 0.73 | 0.82 | 0.17 | 0.91 | 1.02 | 1.13 | 0.13 | 1.53 | 0.86 |
| 4.35 | 0.07 | 1.28 | 1.10 | 0.07 | 1.01 | 0.78 | 1.33 | 0.21 | 1.28 | 0.92 |
| 4.45 | 0.15 | 1.95 | 1.41 | 0.04 | 1.06 | 0.66 | 1.35 | 0.28 | 1.09 | 1.15 |
| 4.55 | 0.35 | 2.19 | 1.40 | 0.02 | 1.10 | 0.62 | 1.31 | 0.39 | 0.89 | 1.21 |
| 4.65 | 0.64 | 1.82 | 1.42 | 0.02 | 1.06 | 0.65 | 1.24 | 0.49 | 0.71 | 1.19 |
| 4.75 | 1.17 | 1.41 | 1.30 | 0.02 | 0.99 | 0.71 | 1.14 | 0.77 | 0.60 | 1.21 |
| 4.85 | 1.48 | 1.12 | 1.12 | 0.06 | 0.88 | 0.74 | 1.11 | 0.96 | 0.55 | 1.57 |
| 4.95 | 1.76 | 1.01 | 1.10 | 0.13 | 0.80 | 0.77 | 0.97 | 1.39 | 0.43 | 1.52 |
| 5.05 | 2.01 | 1.14 | 1.01 | 0.28 | 0.74 | 0.87 | 0.95 | 1.56 | 0.44 | 1.77 |
| 5.15 | 2.07 | 1.19 | 0.92 | 0.46 | 0.78 | 0.83 | 0.91 | 1.71 | 0.58 | 1.86 |
| 5.25 | 2.37 | 1.21 | 0.91 | 0.73 | 0.84 | 0.86 | 0.80 | 1.69 | 0.68 | 1.66 |
| 5.35 | 2.90 | 1.29 | 0.85 | 1.01 | 0.98 | 0.85 | 0.75 | 1.66 | 0.82 | 1.62 |
| 5.45 | 3.67 | 1.38 | 0.78 | 1.27 | 1.10 | 0.83 | 0.67 | 1.62 | 0.95 | 1.18 |
| 5.55 | 3.79 | 1.41 | 0.67 | 1.25 | 1.30 | 0.91 | 0.55 | 1.54 | 1.14 | 1.10 |
| 5.65 | 2.90 | 1.37 | 0.61 | 1.30 | 1.43 | 0.94 | 0.46 | 1.33 | 1.20 | 0.85 |
| 5.75 | 1.86 | 1.25 | 0.57 | 1.18 | 1.58 | 0.98 | 0.38 | 1.12 | 1.26 | 0.90 |
| 5.85 | 0.83 | 1.19 | 0.58 | 0.97 | 1.52 | 1.03 | 0.35 | 0.98 | 1.23 | 0.68 |
| 5.95 | 0.33 | 1.06 | 0.70 | 0.76 | 1.39 | 1.08 | 0.39 | 0.84 | 1.18 | 0.52 |

At 925 K:

| r (Å) | B–B | B–O | B–Cu | B–Rb | O–O | O–Cu | O–Rb | Cu–Cu | Cu–Rb | Rb–Rb |
| --- | --- | --- | --- | --- | --- | --- | --- | --- | --- | --- |
| 1.25 | 0 | 3.44 | 0 | 0 | 0 | 0 | 0 | 0 | 0 | 0 |
| 1.35 | 0 | 29.82 | 0 | 0 | 0 | 0 | 0 | 0 | 0 | 0 |
| 1.45 | 0 | 17.80 | 0 | 0 | 0 | 0 | 0 | 0 | 0 | 0 |
| 1.55 | 0 | 2.26 | 0 | 0 | 0 | 0 | 0 | 0 | 0 | 0 |
| 1.65 | 0 | 0.12 | 0 | 0 | 0 | 0.35 | 0 | 0 | 0 | 0 |
| 1.75 | 0 | 0 | 0 | 0 | 0 | 5.49 | 0 | 0 | 0 | 0 |
| 1.85 | 0 | 0 | 0 | 0 | 0 | 8.91 | 0 | 0 | 0 | 0 |
| 1.95 | 0 | 0 | 0 | 0 | 0 | 4.03 | 0 | 0 | 0 | 0 |
| 2.05 | 0 | 0 | 0 | 0 | 0 | 0.99 | 0 | 0 | 0 | 0 |
| 2.15 | 0 | 0 | 0.01 | 0 | 0.08 | 0.17 | 0 | 0.01 | 0 | 0 |
| 2.25 | 0 | 0 | 0.04 | 0 | 1.41 | 0.07 | 0 | 0.14 | 0 | 0 |
| 2.35 | 0 | 0 | 0.17 | 0 | 4.66 | 0.05 | 0.04 | 0.69 | 0 | 0 |
| 2.45 | 0 | 0 | 0.70 | 0 | 4.40 | 0.06 | 0.31 | 1.46 | 0 | 0 |
| 2.55 | 0 | 0 | 1.99 | 0 | 1.23 | 0.13 | 1.00 | 1.92 | 0 | 0 |
| 2.65 | 0 | 0 | 4.04 | 0 | 0.13 | 0.17 | 1.83 | 1.95 | 0 | 0 |
| 2.75 | 0 | 0 | 5.74 | 0.03 | 0.01 | 0.27 | 2.44 | 1.82 | 0.02 | 0 |
| 2.85 | 0 | 0 | 6.14 | 0.17 | 0.01 | 0.41 | 2.74 | 1.58 | 0.04 | 0 |
| 2.95 | 0 | 0 | 4.05 | 0.55 | 0.03 | 0.63 | 2.44 | 1.31 | 0.13 | 0 |
| 3.05 | 0 | 0 | 2.12 | 1.23 | 0.02 | 0.81 | 2.24 | 1.12 | 0.35 | 0 |
| 3.15 | 0 | 0.01 | 0.84 | 2.27 | 0.05 | 0.98 | 1.93 | 1.06 | 0.72 | 0 |
| 3.25 | 0 | 0.03 | 0.21 | 3.11 | 0.11 | 0.98 | 1.56 | 0.85 | 1.08 | 0.01 |
| 3.35 | 0 | 0.04 | 0.03 | 3.56 | 0.18 | 1.00 | 1.35 | 0.77 | 1.53 | 0 |
| 3.45 | 0 | 0.05 | 0.02 | 3.84 | 0.43 | 0.95 | 1.16 | 0.65 | 2.12 | 0 |
| 3.55 | 0 | 0.10 | 0.01 | 3.71 | 1.11 | 0.91 | 1.07 | 0.56 | 2.55 | 0.05 |
| 3.65 | 0 | 0.15 | 0.03 | 3.32 | 1.54 | 0.98 | 1.00 | 0.51 | 2.77 | 0.17 |
| 3.75 | 0 | 0.19 | 0.07 | 2.96 | 1.29 | 1.24 | 1.00 | 0.39 | 2.83 | 0.20 |
| 3.85 | 0 | 0.23 | 0.12 | 2.31 | 0.86 | 1.46 | 0.95 | 0.28 | 2.86 | 0.31 |
| 3.95 | 0.01 | 0.31 | 0.16 | 1.73 | 0.67 | 1.77 | 1.00 | 0.27 | 2.69 | 0.52 |
| 4.05 | 0 | 0.47 | 0.32 | 1.09 | 0.71 | 1.68 | 0.95 | 0.24 | 2.49 | 0.59 |
| 4.15 | 0.02 | 0.62 | 0.45 | 0.85 | 0.83 | 1.41 | 1.01 | 0.26 | 2.12 | 0.69 |
| 4.25 | 0.05 | 0.91 | 0.61 | 0.55 | 0.85 | 1.07 | 1.10 | 0.33 | 1.85 | 0.83 |
| 4.35 | 0.12 | 1.46 | 0.83 | 0.36 | 0.91 | 0.83 | 1.15 | 0.32 | 1.43 | 1.01 |
| 4.45 | 0.18 | 1.77 | 1.13 | 0.23 | 0.93 | 0.74 | 1.27 | 0.40 | 1.22 | 0.98 |
| 4.55 | 0.40 | 1.89 | 1.22 | 0.15 | 1.02 | 0.71 | 1.27 | 0.51 | 1.02 | 1.12 |
| 4.65 | 0.60 | 1.88 | 1.23 | 0.17 | 1.00 | 0.72 | 1.36 | 0.70 | 0.86 | 1.29 |
| 4.75 | 0.92 | 1.53 | 1.23 | 0.18 | 1.02 | 0.75 | 1.32 | 0.91 | 0.76 | 1.18 |
| 4.85 | 1.02 | 1.28 | 1.24 | 0.23 | 1.02 | 0.75 | 1.20 | 1.06 | 0.70 | 1.21 |
| 4.95 | 1.61 | 1.09 | 1.18 | 0.31 | 0.97 | 0.78 | 1.04 | 1.26 | 0.65 | 1.57 |
| 5.05 | 1.75 | 1.11 | 1.04 | 0.45 | 0.96 | 0.83 | 1.01 | 1.40 | 0.66 | 1.49 |
| 5.15 | 2.22 | 1.04 | 1.05 | 0.69 | 0.96 | 0.84 | 0.87 | 1.41 | 0.67 | 1.60 |
| 5.25 | 2.85 | 1.15 | 0.99 | 0.75 | 0.99 | 0.86 | 0.82 | 1.53 | 0.75 | 1.44 |
| 5.35 | 3.49 | 1.19 | 0.91 | 0.94 | 1.07 | 0.85 | 0.75 | 1.44 | 0.86 | 1.45 |
| 5.45 | 3.57 | 1.25 | 0.83 | 1.02 | 1.18 | 0.90 | 0.66 | 1.39 | 0.83 | 1.43 |
| 5.55 | 3.18 | 1.24 | 0.83 | 1.10 | 1.30 | 0.90 | 0.61 | 1.33 | 0.94 | 1.29 |
| 5.65 | 2.75 | 1.34 | 0.79 | 1.01 | 1.41 | 0.92 | 0.55 | 1.22 | 1.00 | 1.17 |
| 5.75 | 1.86 | 1.28 | 0.78 | 1.01 | 1.42 | 0.93 | 0.44 | 1.18 | 1.03 | 0.97 |
| 5.85 | 1.23 | 1.20 | 0.85 | 0.90 | 1.47 | 0.96 | 0.46 | 1.02 | 1.05 | 0.87 |
| 5.95 | 0.64 | 1.11 | 0.90 | 0.78 | 1.29 | 1.00 | 0.49 | 0.93 | 1.06 | 0.87 |

At 1125 K:

| r (Å) | B–B | B–O | B–Cu | B–Rb | O–O | O–Cu | O–Rb | Cu–Cu | Cu–Rb | Rb–Rb |
| --- | --- | --- | --- | --- | --- | --- | --- | --- | --- | --- |
| 1.15 | 0 | 0.02 | 0 | 0 | 0 | 0 | 0 | 0 | 0 | 0 |
| 1.25 | 0 | 4.42 | 0 | 0 | 0 | 0 | 0 | 0 | 0 | 0 |
| 1.35 | 0 | 29.58 | 0 | 0 | 0 | 0 | 0 | 0 | 0 | 0 |
| 1.45 | 0 | 18.10 | 0 | 0 | 0 | 0 | 0 | 0 | 0 | 0 |
| 1.55 | 0 | 3.11 | 0 | 0 | 0 | 0.01 | 0 | 0 | 0 | 0 |
| 1.65 | 0 | 0.29 | 0 | 0 | 0 | 0.70 | 0 | 0 | 0 | 0 |
| 1.75 | 0 | 0.01 | 0 | 0 | 0 | 5.59 | 0 | 0 | 0 | 0 |
| 1.85 | 0 | 0 | 0 | 0 | 0 | 8.42 | 0 | 0 | 0 | 0 |
| 1.95 | 0 | 0 | 0 | 0 | 0 | 4.34 | 0 | 0 | 0 | 0 |
| 2.05 | 0 | 0 | 0.02 | 0 | 0 | 1.19 | 0 | 0 | 0 | 0 |
| 2.15 | 0 | 0 | 0.06 | 0 | 0.18 | 0.35 | 0 | 0.05 | 0 | 0 |
| 2.25 | 0 | 0 | 0.23 | 0 | 1.59 | 0.15 | 0 | 0.18 | 0 | 0 |
| 2.35 | 0 | 0 | 0.55 | 0 | 4.57 | 0.15 | 0.12 | 0.59 | 0 | 0 |
| 2.45 | 0 | 0 | 1.10 | 0 | 4.35 | 0.16 | 0.35 | 1.17 | 0 | 0 |
| 2.55 | 0 | 0 | 2.43 | 0.01 | 1.45 | 0.23 | 1.02 | 1.62 | 0 | 0 |
| 2.65 | 0 | 0 | 3.94 | 0.07 | 0.24 | 0.23 | 1.59 | 1.81 | 0.01 | 0 |
| 2.75 | 0 | 0 | 5.05 | 0.14 | 0.02 | 0.40 | 2.21 | 1.75 | 0.07 | 0 |
| 2.85 | 0 | 0 | 5.12 | 0.49 | 0.01 | 0.48 | 2.15 | 1.35 | 0.20 | 0 |
| 2.95 | 0 | 0 | 4.02 | 0.74 | 0.02 | 0.60 | 2.23 | 1.26 | 0.30 | 0 |
| 3.05 | 0 | 0 | 2.72 | 1.48 | 0.05 | 0.73 | 1.90 | 1.15 | 0.69 | 0 |
| 3.15 | 0 | 0 | 1.36 | 1.78 | 0.06 | 0.81 | 1.68 | 0.84 | 0.96 | 0.01 |
| 3.25 | 0 | 0.02 | 0.44 | 2.45 | 0.10 | 0.93 | 1.59 | 0.78 | 1.26 | 0.01 |
| 3.35 | 0 | 0.01 | 0.14 | 2.71 | 0.19 | 0.89 | 1.46 | 0.71 | 1.79 | 0.02 |
| 3.45 | 0 | 0.02 | 0.05 | 2.95 | 0.51 | 0.98 | 1.23 | 0.68 | 2.08 | 0.06 |
| 3.55 | 0 | 0.05 | 0.04 | 2.92 | 1.06 | 1.00 | 1.11 | 0.53 | 2.34 | 0.06 |
| 3.65 | 0.01 | 0.08 | 0.08 | 2.84 | 1.46 | 1.12 | 1.13 | 0.54 | 2.45 | 0.17 |
| 3.75 | 0 | 0.14 | 0.10 | 2.52 | 1.07 | 1.18 | 1.14 | 0.44 | 2.54 | 0.23 |
| 3.85 | 0.01 | 0.23 | 0.14 | 2.25 | 0.78 | 1.34 | 1.07 | 0.44 | 2.52 | 0.33 |
| 3.95 | 0 | 0.28 | 0.21 | 1.99 | 0.68 | 1.53 | 1.18 | 0.40 | 2.27 | 0.43 |
| 4.05 | 0.03 | 0.46 | 0.26 | 1.47 | 0.65 | 1.61 | 1.13 | 0.44 | 2.30 | 0.63 |
| 4.15 | 0.02 | 0.66 | 0.43 | 1.35 | 0.70 | 1.36 | 1.15 | 0.46 | 1.91 | 0.52 |
| 4.25 | 0.06 | 0.99 | 0.57 | 1.01 | 0.77 | 1.03 | 1.20 | 0.53 | 1.70 | 0.75 |
| 4.35 | 0.12 | 1.22 | 0.69 | 0.87 | 0.81 | 0.88 | 1.25 | 0.56 | 1.50 | 0.98 |
| 4.45 | 0.21 | 1.60 | 0.84 | 0.60 | 0.89 | 0.78 | 1.20 | 0.61 | 1.28 | 1.16 |
| 4.55 | 0.33 | 1.74 | 0.96 | 0.54 | 0.98 | 0.75 | 1.26 | 0.66 | 1.11 | 1.03 |
| 4.65 | 0.48 | 1.73 | 1.07 | 0.56 | 0.97 | 0.74 | 1.29 | 0.83 | 1.06 | 1.20 |
| 4.75 | 0.72 | 1.50 | 1.09 | 0.56 | 1.00 | 0.74 | 1.29 | 0.95 | 0.94 | 1.25 |
| 4.85 | 0.87 | 1.38 | 1.07 | 0.56 | 1.02 | 0.77 | 1.22 | 1.08 | 0.85 | 1.33 |
| 4.95 | 1.39 | 1.21 | 1.16 | 0.61 | 1.03 | 0.75 | 1.09 | 1.16 | 0.84 | 1.44 |
| 5.05 | 1.51 | 1.11 | 1.10 | 0.63 | 1.07 | 0.78 | 1.06 | 1.20 | 0.77 | 1.39 |
| 5.15 | 2.36 | 1.07 | 1.13 | 0.76 | 1.08 | 0.82 | 0.94 | 1.29 | 0.77 | 1.33 |
| 5.25 | 2.37 | 1.13 | 1.01 | 0.90 | 1.14 | 0.86 | 0.93 | 1.29 | 0.78 | 1.35 |
| 5.35 | 2.86 | 1.22 | 1.01 | 0.86 | 1.20 | 0.82 | 0.81 | 1.27 | 0.82 | 1.29 |
| 5.45 | 3.44 | 1.17 | 0.91 | 0.88 | 1.25 | 0.85 | 0.72 | 1.27 | 0.79 | 1.34 |
| 5.55 | 3.01 | 1.19 | 0.94 | 0.85 | 1.30 | 0.92 | 0.68 | 1.29 | 0.84 | 1.25 |
| 5.65 | 2.60 | 1.26 | 0.86 | 0.89 | 1.34 | 0.91 | 0.61 | 1.23 | 0.88 | 1.12 |
| 5.75 | 2.25 | 1.21 | 0.88 | 0.82 | 1.35 | 0.97 | 0.60 | 1.15 | 0.91 | 1.10 |
| 5.85 | 1.72 | 1.19 | 0.84 | 0.87 | 1.42 | 0.95 | 0.58 | 1.06 | 0.93 | 1.17 |
| 5.95 | 1.35 | 1.21 | 0.90 | 0.83 | 1.28 | 1.02 | 0.61 | 1.00 | 0.87 | 1.08 |

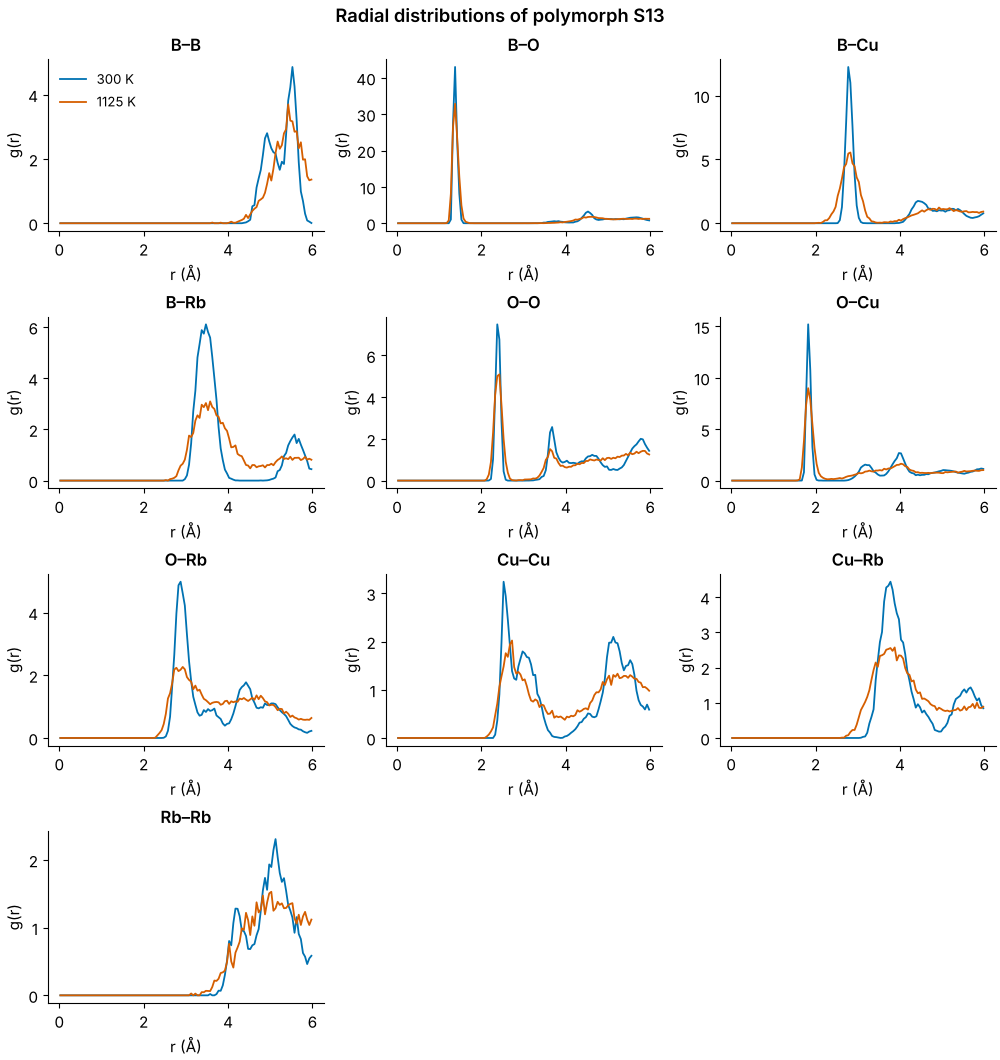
The radial distribution of each pair of elements in polymorph S13, at 300 and 1125 K.

The number of neighbours is the integral of 4πr²ρ g(r) out to the minimum after the first peak, on the finer steps. A peak under 0.8 doesn't count, and a pair is left out unless g(r), smoothed, then falls to under 1 and under 0.6 of the peak within the range gathered.

| T (K) | Pair | Peak (Å) | Height | Minimum (Å) | Of the second round the first | Of the first round the second |
| --- | --- | --- | --- | --- | --- | --- |
| 300 | B–O | 1.38 | 43.0 | 1.75 | 3.00 | 1.00 |
| 500 | B–O | 1.38 | 39.3 | 1.75 | 3.00 | 1.00 |
| 700 | B–O | 1.38 | 37.9 | 1.85 | 3.00 | 1.00 |
| 925 | B–O | 1.38 | 33.9 | 1.85 | 3.00 | 1.00 |
| 1125 | B–O | 1.38 | 32.9 | 1.95 | 3.00 | 1.00 |
| 300 | B–Cu | 2.78 | 12.2 | 3.35 | 4.00 | 2.00 |
| 500 | B–Cu | 2.78 | 9.2 | 3.40 | 4.00 | 2.00 |
| 700 | B–Cu | 2.78 | 7.9 | 3.50 | 4.00 | 2.00 |
| 925 | B–Cu | 2.83 | 6.6 | 3.55 | 4.00 | 2.00 |
| 1125 | B–Cu | 2.83 | 5.5 | 3.55 | 4.02 | 2.01 |
| 300 | B–Rb | 3.48 | 6.1 | 4.40 | 4.00 | 4.00 |
| 500 | B–Rb | 3.43 | 5.4 | 4.60 | 4.00 | 4.00 |
| 700 | B–Rb | 3.48 | 5.0 | 4.60 | 4.00 | 4.00 |
| 925 | B–Rb | 3.43 | 4.0 | 4.60 | 3.98 | 3.98 |
| 1125 | B–Rb | 3.58 | 3.1 | 4.55 | 3.81 | 3.81 |
| 300 | O–O | 2.38 | 7.5 | 2.75 | 2.00 | 2.00 |
| 500 | O–O | 2.38 | 6.5 | 2.80 | 2.00 | 2.00 |
| 700 | O–O | 2.38 | 5.9 | 2.85 | 2.00 | 2.00 |
| 925 | O–O | 2.38 | 5.3 | 2.85 | 2.00 | 2.00 |
| 1125 | O–O | 2.43 | 5.1 | 2.85 | 2.00 | 2.00 |
| 300 | O–Cu | 1.83 | 15.2 | 2.30 | 1.33 | 2.00 |
| 500 | O–Cu | 1.83 | 12.1 | 2.35 | 1.33 | 2.00 |
| 700 | O–Cu | 1.83 | 10.7 | 2.35 | 1.33 | 2.00 |
| 925 | O–Cu | 1.83 | 9.8 | 2.40 | 1.34 | 2.02 |
| 1125 | O–Cu | 1.83 | 9.0 | 2.35 | 1.35 | 2.02 |
| 300 | O–Rb | 2.88 | 5.0 | 3.95 | 2.32 | 6.95 |
| 500 | O–Rb | 2.83 | 4.0 | 3.95 | 2.32 | 6.95 |
| 700 | O–Rb | 2.83 | 3.4 | 3.65 | 1.88 | 5.65 |
| 925 | O–Rb | 2.83 | 2.8 | 4.05 | 2.40 | 7.21 |
| 1125 | O–Rb | 2.93 | 2.3 | 5.15 | 4.87 | 14.60 |
| 500 | Cu–Cu | 2.58 | 2.7 | 3.90 | 3.00 | 3.00 |
| 700 | Cu–Cu | 2.53 | 2.3 | 4.05 | 3.02 | 3.02 |
| 925 | Cu–Cu | 2.58 | 2.0 | 4.05 | 2.98 | 2.98 |
| 1125 | Cu–Cu | 2.73 | 2.0 | 4.00 | 2.72 | 2.72 |
| 300 | Cu–Rb | 3.78 | 4.4 | 4.95 | 5.01 | 10.02 |
| 500 | Cu–Rb | 3.78 | 3.9 | 4.95 | 4.99 | 9.98 |
| 700 | Cu–Rb | 3.83 | 3.5 | 5.00 | 4.98 | 9.97 |
| 925 | Cu–Rb | 3.68 | 2.9 | 5.10 | 5.12 | 10.24 |
| 1125 | Cu–Rb | 3.88 | 2.6 | 5.20 | 5.16 | 10.31 |

### Vibrational spectra

Each element's spectrum is the power of the Fourier transform of its velocities, in overlapping windows of 4 ps, with the frequencies corrected for the time step. For comparison the 672 harmonic modes of the same box were found at 0 K by finite displacements, up to 42.3 THz, and none is imaginary beyond 0.3i THz. The difference between the two is from expansion and anharmonic motion.

The spectrum of B in 1/THz, smoothed by a Gaussian of σ = 0.45 THz, up to 48.4 THz and without the empty rows:

| THz | Harmonic | 300 K | 500 K | 700 K | 925 K | 1125 K |
| --- | --- | --- | --- | --- | --- | --- |
| 0.38 | 0.004 | 0.005 | 0.003 | 0.004 | 0.005 | 0.008 |
| 1.12 | 0.010 | 0.013 | 0.011 | 0.012 | 0.014 | 0.017 |
| 1.88 | 0.015 | 0.015 | 0.016 | 0.016 | 0.016 | 0.017 |
| 2.62 | 0.010 | 0.011 | 0.011 | 0.013 | 0.013 | 0.014 |
| 3.38 | 0.008 | 0.011 | 0.011 | 0.013 | 0.012 | 0.012 |
| 4.12 | 0.013 | 0.014 | 0.015 | 0.014 | 0.014 | 0.015 |
| 4.88 | 0.019 | 0.017 | 0.017 | 0.016 | 0.018 | 0.018 |
| 5.62 | 0.021 | 0.021 | 0.020 | 0.021 | 0.022 | 0.018 |
| 6.38 | 0.023 | 0.022 | 0.022 | 0.022 | 0.019 | 0.015 |
| 7.12 | 0.022 | 0.020 | 0.019 | 0.016 | 0.013 | 0.010 |
| 7.88 | 0.016 | 0.013 | 0.012 | 0.009 | 0.008 | 0.008 |
| 8.62 | 0.007 | 0.006 | 0.006 | 0.006 | 0.006 | 0.008 |
| 9.38 | 0.002 | 0.003 | 0.004 | 0.005 | 0.006 | 0.008 |
| 10.12 | 0.001 | 0.004 | 0.006 | 0.008 | 0.008 | 0.009 |
| 10.88 | 0.013 | 0.012 | 0.012 | 0.012 | 0.011 | 0.011 |
| 11.62 | 0.013 | 0.010 | 0.012 | 0.011 | 0.012 | 0.013 |
| 12.38 | 0.006 | 0.009 | 0.013 | 0.013 | 0.014 | 0.015 |
| 13.12 | 0.018 | 0.017 | 0.019 | 0.019 | 0.018 | 0.017 |
| 13.88 | 0.023 | 0.023 | 0.022 | 0.021 | 0.019 | 0.017 |
| 14.62 | 0.023 | 0.019 | 0.017 | 0.017 | 0.017 | 0.016 |
| 15.38 | 0.013 | 0.015 | 0.015 | 0.015 | 0.016 | 0.014 |
| 16.12 | 0.014 | 0.013 | 0.012 | 0.011 | 0.012 | 0.012 |
| 16.88 | 0.009 | 0.008 | 0.008 | 0.008 | 0.011 | 0.013 |
| 17.62 | 0.005 | 0.007 | 0.008 | 0.010 | 0.013 | 0.015 |
| 18.38 | 0.014 | 0.015 | 0.015 | 0.014 | 0.015 | 0.016 |
| 19.12 | 0.014 | 0.010 | 0.012 | 0.012 | 0.015 | 0.019 |
| 19.88 | 0.005 | 0.011 | 0.016 | 0.018 | 0.021 | 0.025 |
| 20.62 | 0.029 | 0.034 | 0.036 | 0.036 | 0.035 | 0.042 |
| 21.38 | 0.065 | 0.059 | 0.064 | 0.078 | 0.089 | 0.095 |
| 22.12 | 0.111 | 0.135 | 0.136 | 0.141 | 0.138 | 0.115 |
| 22.88 | 0.131 | 0.101 | 0.076 | 0.060 | 0.056 | 0.049 |
| 23.62 | 0.014 | 0.013 | 0.012 | 0.012 | 0.015 | 0.017 |
| 24.38 | 0.000 | 0.002 | 0.004 | 0.005 | 0.007 | 0.009 |
| 25.12 | 0.000 | 0.001 | 0.003 | 0.004 | 0.006 | 0.008 |
| 25.88 | 0.000 | 0.002 | 0.004 | 0.006 | 0.007 | 0.008 |
| 26.62 | 0.000 | 0.004 | 0.008 | 0.010 | 0.011 | 0.010 |
| 27.38 | 0.006 | 0.013 | 0.014 | 0.013 | 0.012 | 0.010 |
| 28.12 | 0.020 | 0.012 | 0.009 | 0.009 | 0.009 | 0.008 |
| 28.88 | 0.006 | 0.004 | 0.004 | 0.005 | 0.006 | 0.006 |
| 29.62 | 0.000 | 0.002 | 0.003 | 0.003 | 0.004 | 0.006 |
| 30.38 | 0.000 | 0.001 | 0.002 | 0.003 | 0.005 | 0.007 |
| 31.12 | 0.000 | 0.001 | 0.002 | 0.004 | 0.006 | 0.010 |
| 31.88 | 0.000 | 0.001 | 0.003 | 0.006 | 0.010 | 0.018 |
| 32.62 | 0.000 | 0.002 | 0.007 | 0.016 | 0.024 | 0.035 |
| 33.38 | 0.000 | 0.010 | 0.027 | 0.046 | 0.051 | 0.054 |
| 34.12 | 0.014 | 0.057 | 0.073 | 0.082 | 0.071 | 0.055 |
| 34.88 | 0.093 | 0.108 | 0.090 | 0.075 | 0.056 | 0.041 |
| 35.62 | 0.129 | 0.080 | 0.051 | 0.036 | 0.030 | 0.026 |
| 36.38 | 0.050 | 0.021 | 0.015 | 0.014 | 0.018 | 0.020 |
| 37.12 | 0.003 | 0.006 | 0.007 | 0.011 | 0.016 | 0.022 |
| 37.88 | 0.000 | 0.004 | 0.007 | 0.014 | 0.021 | 0.033 |
| 38.62 | 0.000 | 0.006 | 0.016 | 0.032 | 0.040 | 0.052 |
| 39.38 | 0.003 | 0.033 | 0.057 | 0.073 | 0.065 | 0.061 |
| 40.12 | 0.068 | 0.112 | 0.107 | 0.084 | 0.064 | 0.050 |
| 40.88 | 0.139 | 0.099 | 0.082 | 0.054 | 0.040 | 0.031 |
| 41.62 | 0.080 | 0.045 | 0.034 | 0.024 | 0.019 | 0.015 |
| 42.38 | 0.028 | 0.014 | 0.010 | 0.008 | 0.008 | 0.007 |
| 43.12 | 0.004 | 0.003 | 0.003 | 0.003 | 0.004 | 0.004 |
| 43.88 | 0.000 | 0.001 | 0.002 | 0.002 | 0.003 | 0.003 |
| 44.62 | 0.000 | 0.001 | 0.001 | 0.001 | 0.002 | 0.002 |
| 45.38 | 0.000 | 0.001 | 0.001 | 0.001 | 0.001 | 0.002 |
| 46.12 | 0.000 | 0.000 | 0.001 | 0.001 | 0.001 | 0.001 |
| 46.88 | 0.000 | 0.000 | 0.001 | 0.001 | 0.001 | 0.001 |
| 47.62 | 0.000 | 0.000 | 0.000 | 0.001 | 0.001 | 0.001 |
| 48.38 | 0.000 | 0.000 | 0.000 | 0.000 | 0.001 | 0.001 |

The spectrum of O in 1/THz, smoothed by a Gaussian of σ = 0.45 THz, up to 48.4 THz and without the empty rows:

| THz | Harmonic | 300 K | 500 K | 700 K | 925 K | 1125 K |
| --- | --- | --- | --- | --- | --- | --- |
| 0.38 | 0.007 | 0.009 | 0.007 | 0.009 | 0.015 | 0.023 |
| 1.12 | 0.025 | 0.033 | 0.029 | 0.033 | 0.043 | 0.051 |
| 1.88 | 0.038 | 0.041 | 0.043 | 0.046 | 0.051 | 0.056 |
| 2.62 | 0.029 | 0.033 | 0.037 | 0.042 | 0.044 | 0.048 |
| 3.38 | 0.021 | 0.035 | 0.038 | 0.040 | 0.040 | 0.043 |
| 4.12 | 0.043 | 0.049 | 0.048 | 0.044 | 0.048 | 0.050 |
| 4.88 | 0.070 | 0.058 | 0.055 | 0.052 | 0.058 | 0.059 |
| 5.62 | 0.063 | 0.061 | 0.058 | 0.062 | 0.064 | 0.058 |
| 6.38 | 0.065 | 0.063 | 0.063 | 0.064 | 0.054 | 0.045 |
| 7.12 | 0.064 | 0.057 | 0.054 | 0.047 | 0.037 | 0.032 |
| 7.88 | 0.042 | 0.037 | 0.033 | 0.027 | 0.026 | 0.026 |
| 8.62 | 0.018 | 0.016 | 0.016 | 0.017 | 0.021 | 0.024 |
| 9.38 | 0.003 | 0.007 | 0.011 | 0.014 | 0.020 | 0.024 |
| 10.12 | 0.002 | 0.010 | 0.016 | 0.022 | 0.024 | 0.026 |
| 10.88 | 0.030 | 0.029 | 0.030 | 0.030 | 0.028 | 0.028 |
| 11.62 | 0.030 | 0.026 | 0.030 | 0.028 | 0.031 | 0.030 |
| 12.38 | 0.022 | 0.028 | 0.035 | 0.032 | 0.034 | 0.033 |
| 13.12 | 0.053 | 0.044 | 0.045 | 0.041 | 0.039 | 0.034 |
| 13.88 | 0.045 | 0.043 | 0.041 | 0.040 | 0.037 | 0.034 |
| 14.62 | 0.036 | 0.035 | 0.033 | 0.035 | 0.033 | 0.033 |
| 15.38 | 0.026 | 0.033 | 0.034 | 0.035 | 0.032 | 0.030 |
| 16.12 | 0.035 | 0.036 | 0.033 | 0.030 | 0.028 | 0.028 |
| 16.88 | 0.034 | 0.026 | 0.022 | 0.024 | 0.029 | 0.031 |
| 17.62 | 0.019 | 0.027 | 0.030 | 0.038 | 0.040 | 0.037 |
| 18.38 | 0.055 | 0.057 | 0.056 | 0.052 | 0.043 | 0.038 |
| 19.12 | 0.056 | 0.038 | 0.039 | 0.033 | 0.033 | 0.038 |
| 19.88 | 0.012 | 0.019 | 0.028 | 0.034 | 0.035 | 0.037 |
| 20.62 | 0.036 | 0.042 | 0.046 | 0.044 | 0.036 | 0.030 |
| 21.38 | 0.053 | 0.042 | 0.037 | 0.033 | 0.030 | 0.026 |
| 22.12 | 0.034 | 0.034 | 0.031 | 0.030 | 0.027 | 0.023 |
| 22.88 | 0.034 | 0.025 | 0.018 | 0.015 | 0.015 | 0.014 |
| 23.62 | 0.004 | 0.005 | 0.005 | 0.006 | 0.008 | 0.009 |
| 24.38 | 0.000 | 0.002 | 0.004 | 0.005 | 0.006 | 0.008 |
| 25.12 | 0.000 | 0.002 | 0.004 | 0.006 | 0.007 | 0.010 |
| 25.88 | 0.000 | 0.003 | 0.007 | 0.011 | 0.013 | 0.014 |
| 26.62 | 0.001 | 0.011 | 0.021 | 0.025 | 0.024 | 0.022 |
| 27.38 | 0.024 | 0.046 | 0.044 | 0.038 | 0.031 | 0.026 |
| 28.12 | 0.084 | 0.049 | 0.033 | 0.027 | 0.023 | 0.021 |
| 28.88 | 0.025 | 0.015 | 0.012 | 0.011 | 0.013 | 0.013 |
| 29.62 | 0.001 | 0.004 | 0.005 | 0.005 | 0.007 | 0.008 |
| 30.38 | 0.000 | 0.002 | 0.003 | 0.003 | 0.004 | 0.006 |
| 31.12 | 0.000 | 0.001 | 0.002 | 0.002 | 0.003 | 0.005 |
| 31.88 | 0.000 | 0.001 | 0.002 | 0.002 | 0.004 | 0.006 |
| 32.62 | 0.000 | 0.001 | 0.002 | 0.004 | 0.006 | 0.008 |
| 33.38 | 0.000 | 0.002 | 0.006 | 0.010 | 0.011 | 0.011 |
| 34.12 | 0.003 | 0.011 | 0.014 | 0.016 | 0.014 | 0.011 |
| 34.88 | 0.017 | 0.020 | 0.017 | 0.014 | 0.011 | 0.008 |
| 35.62 | 0.023 | 0.015 | 0.009 | 0.007 | 0.006 | 0.005 |
| 36.38 | 0.009 | 0.004 | 0.003 | 0.003 | 0.003 | 0.003 |
| 37.12 | 0.000 | 0.001 | 0.001 | 0.002 | 0.003 | 0.003 |
| 37.88 | 0.000 | 0.001 | 0.001 | 0.002 | 0.003 | 0.005 |
| 38.62 | 0.000 | 0.001 | 0.002 | 0.004 | 0.005 | 0.007 |
| 39.38 | 0.000 | 0.004 | 0.007 | 0.009 | 0.009 | 0.008 |
| 40.12 | 0.008 | 0.014 | 0.013 | 0.011 | 0.009 | 0.007 |
| 40.88 | 0.017 | 0.013 | 0.011 | 0.007 | 0.006 | 0.005 |
| 41.62 | 0.010 | 0.006 | 0.005 | 0.003 | 0.003 | 0.002 |
| 42.38 | 0.004 | 0.002 | 0.001 | 0.001 | 0.001 | 0.001 |
| 43.12 | 0.000 | 0.000 | 0.000 | 0.001 | 0.001 | 0.001 |
| 43.88 | 0.000 | 0.000 | 0.000 | 0.000 | 0.001 | 0.001 |

The spectrum of Cu in 1/THz, smoothed by a Gaussian of σ = 0.45 THz, up to 48.4 THz and without the empty rows:

| THz | Harmonic | 300 K | 500 K | 700 K | 925 K | 1125 K |
| --- | --- | --- | --- | --- | --- | --- |
| 0.38 | 0.029 | 0.037 | 0.028 | 0.035 | 0.050 | 0.070 |
| 1.12 | 0.104 | 0.128 | 0.110 | 0.121 | 0.138 | 0.154 |
| 1.88 | 0.151 | 0.159 | 0.164 | 0.166 | 0.166 | 0.170 |
| 2.62 | 0.196 | 0.190 | 0.192 | 0.192 | 0.186 | 0.183 |
| 3.38 | 0.217 | 0.205 | 0.205 | 0.219 | 0.196 | 0.196 |
| 4.12 | 0.159 | 0.165 | 0.173 | 0.173 | 0.162 | 0.154 |
| 4.88 | 0.127 | 0.122 | 0.124 | 0.109 | 0.103 | 0.095 |
| 5.62 | 0.073 | 0.065 | 0.064 | 0.059 | 0.061 | 0.055 |
| 6.38 | 0.037 | 0.036 | 0.036 | 0.037 | 0.038 | 0.032 |
| 7.12 | 0.028 | 0.027 | 0.029 | 0.027 | 0.026 | 0.021 |
| 7.88 | 0.026 | 0.025 | 0.025 | 0.019 | 0.020 | 0.015 |
| 8.62 | 0.020 | 0.016 | 0.016 | 0.013 | 0.014 | 0.012 |
| 9.38 | 0.007 | 0.007 | 0.007 | 0.007 | 0.009 | 0.011 |
| 10.12 | 0.001 | 0.002 | 0.003 | 0.004 | 0.008 | 0.010 |
| 10.88 | 0.001 | 0.002 | 0.003 | 0.004 | 0.008 | 0.010 |
| 11.62 | 0.001 | 0.003 | 0.005 | 0.006 | 0.009 | 0.011 |
| 12.38 | 0.003 | 0.006 | 0.009 | 0.010 | 0.012 | 0.013 |
| 13.12 | 0.016 | 0.015 | 0.017 | 0.016 | 0.015 | 0.014 |
| 13.88 | 0.018 | 0.016 | 0.016 | 0.016 | 0.015 | 0.015 |
| 14.62 | 0.012 | 0.012 | 0.013 | 0.015 | 0.015 | 0.015 |
| 15.38 | 0.011 | 0.015 | 0.017 | 0.017 | 0.015 | 0.013 |
| 16.12 | 0.018 | 0.019 | 0.018 | 0.015 | 0.011 | 0.009 |
| 16.88 | 0.020 | 0.013 | 0.010 | 0.008 | 0.007 | 0.006 |
| 17.62 | 0.008 | 0.006 | 0.006 | 0.006 | 0.006 | 0.006 |
| 18.38 | 0.008 | 0.008 | 0.008 | 0.007 | 0.006 | 0.005 |
| 19.12 | 0.009 | 0.006 | 0.006 | 0.004 | 0.005 | 0.005 |
| 19.88 | 0.002 | 0.002 | 0.003 | 0.004 | 0.005 | 0.005 |
| 20.62 | 0.004 | 0.005 | 0.006 | 0.006 | 0.005 | 0.004 |
| 21.38 | 0.008 | 0.006 | 0.005 | 0.004 | 0.004 | 0.003 |
| 22.12 | 0.004 | 0.004 | 0.003 | 0.003 | 0.002 | 0.002 |
| 22.88 | 0.004 | 0.003 | 0.002 | 0.002 | 0.002 | 0.001 |
| 23.62 | 0.000 | 0.001 | 0.001 | 0.001 | 0.001 | 0.001 |
| 24.38 | 0.000 | 0.000 | 0.000 | 0.001 | 0.001 | 0.001 |
| 25.12 | 0.000 | 0.000 | 0.000 | 0.000 | 0.001 | 0.001 |
| 25.88 | 0.000 | 0.000 | 0.000 | 0.000 | 0.001 | 0.001 |
| 26.62 | 0.000 | 0.000 | 0.001 | 0.001 | 0.001 | 0.001 |
| 27.38 | 0.001 | 0.001 | 0.001 | 0.001 | 0.001 | 0.001 |
| 28.12 | 0.003 | 0.002 | 0.001 | 0.001 | 0.001 | 0.001 |
| 28.88 | 0.001 | 0.001 | 0.001 | 0.001 | 0.001 | 0.001 |

The spectrum of Rb in 1/THz, smoothed by a Gaussian of σ = 0.45 THz, up to 48.4 THz and without the empty rows:

| THz | Harmonic | 300 K | 500 K | 700 K | 925 K | 1125 K |
| --- | --- | --- | --- | --- | --- | --- |
| 0.38 | 0.041 | 0.054 | 0.045 | 0.060 | 0.080 | 0.118 |
| 1.12 | 0.212 | 0.263 | 0.248 | 0.263 | 0.303 | 0.350 |
| 1.88 | 0.358 | 0.380 | 0.412 | 0.384 | 0.403 | 0.396 |
| 2.62 | 0.360 | 0.345 | 0.341 | 0.334 | 0.287 | 0.245 |
| 3.38 | 0.236 | 0.184 | 0.169 | 0.168 | 0.138 | 0.109 |
| 4.12 | 0.063 | 0.054 | 0.057 | 0.057 | 0.054 | 0.047 |
| 4.88 | 0.030 | 0.024 | 0.026 | 0.026 | 0.025 | 0.023 |
| 5.62 | 0.013 | 0.011 | 0.013 | 0.015 | 0.014 | 0.013 |
| 6.38 | 0.005 | 0.006 | 0.008 | 0.009 | 0.008 | 0.008 |
| 7.12 | 0.003 | 0.004 | 0.005 | 0.005 | 0.005 | 0.005 |
| 7.88 | 0.002 | 0.002 | 0.003 | 0.003 | 0.003 | 0.003 |
| 8.62 | 0.001 | 0.001 | 0.001 | 0.002 | 0.002 | 0.002 |
| 9.38 | 0.000 | 0.001 | 0.001 | 0.001 | 0.001 | 0.001 |
| 10.12 | 0.000 | 0.000 | 0.001 | 0.001 | 0.001 | 0.001 |
| 10.88 | 0.000 | 0.000 | 0.001 | 0.001 | 0.001 | 0.001 |
| 11.62 | 0.000 | 0.000 | 0.000 | 0.000 | 0.001 | 0.000 |

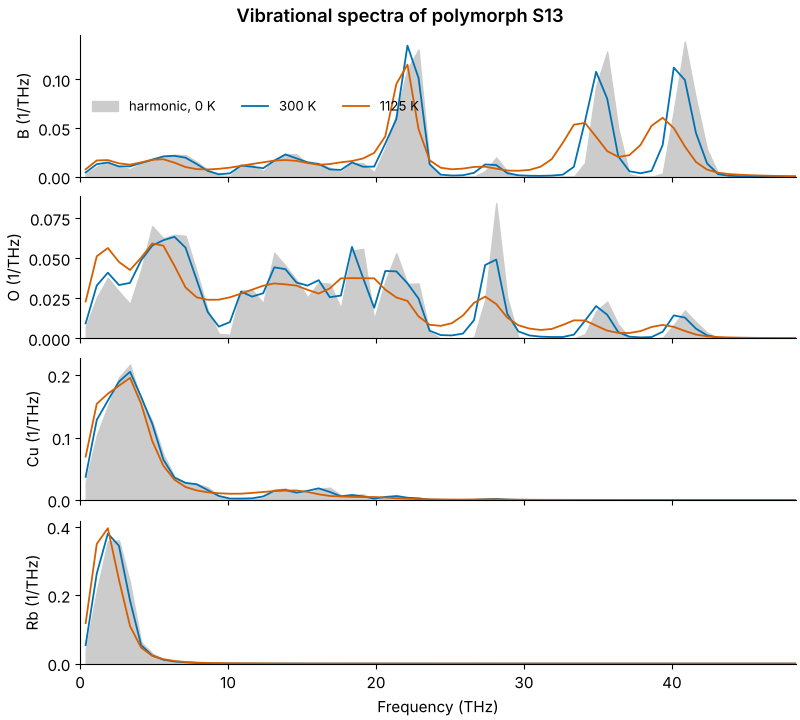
Each element's vibrational spectrum in polymorph S13, from its velocities at 300 and 1125 K, over the harmonic spectrum of the same box at 0 K (grey). Each curve has an area of 1.

Each element's mean frequency is the first moment of its spectrum before smoothing, from 0.2 THz to a quarter above the highest harmonic mode. Broad tails count in it, so it can rise while the peaks fall. The table has it in THz, with the error from the scatter between parts of the run, and its change from the harmonic one.

| Element | Harmonic | 300 K | 500 K | 700 K | 925 K | 1125 K |
| --- | --- | --- | --- | --- | --- | --- |
| B | 26.63 | 26.39 ± 0.18 (−0.9%) | 26.19 ± 0.30 (−1.7%) | 25.91 ± 0.26 (−2.7%) | 25.39 ± 0.18 (−4.7%) | 25.23 ± 0.11 (−5.3%) |
| O | 15.24 | 14.99 ± 0.06 (−1.6%) | 14.89 ± 0.14 (−2.3%) | 14.78 ± 0.09 (−3.0%) | 14.39 ± 0.07 (−5.5%) | 14.13 ± 0.06 (−7.3%) |
| Cu | 5.09 | 4.91 ± 0.07 (−3.6%) | 5.04 ± 0.07 (−1.0%) | 4.89 ± 0.05 (−4.0%) | 4.83 ± 0.10 (−5.1%) | 4.64 ± 0.03 (−8.9%) |
| Rb | 2.42 | 2.31 ± 0.02 (−4.8%) | 2.35 ± 0.01 (−3.1%) | 2.34 ± 0.01 (−3.5%) | 2.22 ± 0.02 (−8.3%) | 2.06 ± 0.01 (−14.9%) |

## The melt of RbCu2BO3

Classical molecular dynamics of the melt in a learned interatomic potential, with diffusion from mean squared displacements and viscosity from the Green–Kubo relation. A melt has no memory of a polymorph, so this holds for the composition. The box holds 224 atoms for 82 ps, so the melt cannot part into two liquids or lose a gas as a real one might, and diffusion in so small a box is somewhat too slow. The nuclei are classical, and the potential has no explicit electrons.

A box of 224 atoms was melted at 1680 K and drawn out into a cube. Copies were run at 1.05, 1.2 and 1.35 times 1210 K, a working value that was set from the runs on polymorph S13 and is not a melting point. Each settled for 12 ps and was measured for 20 ps at zero pressure, and then ran for 50 ps at its mean volume with a weak thermostat. The time step was 2 fs.

A run is left out if it swelled to over 2.5 times the volume of the crystal at rest, as when something boils off, or if its volume drifted steadily by over 6% from the first three tenths of the measured stretch to the last three. So is any run hotter than one that swelled.

| T (K) | Volume over the crystal's | Drift (%) | Kept |
| --- | --- | --- | --- |
| 1270 | 1.13 ± 0.01 | -0.8 | yes |
| 1450 | 1.10 ± 0.01 | 1.1 | yes |
| 1630 | 1.20 ± 0.02 | 0.9 | yes |

### Density and heat capacity

The enthalpy is measured from the crystal at rest, whose volume is 17.27 Å³ per atom. Errors are from five blocks, and are doubled, since a melt's blocks are correlated. The density is 1.66054 × 38.767/V, where 38.767 is the mean atomic mass.

| T set (K) | T found (K) | Enthalpy (meV/atom) | V (Å³/atom) | Density (g/cm³) |
| --- | --- | --- | --- | --- |
| 1270 | 1248 | 423.2 ± 9.2 | 19.49 ± 0.22 | 3.302 ± 0.037 |
| 1450 | 1429 | 477.1 ± 7.0 | 19.04 ± 0.11 | 3.381 ± 0.020 |
| 1630 | 1646 | 556.6 ± 8.1 | 20.77 ± 0.32 | 3.099 ± 0.047 |

A melt that is still settling, or boiling, shows a drift. These are successive tenths of each measured stretch, as the enthalpy and V.

| Tenth | 1270 K | 1450 K | 1630 K |
| --- | --- | --- | --- |
| 1 | 422.0, 19.49 | 481.6, 18.70 | 550.9, 20.87 |
| 2 | 408.1, 19.26 | 482.6, 19.16 | 569.3, 20.70 |
| 3 | 416.6, 19.50 | 459.1, 19.00 | 552.1, 20.29 |
| 4 | 412.6, 19.43 | 477.8, 18.76 | 549.4, 20.16 |
| 5 | 420.8, 19.48 | 482.0, 18.89 | 553.6, 20.91 |
| 6 | 427.2, 20.37 | 487.7, 19.26 | 535.0, 21.25 |
| 7 | 423.5, 19.61 | 472.1, 19.10 | 557.3, 21.12 |
| 8 | 421.1, 19.05 | 465.6, 19.26 | 577.1, 21.04 |
| 9 | 431.1, 19.02 | 473.6, 19.18 | 565.1, 20.32 |
| 10 | 448.7, 19.72 | 489.0, 19.06 | 556.2, 21.05 |

A straight line's slope is Σ (T − T̄) y / Σ (T − T̄)², with the temperatures found, and its error is from the points' errors or their scatter, whichever is larger. With y = ln V the expansion is 13.29/79418 = 167 ± 152 × 10⁻⁶/K, and with y the enthalpy the heat capacity is 26708/79418 = 0.3363 meV/K per atom, or 3.90 ± 0.35 k.

### Structure

g(r) is the density of one element's atoms at a distance r from another's, over their mean density. It was gathered in steps of 0.05 Å, and is printed in steps of 0.1 Å from the first that isn't empty.

At 1270 K:

| r (Å) | B–B | B–O | B–Cu | B–Rb | O–O | O–Cu | O–Rb | Cu–Cu | Cu–Rb | Rb–Rb |
| --- | --- | --- | --- | --- | --- | --- | --- | --- | --- | --- |
| 1.15 | 0 | 0.02 | 0 | 0 | 0 | 0 | 0 | 0 | 0 | 0 |
| 1.25 | 0 | 4.74 | 0 | 0 | 0 | 0 | 0 | 0 | 0 | 0 |
| 1.35 | 0 | 28.53 | 0 | 0 | 0 | 0 | 0 | 0 | 0 | 0 |
| 1.45 | 0 | 18.96 | 0 | 0 | 0 | 0 | 0 | 0 | 0 | 0 |
| 1.55 | 0 | 3.40 | 0 | 0 | 0 | 0 | 0 | 0 | 0 | 0 |
| 1.65 | 0 | 0.36 | 0 | 0 | 0 | 0.59 | 0 | 0 | 0 | 0 |
| 1.75 | 0 | 0.02 | 0 | 0 | 0 | 4.82 | 0 | 0 | 0 | 0 |
| 1.85 | 0 | 0.01 | 0 | 0 | 0 | 7.79 | 0 | 0 | 0 | 0 |
| 1.95 | 0 | 0 | 0.01 | 0 | 0 | 4.69 | 0 | 0 | 0 | 0 |
| 2.05 | 0 | 0 | 0.04 | 0 | 0.02 | 1.83 | 0 | 0.02 | 0 | 0 |
| 2.15 | 0 | 0 | 0.13 | 0 | 0.20 | 0.71 | 0 | 0.09 | 0 | 0 |
| 2.25 | 0.13 | 0 | 0.35 | 0 | 1.60 | 0.43 | 0.02 | 0.32 | 0 | 0 |
| 2.35 | 0.45 | 0 | 0.88 | 0 | 4.34 | 0.30 | 0.13 | 0.72 | 0 | 0 |
| 2.45 | 0.70 | 0.01 | 1.98 | 0 | 4.40 | 0.33 | 0.58 | 1.23 | 0 | 0 |
| 2.55 | 0.77 | 0.02 | 2.88 | 0.03 | 1.65 | 0.37 | 1.12 | 1.52 | 0.03 | 0 |
| 2.65 | 0.67 | 0.04 | 3.80 | 0.11 | 0.31 | 0.46 | 1.74 | 1.76 | 0.08 | 0 |
| 2.75 | 0.38 | 0.06 | 4.21 | 0.22 | 0.06 | 0.55 | 1.98 | 1.73 | 0.18 | 0 |
| 2.85 | 0.07 | 0.08 | 4.13 | 0.59 | 0.06 | 0.63 | 2.02 | 1.47 | 0.42 | 0.01 |
| 2.95 | 0.02 | 0.10 | 3.41 | 0.97 | 0.10 | 0.71 | 1.95 | 1.43 | 0.67 | 0.06 |
| 3.05 | 0.02 | 0.14 | 2.43 | 1.48 | 0.13 | 0.79 | 1.73 | 1.29 | 1.07 | 0.06 |
| 3.15 | 0.01 | 0.17 | 1.53 | 1.91 | 0.19 | 0.86 | 1.58 | 1.23 | 1.31 | 0.20 |
| 3.25 | 0.03 | 0.18 | 0.78 | 2.22 | 0.24 | 0.89 | 1.38 | 1.16 | 1.45 | 0.32 |
| 3.35 | 0.01 | 0.20 | 0.47 | 2.40 | 0.34 | 0.92 | 1.29 | 0.91 | 1.67 | 0.46 |
| 3.45 | 0.03 | 0.25 | 0.29 | 2.15 | 0.64 | 0.95 | 1.15 | 0.87 | 1.73 | 0.57 |
| 3.55 | 0.06 | 0.27 | 0.28 | 2.28 | 1.14 | 0.96 | 1.12 | 0.79 | 1.75 | 0.71 |
| 3.65 | 0.06 | 0.31 | 0.31 | 2.14 | 1.37 | 1.05 | 1.07 | 0.79 | 1.76 | 0.78 |
| 3.75 | 0.12 | 0.39 | 0.33 | 2.08 | 1.25 | 1.16 | 1.08 | 0.71 | 1.80 | 0.82 |
| 3.85 | 0.09 | 0.46 | 0.32 | 1.86 | 0.94 | 1.28 | 1.06 | 0.68 | 1.68 | 0.80 |
| 3.95 | 0.16 | 0.54 | 0.42 | 1.75 | 0.79 | 1.41 | 1.07 | 0.70 | 1.59 | 1.10 |
| 4.05 | 0.22 | 0.69 | 0.44 | 1.53 | 0.75 | 1.43 | 1.06 | 0.71 | 1.56 | 1.20 |
| 4.15 | 0.28 | 0.88 | 0.50 | 1.36 | 0.77 | 1.29 | 1.10 | 0.72 | 1.36 | 1.13 |
| 4.25 | 0.31 | 1.06 | 0.58 | 1.16 | 0.79 | 1.10 | 1.10 | 0.77 | 1.31 | 1.17 |
| 4.35 | 0.53 | 1.28 | 0.62 | 1.05 | 0.84 | 0.90 | 1.14 | 0.81 | 1.26 | 1.24 |
| 4.45 | 0.53 | 1.40 | 0.66 | 0.93 | 0.86 | 0.82 | 1.15 | 0.85 | 1.18 | 1.29 |
| 4.55 | 0.73 | 1.47 | 0.78 | 0.83 | 0.93 | 0.79 | 1.15 | 0.91 | 1.13 | 1.17 |
| 4.65 | 0.86 | 1.42 | 0.84 | 0.86 | 0.93 | 0.78 | 1.19 | 0.92 | 1.03 | 1.12 |
| 4.75 | 1.03 | 1.38 | 0.92 | 0.85 | 0.96 | 0.78 | 1.16 | 0.97 | 0.94 | 1.05 |
| 4.85 | 1.08 | 1.24 | 0.97 | 0.77 | 0.97 | 0.79 | 1.12 | 0.99 | 0.91 | 1.02 |
| 4.95 | 1.48 | 1.15 | 0.98 | 0.74 | 1.03 | 0.84 | 1.08 | 1.03 | 0.93 | 1.10 |
| 5.05 | 1.52 | 1.03 | 1.04 | 0.76 | 1.01 | 0.81 | 1.02 | 1.06 | 0.90 | 0.96 |
| 5.15 | 1.81 | 1.05 | 1.08 | 0.75 | 1.08 | 0.84 | 1.01 | 1.11 | 0.91 | 0.99 |
| 5.25 | 1.93 | 1.02 | 1.07 | 0.75 | 1.08 | 0.85 | 0.94 | 1.07 | 0.97 | 0.98 |
| 5.35 | 1.96 | 1.06 | 1.04 | 0.78 | 1.10 | 0.88 | 0.94 | 1.06 | 0.91 | 0.92 |
| 5.45 | 1.99 | 1.09 | 1.06 | 0.85 | 1.18 | 0.93 | 0.90 | 1.08 | 0.94 | 0.99 |
| 5.55 | 1.90 | 1.11 | 1.01 | 0.78 | 1.22 | 0.91 | 0.88 | 1.00 | 0.97 | 0.90 |
| 5.65 | 1.80 | 1.13 | 1.02 | 0.86 | 1.27 | 0.97 | 0.84 | 1.01 | 0.98 | 0.92 |
| 5.75 | 1.64 | 1.13 | 1.00 | 0.87 | 1.29 | 0.98 | 0.83 | 0.99 | 0.99 | 0.95 |
| 5.85 | 1.43 | 1.13 | 0.99 | 0.90 | 1.28 | 0.97 | 0.85 | 0.95 | 1.03 | 0.92 |
| 5.95 | 1.35 | 1.18 | 1.01 | 0.89 | 1.20 | 1.02 | 0.84 | 0.89 | 1.00 | 1.01 |

At 1450 K:

| r (Å) | B–B | B–O | B–Cu | B–Rb | O–O | O–Cu | O–Rb | Cu–Cu | Cu–Rb | Rb–Rb |
| --- | --- | --- | --- | --- | --- | --- | --- | --- | --- | --- |
| 1.15 | 0 | 0.29 | 0 | 0 | 0 | 0 | 0 | 0 | 0 | 0 |
| 1.25 | 0 | 6.92 | 0 | 0 | 0 | 0 | 0 | 0 | 0 | 0 |
| 1.35 | 0 | 24.87 | 0 | 0 | 0 | 0 | 0 | 0 | 0 | 0 |
| 1.45 | 0 | 17.11 | 0 | 0 | 0 | 0 | 0 | 0 | 0 | 0 |
| 1.55 | 0 | 3.91 | 0 | 0 | 0 | 0.01 | 0 | 0 | 0 | 0 |
| 1.65 | 0 | 0.55 | 0 | 0 | 0 | 0.78 | 0 | 0 | 0 | 0 |
| 1.75 | 0 | 0.08 | 0 | 0 | 0 | 4.18 | 0 | 0 | 0 | 0 |
| 1.85 | 0 | 0.03 | 0 | 0 | 0 | 6.61 | 0 | 0 | 0 | 0 |
| 1.95 | 0 | 0.01 | 0.02 | 0 | 0 | 4.54 | 0 | 0 | 0 | 0 |
| 2.05 | 0.05 | 0.01 | 0.05 | 0 | 0.02 | 2.30 | 0 | 0.02 | 0 | 0 |
| 2.15 | 0.11 | 0 | 0.19 | 0 | 0.24 | 1.02 | 0.01 | 0.19 | 0 | 0 |
| 2.25 | 0.20 | 0.02 | 0.51 | 0 | 1.49 | 0.55 | 0.06 | 0.57 | 0 | 0 |
| 2.35 | 0.75 | 0.01 | 1.07 | 0 | 3.72 | 0.46 | 0.25 | 1.18 | 0 | 0 |
| 2.45 | 1.16 | 0.03 | 1.86 | 0.01 | 3.84 | 0.41 | 0.67 | 1.71 | 0 | 0 |
| 2.55 | 1.11 | 0.04 | 2.57 | 0.02 | 1.86 | 0.44 | 1.20 | 1.96 | 0.05 | 0 |
| 2.65 | 1.12 | 0.07 | 3.20 | 0.15 | 0.46 | 0.50 | 1.73 | 2.13 | 0.10 | 0 |
| 2.75 | 0.51 | 0.11 | 3.24 | 0.31 | 0.14 | 0.54 | 1.95 | 1.98 | 0.23 | 0 |
| 2.85 | 0.18 | 0.14 | 3.27 | 0.65 | 0.12 | 0.60 | 2.04 | 1.89 | 0.42 | 0.02 |
| 2.95 | 0.07 | 0.20 | 2.80 | 1.12 | 0.18 | 0.69 | 1.91 | 1.72 | 0.72 | 0.10 |
| 3.05 | 0.02 | 0.26 | 2.10 | 1.56 | 0.22 | 0.78 | 1.69 | 1.53 | 0.93 | 0.15 |
| 3.15 | 0.05 | 0.26 | 1.50 | 1.99 | 0.30 | 0.80 | 1.52 | 1.33 | 1.21 | 0.27 |
| 3.25 | 0.07 | 0.30 | 0.92 | 2.13 | 0.38 | 0.87 | 1.41 | 1.28 | 1.37 | 0.45 |
| 3.35 | 0.08 | 0.31 | 0.58 | 2.33 | 0.52 | 0.91 | 1.31 | 1.20 | 1.51 | 0.57 |
| 3.45 | 0.08 | 0.38 | 0.42 | 2.40 | 0.73 | 0.97 | 1.20 | 1.04 | 1.59 | 0.64 |
| 3.55 | 0.14 | 0.48 | 0.41 | 2.45 | 1.11 | 0.98 | 1.13 | 1.02 | 1.60 | 0.82 |
| 3.65 | 0.10 | 0.47 | 0.38 | 2.02 | 1.32 | 1.08 | 1.08 | 0.95 | 1.59 | 0.99 |
| 3.75 | 0.15 | 0.52 | 0.41 | 2.04 | 1.21 | 1.15 | 1.06 | 0.84 | 1.57 | 1.03 |
| 3.85 | 0.21 | 0.56 | 0.46 | 1.97 | 1.03 | 1.28 | 1.02 | 0.84 | 1.46 | 1.13 |
| 3.95 | 0.29 | 0.68 | 0.48 | 1.70 | 0.90 | 1.37 | 1.03 | 0.75 | 1.37 | 1.15 |
| 4.05 | 0.35 | 0.78 | 0.53 | 1.63 | 0.84 | 1.35 | 1.04 | 0.78 | 1.25 | 1.14 |
| 4.15 | 0.44 | 0.95 | 0.58 | 1.44 | 0.83 | 1.26 | 1.06 | 0.79 | 1.20 | 1.24 |
| 4.25 | 0.46 | 1.09 | 0.61 | 1.25 | 0.85 | 1.12 | 1.04 | 0.81 | 1.21 | 1.29 |
| 4.35 | 0.60 | 1.20 | 0.73 | 1.12 | 0.90 | 1.00 | 1.09 | 0.88 | 1.14 | 1.24 |
| 4.45 | 0.63 | 1.28 | 0.77 | 1.00 | 0.90 | 0.94 | 1.13 | 0.89 | 1.06 | 1.22 |
| 4.55 | 0.77 | 1.34 | 0.85 | 0.87 | 0.92 | 0.86 | 1.15 | 0.91 | 0.96 | 1.12 |
| 4.65 | 0.86 | 1.30 | 0.87 | 0.83 | 0.97 | 0.83 | 1.16 | 1.01 | 0.93 | 1.25 |
| 4.75 | 1.11 | 1.26 | 0.96 | 0.76 | 0.96 | 0.84 | 1.12 | 1.01 | 0.95 | 1.21 |
| 4.85 | 1.23 | 1.19 | 0.97 | 0.79 | 0.98 | 0.81 | 1.10 | 1.07 | 0.94 | 1.03 |
| 4.95 | 1.40 | 1.15 | 1.03 | 0.72 | 0.98 | 0.84 | 1.09 | 1.07 | 0.92 | 1.08 |
| 5.05 | 1.45 | 1.05 | 1.05 | 0.72 | 0.99 | 0.88 | 0.98 | 1.07 | 0.87 | 1.01 |
| 5.15 | 1.53 | 1.05 | 1.04 | 0.74 | 1.07 | 0.88 | 0.97 | 1.11 | 0.88 | 0.96 |
| 5.25 | 1.67 | 1.06 | 1.05 | 0.79 | 1.10 | 0.89 | 0.94 | 1.07 | 0.92 | 1.00 |
| 5.35 | 1.75 | 1.02 | 1.05 | 0.75 | 1.10 | 0.89 | 0.92 | 1.09 | 0.92 | 0.89 |
| 5.45 | 1.65 | 1.04 | 1.00 | 0.83 | 1.14 | 0.92 | 0.88 | 1.07 | 0.97 | 0.91 |
| 5.55 | 1.57 | 1.08 | 1.02 | 0.84 | 1.15 | 0.93 | 0.88 | 1.01 | 0.98 | 0.92 |
| 5.65 | 1.57 | 1.08 | 1.02 | 0.84 | 1.18 | 0.95 | 0.83 | 1.02 | 1.03 | 0.94 |
| 5.75 | 1.49 | 1.11 | 0.97 | 0.89 | 1.20 | 0.97 | 0.86 | 0.97 | 1.03 | 1.03 |
| 5.85 | 1.36 | 1.10 | 0.97 | 0.84 | 1.19 | 0.98 | 0.86 | 0.93 | 1.03 | 0.96 |
| 5.95 | 1.23 | 1.12 | 0.98 | 0.84 | 1.15 | 0.99 | 0.91 | 0.90 | 1.06 | 1.07 |

At 1630 K:

| r (Å) | B–B | B–O | B–Cu | B–Rb | O–O | O–Cu | O–Rb | Cu–Cu | Cu–Rb | Rb–Rb |
| --- | --- | --- | --- | --- | --- | --- | --- | --- | --- | --- |
| 1.15 | 0 | 0.46 | 0 | 0 | 0 | 0 | 0 | 0 | 0 | 0 |
| 1.25 | 0 | 8.35 | 0 | 0 | 0 | 0 | 0 | 0 | 0 | 0 |
| 1.35 | 0 | 25.69 | 0 | 0 | 0 | 0 | 0 | 0 | 0 | 0 |
| 1.45 | 0 | 18.25 | 0 | 0 | 0 | 0 | 0 | 0 | 0 | 0 |
| 1.55 | 0 | 4.64 | 0 | 0 | 0 | 0.02 | 0 | 0 | 0 | 0 |
| 1.65 | 0.02 | 0.79 | 0 | 0 | 0 | 0.94 | 0 | 0 | 0 | 0 |
| 1.75 | 0 | 0.16 | 0 | 0 | 0 | 4.53 | 0 | 0 | 0 | 0 |
| 1.85 | 0.07 | 0.02 | 0.01 | 0 | 0 | 6.96 | 0 | 0 | 0 | 0 |
| 1.95 | 0.01 | 0.01 | 0.01 | 0 | 0 | 4.98 | 0 | 0 | 0 | 0 |
| 2.05 | 0.04 | 0 | 0.09 | 0 | 0.02 | 2.46 | 0 | 0.01 | 0 | 0 |
| 2.15 | 0.17 | 0.01 | 0.29 | 0 | 0.28 | 1.12 | 0.01 | 0.19 | 0 | 0 |
| 2.25 | 0.52 | 0.01 | 0.53 | 0 | 1.66 | 0.60 | 0.06 | 0.62 | 0 | 0 |
| 2.35 | 0.76 | 0.02 | 1.22 | 0 | 3.88 | 0.49 | 0.30 | 1.15 | 0.01 | 0 |
| 2.45 | 1.64 | 0.03 | 1.79 | 0 | 4.02 | 0.40 | 0.67 | 1.73 | 0.01 | 0 |
| 2.55 | 1.65 | 0.07 | 2.55 | 0.03 | 2.08 | 0.41 | 1.14 | 2.03 | 0.03 | 0 |
| 2.65 | 1.51 | 0.12 | 2.96 | 0.13 | 0.58 | 0.47 | 1.64 | 2.14 | 0.13 | 0 |
| 2.75 | 0.91 | 0.12 | 3.43 | 0.26 | 0.17 | 0.48 | 1.92 | 1.97 | 0.25 | 0.02 |
| 2.85 | 0.27 | 0.20 | 3.21 | 0.63 | 0.13 | 0.56 | 1.97 | 1.85 | 0.42 | 0.02 |
| 2.95 | 0.07 | 0.26 | 2.78 | 0.94 | 0.17 | 0.65 | 1.78 | 1.63 | 0.70 | 0.05 |
| 3.05 | 0.06 | 0.29 | 2.30 | 1.39 | 0.20 | 0.72 | 1.71 | 1.55 | 0.95 | 0.11 |
| 3.15 | 0.07 | 0.39 | 1.54 | 1.95 | 0.27 | 0.76 | 1.50 | 1.43 | 1.21 | 0.24 |
| 3.25 | 0.08 | 0.37 | 0.97 | 2.02 | 0.32 | 0.82 | 1.40 | 1.22 | 1.36 | 0.40 |
| 3.35 | 0.12 | 0.36 | 0.62 | 2.25 | 0.47 | 0.88 | 1.23 | 1.13 | 1.44 | 0.48 |
| 3.45 | 0.13 | 0.45 | 0.44 | 2.20 | 0.76 | 0.92 | 1.18 | 0.99 | 1.66 | 0.41 |
| 3.55 | 0.09 | 0.55 | 0.39 | 2.26 | 1.09 | 0.96 | 1.04 | 0.93 | 1.50 | 0.66 |
| 3.65 | 0.17 | 0.54 | 0.41 | 2.11 | 1.28 | 1.04 | 1.17 | 0.89 | 1.61 | 0.78 |
| 3.75 | 0.16 | 0.57 | 0.41 | 2.07 | 1.22 | 1.12 | 1.07 | 0.84 | 1.50 | 0.90 |
| 3.85 | 0.17 | 0.53 | 0.45 | 1.92 | 1.02 | 1.24 | 1.06 | 0.80 | 1.46 | 0.97 |
| 3.95 | 0.23 | 0.63 | 0.45 | 1.76 | 0.90 | 1.32 | 1.09 | 0.82 | 1.41 | 1.11 |
| 4.05 | 0.31 | 0.71 | 0.52 | 1.67 | 0.81 | 1.32 | 1.06 | 0.72 | 1.37 | 1.24 |
| 4.15 | 0.36 | 0.84 | 0.54 | 1.46 | 0.78 | 1.25 | 1.08 | 0.77 | 1.33 | 1.19 |
| 4.25 | 0.47 | 0.96 | 0.59 | 1.32 | 0.82 | 1.12 | 1.06 | 0.74 | 1.23 | 1.17 |
| 4.35 | 0.54 | 1.13 | 0.66 | 1.09 | 0.83 | 0.99 | 1.10 | 0.84 | 1.20 | 1.11 |
| 4.45 | 0.59 | 1.18 | 0.68 | 1.06 | 0.88 | 0.91 | 1.15 | 0.85 | 1.13 | 1.22 |
| 4.55 | 0.66 | 1.28 | 0.82 | 0.98 | 0.90 | 0.88 | 1.17 | 0.88 | 1.08 | 1.11 |
| 4.65 | 0.81 | 1.23 | 0.87 | 0.91 | 0.91 | 0.86 | 1.15 | 0.96 | 1.06 | 1.17 |
| 4.75 | 0.90 | 1.24 | 0.92 | 0.92 | 0.94 | 0.84 | 1.16 | 0.96 | 0.95 | 1.07 |
| 4.85 | 1.00 | 1.17 | 0.97 | 0.83 | 0.94 | 0.85 | 1.16 | 1.00 | 0.96 | 1.05 |
| 4.95 | 1.26 | 1.07 | 1.03 | 0.78 | 0.97 | 0.83 | 1.10 | 1.05 | 0.98 | 1.05 |
| 5.05 | 1.36 | 1.02 | 1.09 | 0.84 | 0.99 | 0.87 | 1.06 | 1.02 | 0.95 | 0.96 |
| 5.15 | 1.34 | 0.97 | 1.09 | 0.80 | 1.02 | 0.86 | 1.03 | 1.07 | 0.91 | 1.00 |
| 5.25 | 1.52 | 0.99 | 1.03 | 0.77 | 1.04 | 0.90 | 1.01 | 1.05 | 0.93 | 0.98 |
| 5.35 | 1.53 | 0.98 | 1.12 | 0.84 | 1.07 | 0.88 | 0.92 | 1.09 | 0.93 | 0.98 |
| 5.45 | 1.58 | 0.98 | 1.06 | 0.84 | 1.12 | 0.92 | 0.93 | 1.03 | 0.95 | 1.04 |
| 5.55 | 1.53 | 1.01 | 1.10 | 0.84 | 1.17 | 0.94 | 0.91 | 1.03 | 0.98 | 0.92 |
| 5.65 | 1.46 | 1.08 | 1.02 | 0.85 | 1.13 | 0.95 | 0.86 | 0.98 | 0.97 | 0.94 |
| 5.75 | 1.37 | 1.07 | 1.02 | 0.85 | 1.19 | 0.97 | 0.85 | 0.99 | 0.99 | 0.99 |
| 5.85 | 1.31 | 1.07 | 0.99 | 0.83 | 1.18 | 1.00 | 0.89 | 0.93 | 1.03 | 0.95 |
| 5.95 | 1.28 | 1.13 | 0.95 | 0.89 | 1.14 | 1.01 | 0.85 | 0.94 | 1.00 | 0.89 |

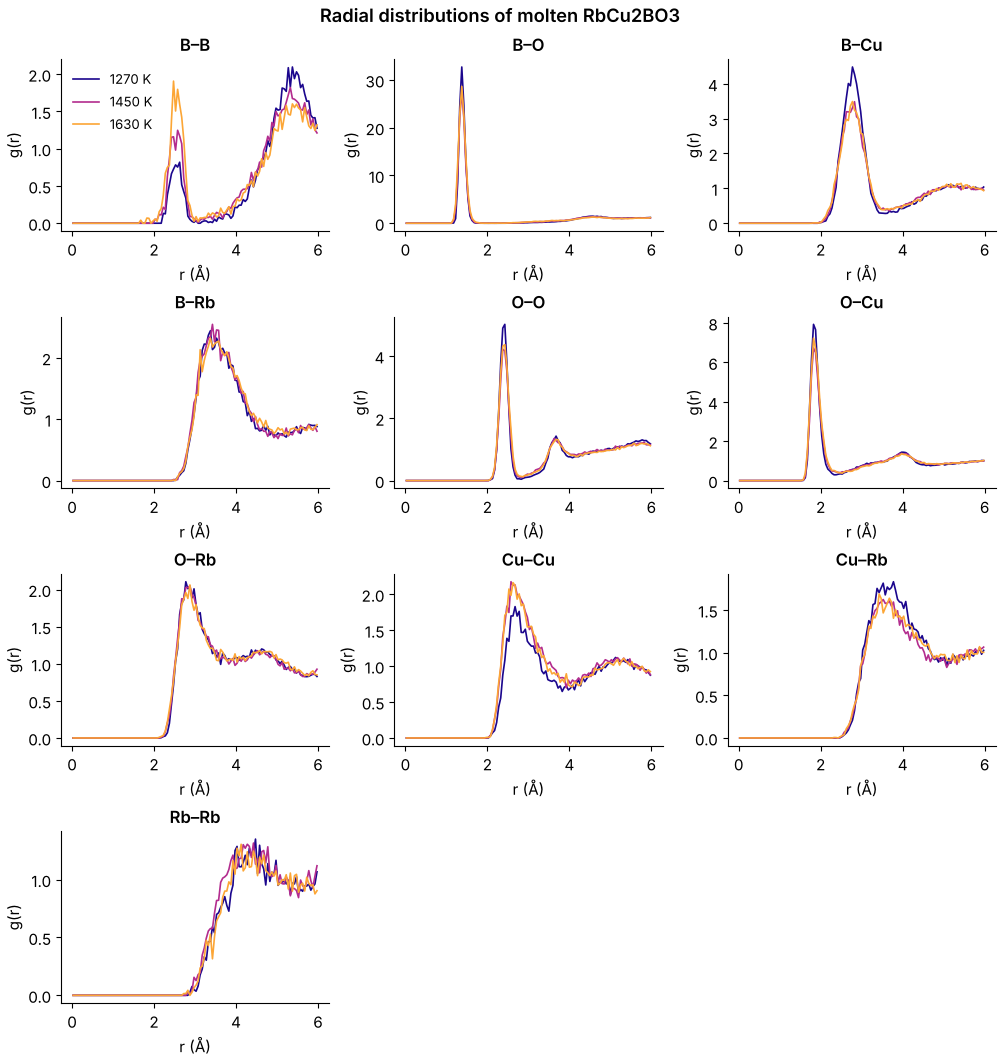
The radial distribution of each pair of elements in molten RbCu2BO3, at 1270, 1450 and 1630 K.

The number of neighbours is the integral of 4πr²ρ g(r) out to the minimum after the first peak, on the finer steps. A peak under 0.8 doesn't count, and a pair is left out unless g(r), smoothed, then falls to under 1 and under 0.6 of the peak within the range gathered.

| T (K) | Pair | Peak (Å) | Height | Minimum (Å) | Of the second round the first | Of the first round the second |
| --- | --- | --- | --- | --- | --- | --- |
| 1450 | B–B | 2.58 | 1.2 | 3.10 | 0.32 | 0.32 |
| 1630 | B–B | 2.48 | 1.9 | 3.10 | 0.43 | 0.43 |
| 1270 | B–O | 1.38 | 32.7 | 2.05 | 3.00 | 1.00 |
| 1450 | B–O | 1.38 | 27.4 | 2.15 | 2.93 | 0.98 |
| 1630 | B–O | 1.38 | 28.7 | 2.05 | 2.92 | 0.97 |
| 1270 | B–Cu | 2.78 | 4.5 | 3.55 | 3.99 | 1.99 |
| 1450 | B–Cu | 2.83 | 3.5 | 3.70 | 3.79 | 1.90 |
| 1630 | B–Cu | 2.78 | 3.5 | 3.60 | 3.45 | 1.72 |
| 1270 | B–Rb | 3.38 | 2.4 | 5.20 | 4.64 | 4.64 |
| 1450 | B–Rb | 3.43 | 2.5 | 5.05 | 4.58 | 4.58 |
| 1630 | B–Rb | 3.38 | 2.3 | 5.25 | 4.62 | 4.62 |
| 1270 | O–O | 2.43 | 5.0 | 2.85 | 2.02 | 2.02 |
| 1450 | O–O | 2.38 | 4.2 | 2.85 | 1.96 | 1.96 |
| 1630 | O–O | 2.43 | 4.4 | 2.90 | 1.95 | 1.95 |
| 1270 | O–Cu | 1.83 | 7.9 | 2.40 | 1.39 | 2.09 |
| 1450 | O–Cu | 1.83 | 6.7 | 2.50 | 1.45 | 2.18 |
| 1630 | O–Cu | 1.83 | 7.2 | 2.50 | 1.43 | 2.15 |
| 1270 | Cu–Cu | 2.68 | 1.8 | 3.85 | 3.05 | 3.05 |
| 1450 | Cu–Cu | 2.58 | 2.2 | 4.00 | 4.19 | 4.19 |
| 1630 | Cu–Cu | 2.62 | 2.2 | 4.10 | 3.99 | 3.99 |
| 1270 | Cu–Rb | 3.78 | 1.8 | 5.10 | 4.26 | 8.53 |
| 1450 | Cu–Rb | 3.53 | 1.6 | 5.10 | 3.99 | 7.99 |
| 1630 | Cu–Rb | 3.43 | 1.7 | 5.20 | 4.00 | 8.00 |

### Diffusion

The mean squared displacement of B, in Å²:

| Time (ps) | 1270 K | 1450 K | 1630 K |
| --- | --- | --- | --- |
| 0.1 | 0.22 | 0.28 | 0.32 |
| 0.2 | 0.44 | 0.56 | 0.67 |
| 0.3 | 0.65 | 0.81 | 1.00 |
| 0.4 | 0.82 | 1.02 | 1.29 |
| 0.7 | 1.15 | 1.49 | 1.98 |
| 1.2 | 1.44 | 2.01 | 2.77 |
| 1.9 | 1.64 | 2.63 | 3.70 |
| 3.1 | 2.06 | 3.67 | 5.09 |
| 5.0 | 2.60 | 5.19 | 7.29 |
| 7.5 | 3.38 | 6.92 | 10.08 |
| 10.0 | 4.11 | 8.68 | 12.51 |
| 12.5 | 5.00 | 10.78 | 15.37 |
| 15.0 | 5.35 | 12.39 | 17.98 |
| 17.5 | 6.43 | 14.06 | 20.24 |
| 20.0 | 6.38 | 15.73 | 22.93 |

The mean squared displacement of O, in Å²:

| Time (ps) | 1270 K | 1450 K | 1630 K |
| --- | --- | --- | --- |
| 0.1 | 0.44 | 0.53 | 0.60 |
| 0.2 | 0.83 | 1.00 | 1.17 |
| 0.3 | 1.19 | 1.41 | 1.68 |
| 0.4 | 1.44 | 1.71 | 2.09 |
| 0.7 | 1.94 | 2.39 | 3.00 |
| 1.2 | 2.41 | 3.17 | 4.05 |
| 1.9 | 2.81 | 4.02 | 5.27 |
| 3.1 | 3.50 | 5.39 | 6.98 |
| 5.0 | 4.38 | 7.25 | 9.46 |
| 7.5 | 5.48 | 9.28 | 12.32 |
| 10.0 | 6.51 | 11.24 | 14.90 |
| 12.5 | 7.58 | 13.47 | 17.65 |
| 15.0 | 8.17 | 15.11 | 20.36 |
| 17.5 | 9.43 | 16.73 | 22.60 |
| 20.0 | 9.53 | 18.53 | 25.49 |

The mean squared displacement of Cu, in Å²:

| Time (ps) | 1270 K | 1450 K | 1630 K |
| --- | --- | --- | --- |
| 0.1 | 0.32 | 0.37 | 0.40 |
| 0.2 | 0.67 | 0.80 | 0.88 |
| 0.3 | 0.91 | 1.09 | 1.23 |
| 0.4 | 1.13 | 1.36 | 1.56 |
| 0.7 | 1.56 | 1.98 | 2.32 |
| 1.2 | 1.98 | 2.70 | 3.25 |
| 1.9 | 2.40 | 3.54 | 4.41 |
| 3.1 | 3.13 | 4.93 | 6.26 |
| 5.0 | 4.19 | 6.83 | 9.13 |
| 7.5 | 5.59 | 9.19 | 12.67 |
| 10.0 | 6.89 | 11.50 | 15.96 |
| 12.5 | 8.36 | 14.23 | 19.33 |
| 15.0 | 9.31 | 16.43 | 22.91 |
| 17.5 | 10.79 | 18.49 | 26.35 |
| 20.0 | 11.68 | 20.68 | 29.72 |

The mean squared displacement of Rb, in Å²:

| Time (ps) | 1270 K | 1450 K | 1630 K |
| --- | --- | --- | --- |
| 0.1 | 0.31 | 0.36 | 0.40 |
| 0.2 | 0.89 | 1.02 | 1.16 |
| 0.3 | 1.39 | 1.60 | 1.90 |
| 0.4 | 1.78 | 2.05 | 2.54 |
| 0.7 | 2.60 | 3.07 | 4.05 |
| 1.2 | 3.62 | 4.47 | 6.05 |
| 1.9 | 4.90 | 6.18 | 8.66 |
| 3.1 | 7.08 | 9.00 | 13.12 |
| 5.0 | 10.45 | 13.63 | 20.11 |
| 7.5 | 15.07 | 19.63 | 29.33 |
| 10.0 | 19.61 | 25.09 | 38.48 |
| 12.5 | 24.37 | 30.64 | 49.16 |
| 15.0 | 28.31 | 35.68 | 60.08 |
| 17.5 | 33.24 | 41.42 | 70.16 |
| 20.0 | 37.10 | 47.14 | 82.03 |

D is a sixth of the slope between a tenth and four tenths of the run, with an error from resampling the atoms. The table has it in 10⁻⁵ cm²/s, which is a tenth of an Å²/ps.

| Element | 1270 K | 1450 K | 1630 K |
| --- | --- | --- | --- |
| B | 0.44 ± 0.04 | 1.18 ± 0.21 | 1.73 ± 0.21 |
| O | 0.60 ± 0.04 | 1.25 ± 0.12 | 1.76 ± 0.13 |
| Cu | 0.84 ± 0.06 | 1.55 ± 0.15 | 2.29 ± 0.26 |
| Rb | 2.98 ± 0.41 | 3.68 ± 0.55 | 6.88 ± 0.71 |

### Ionic conductivity

If the ions moved independently with their nominal charges, σ would be Σ N q² D / (V kT), which is 16.02 S/cm when q is in e, D in Å²/ps, V in Å³ and kT in eV. At 1270 K that is 16.02 × (32 × 3² × 0.0445 + 96 × 2² × 0.0596 + 64 × 1² × 0.0840 + 32 × 1² × 0.2976)/(4367 × 0.1094) = 1.70 S/cm. Ions that are bound in a complex move together and carry less. So the second value uses the growth of the squared total dipole, Σ q r, between 1 and 3 ps, in the place of 6 t Σ N q² D. Its error is from five blocks.

| T (K) | Independent (S/cm) | Dipole's growth over 6 t V (e²/Å ps) | Together (S/cm) |
| --- | --- | --- | --- |
| 1270 | 1.70 ± 0.08 | 3.69e-3 ± 2.83e-4 | 0.54 ± 0.04 |
| 1450 | 3.12 ± 0.24 | 6.47e-3 ± 7.29e-4 | 0.83 ± 0.09 |
| 1630 | 3.78 ± 0.21 | 8.34e-3 ± 2.15e-3 | 0.95 ± 0.25 |

### Viscosity

The viscosity is V/kT times the integral of a shear stress's correlation with itself. Five independent shear stresses were followed, each in two halves of the run, and the error is the standard error of those ten. The table has the integral in mPa s against its upper limit.

| Limit (ps) | 1270 K | 1450 K | 1630 K |
| --- | --- | --- | --- |
| 0.2 | 1.11 ± 0.09 | 1.09 ± 0.10 | 1.04 ± 0.08 |
| 0.4 | 1.63 ± 0.19 | 1.49 ± 0.18 | 1.47 ± 0.17 |
| 0.6 | 2.10 ± 0.28 | 1.81 ± 0.23 | 1.87 ± 0.23 |
| 0.8 | 2.51 ± 0.39 | 2.13 ± 0.28 | 2.19 ± 0.29 |
| 1.0 | 2.89 ± 0.49 | 2.36 ± 0.34 | 2.49 ± 0.35 |
| 1.2 | 3.21 ± 0.60 | 2.54 ± 0.39 | 2.76 ± 0.42 |
| 1.4 | 3.50 ± 0.71 | 2.72 ± 0.44 | 3.08 ± 0.46 |
| 1.6 | 3.75 ± 0.82 | 2.84 ± 0.49 | 3.29 ± 0.51 |
| 1.8 | 3.99 ± 0.94 | 2.96 ± 0.51 | 3.46 ± 0.58 |
| 2.0 | 4.21 ± 1.03 | 3.11 ± 0.54 | 3.67 ± 0.62 |
| 2.2 | 4.47 ± 1.14 | 3.23 ± 0.57 | 3.85 ± 0.66 |
| 2.4 | 4.69 ± 1.25 | 3.35 ± 0.60 | 4.04 ± 0.70 |
| 2.6 | 4.90 ± 1.37 | 3.50 ± 0.62 | 4.21 ± 0.75 |
| 2.8 | 5.18 ± 1.48 | 3.56 ± 0.62 | 4.30 ± 0.78 |
| 3.0 | 5.46 ± 1.60 | 3.66 ± 0.62 | 4.36 ± 0.81 |
| 3.2 | 5.74 ± 1.72 | 3.72 ± 0.64 | 4.37 ± 0.86 |
| 3.4 | 6.03 ± 1.83 | 3.70 ± 0.64 | 4.39 ± 0.92 |
| 3.6 | 6.33 ± 1.93 | 3.84 ± 0.64 | 4.48 ± 0.95 |
| 3.8 | 6.62 ± 2.03 | 3.93 ± 0.64 | 4.55 ± 0.99 |
| 4.0 | 6.87 ± 2.14 | 4.05 ± 0.67 | 4.60 ± 1.02 |

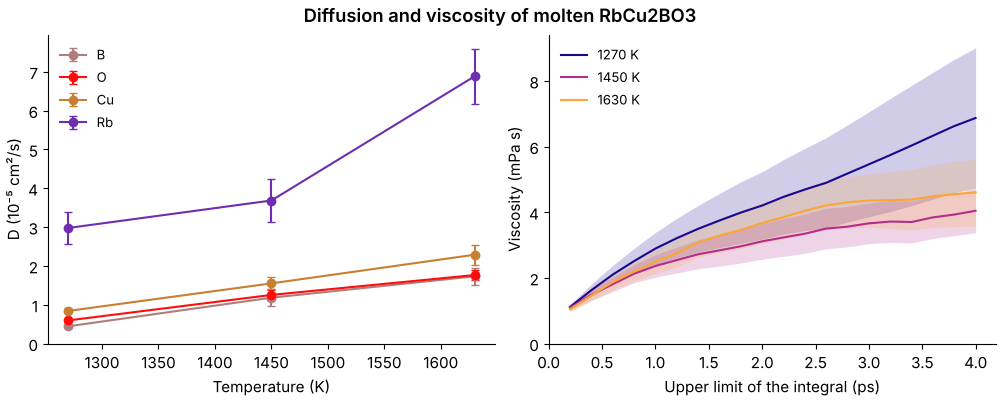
Each element's diffusion coefficient in molten RbCu2BO3 against temperature (left), and the Green–Kubo integral of its shear stress with its standard error (right). Its noise grows with the limit, so a viscosity is read from the first stretch that rises by under 15%, if there is one, and leaves out any later drift.

Noise grows with the limit, so the value taken is the mean over the first stretch, from 0.6, 1, 1.4 or 2 ps to twice that, in which the integral rises by under 15%. Half that stretch's change is added to its error in quadrature. Failing such a stretch the last is used, and gives only a lower limit if the rise is larger than the error. At 1270 K it is over 5.50 ± 2.08 mPa s, from 2 to 4 ps. At 1450 K it is over 3.60 ± 0.77 mPa s, from 2 to 4 ps. At 1630 K it is 4.26 ± 0.95 mPa s, from 2 to 4 ps.

## Surface energies, cleavage and equilibrium shape of RbCu₂BO₃, polymorph S13

### Set-up

The slabs are cut from polymorph S13, as DFT relaxed it. Miller indices refer to the conventional P2_1/c cell with a = 7.965, b = 6.221 and c = 11.076 Å, α = 90.0°, β = 122.3° and γ = 90.0°.

A face's energy γ is what it costs to make a unit of its area, found from a slab with two faces: γ = (E_slab − N e_crystal)/2A, where the slab has N atoms and A is the area of one side. It sets which faces a crystal shows, where it cleaves, and how much small particles or thin films pay for their surface.

The many faces and cuts are ranked first in PET-MAD, an open machine-learned potential trained on r²SCAN, with the D3 dispersion correction added. The faces tried are the lattice's densest planes and those whose planes of atoms lie furthest apart. Each is cut between every two planes of atoms, through a plane whose atoms can be shared between the two sides, and along the path that breaks the weakest bonds, which needn't be flat. Every slab has the crystal's own composition. The lowest cuts are relaxed with their middle held, first in their own symmetry and then after a random shake of 0.1 Å.

### The ranking in PET-MAD

| Face | Spacing of lattice planes (Å) | Widest empty space between planes of atoms (Å) | Faces of its kind, with their opposites |
| --- | --- | --- | --- |
| (001) | 9.36 | 1.03 | 2 |
| (1 0 −1) | 7.78 | 0.92 | 2 |
| (100) | 6.73 | 2.26 | 2 |
| (010) | 6.22 | 0.60 | 2 |
| (1 0 −2) | 5.44 | 0.73 | 2 |
| (011) | 5.18 | 0.63 | 4 |
| (1 1 −1) | 4.86 | 0.41 | 4 |
| (110) | 4.57 | 0.85 | 4 |
| (101) | 4.45 | 0.38 | 2 |
| (1 1 −2) | 4.09 | 0.36 | 4 |
| (102) | 3.13 | 1.04 | 2 |

For the cuts that were relaxed the program returned the following, with energies in J/m². Each relaxation has at most 90 steps, and a shake is kept only if it gains over 0.02 J/m² and 4%. A result is rejected if an atom moves over 3 Å, atoms come too close, the slab swells by 2.4 Å or its surface energy falls below −0.03 J/m², which may also drop a real reconstruction. Broken bonds are counted for one surface cell, whose area is given. A bond's cutoff is put in the widest gap among that pair's distances in the crystal, between 1.15 and 1.4 times the shortest, which gives 1.73 Å for B–O, 2.29 Å for Cu–O and 3.68 Å for Rb–O.

| Face | Atoms | Area (Å²) | Like sides | Broken bonds | Largest move (Å) | As cut | Relaxed | Shaken |
| --- | --- | --- | --- | --- | --- | --- | --- | --- |
| (100) | 56 | 68.9 | yes | 8 Rb–O | 0.10 | 0.252 | 0.244 | 0.244 |
| (101) | 84 | 104.2 | yes | 10 Rb–O, 2 Cu–O | 2.30 | 0.720 | 0.523 | 0.523 |
| (101) | 84 | 104.2 | yes | 2 Cu–O, 10 Rb–O | 1.52 | 0.695 | 0.534 | 0.534 |
| (001) | 56 | 49.5 | yes | 2 Cu–O, 2 Rb–O | 2.53 | 1.147 | 0.615 | 0.615 |
| (102) | 84 | 147.9 | yes | 4 Cu–O, 12 Rb–O | 2.10 | 0.895 | 0.626 | 0.626 |
| (102) | 84 | 147.9 | yes | 4 Cu–O, 12 Rb–O | 1.39 | 0.864 | 0.633 | 0.633 |
| (010) | 112 | 149.1 | no | 4 Cu–O, 16 Rb–O | 2.16 | 0.940 | 0.651 | 0.651 |
| (010) | 56 | 74.5 | no | 2 Cu–O, 8 Rb–O | 2.16 | 0.940 | 0.651 | 0.651 |
| (101) | 84 | 104.2 | no | 1 B–O, 8 Rb–O, 3 Cu–O | 1.82 | 1.237 | 0.705 (cut to 40 steps, as more were rejected) | rejected |
| (110) | 112 | 203.0 | no | 4 Cu–O, 24 Rb–O | 1.72 | 0.867 | 0.722 | 0.722 |
| (110) | 56 | 101.5 | no | 2 Cu–O, 12 Rb–O | 1.72 | 0.867 | 0.722 | rejected |
| (102) | 84 | 147.9 | no | 4 Cu–O, 12 Rb–O | 2.10 | 0.901 | 0.725 | 0.725 |
| (110) | 112 | 203.0 | yes | 4 Cu–O, 24 Rb–O | 1.88 | 0.881 | 0.741 | 0.741 |
| (101) | 84 | 104.2 | no | 1 B–O, 2 Cu–O, 10 Rb–O | 2.45 | 1.058 | 0.748 | rejected |
| (001) | 56 | 49.5 | yes | 2 Cu–O, 2 Rb–O | 1.36 | 1.154 | 0.762 | 0.762 |
| (010) | 56 | 74.5 | yes | 8 Rb–O, 2 B–O | 0.82 | 1.218 | 0.773 | 0.773 |
| (102) | 84 | 147.9 | no | 4 Cu–O, 12 Rb–O | 2.00 | 0.907 | 0.779 | 0.779 |
| (010) | 56 | 74.5 | no | 2 Cu–O, 8 Rb–O | 1.26 | 0.978 | 0.780 | 0.780 |
| (011) | 56 | 89.5 | no | 4 Cu–O, 10 Rb–O | 2.10 | 1.283 | 0.875 | 0.816 |
| (1 1 −1) | 112 | 190.8 | yes | 4 Cu–O, 4 B–O, 20 Rb–O | 1.48 | 1.414 | 0.819 | 0.819 |
| (110) | 56 | 101.5 | no | 14 Rb–O, 2 Cu–O | 0.59 | 0.930 | 0.826 (cut to 15 steps, as more were rejected) | rejected |
| (001) | 56 | 49.5 | no | 1 B–O, 6 Rb–O, 1 Cu–O | 2.09 | 1.752 | 0.839 | 0.839 |
| (011) | 56 | 89.5 | no | 12 Rb–O, 4 Cu–O | 1.80 | 1.294 | 0.841 | 0.842 |
| (101) | 84 | 104.2 | yes | 2 Cu–O, 16 Rb–O | 1.55 | 1.095 | 0.847 (cut to 40 steps, as more were rejected) | rejected |
| (011) | 112 | 179.0 | no | 3 B–O, 20 Rb–O, 3 Cu–O | 1.79 | 1.312 | 0.848 | 0.848 |
| (102) | 84 | 147.9 | no | 12 Rb–O, 1 B–O, 4 Cu–O | 2.49 | 1.124 | 0.852 | 0.844 |
| (1 1 −1) | 112 | 190.8 | no | 4 Cu–O, 24 Rb–O, 2 B–O | 2.14 | 1.360 | 0.861 | 0.861 |
| (1 1 −1) | 56 | 95.4 | no | 2 Cu–O, 12 Rb–O, 1 B–O | 2.14 | 1.360 | 0.861 | 0.861 |
| (001) | 56 | 49.5 | no | 2 Rb–O, 2 Cu–O | 1.33 | 1.228 | 0.868 | 0.867 |
| (011) | 56 | 89.5 | no | 11 Rb–O, 4 Cu–O | 2.48 | 1.345 | 0.958 | 0.873 |
| (110) | 56 | 101.5 | no | 13 Rb–O, 2 Cu–O | 0.97 | 1.027 | 0.874 | 0.874 |
| (1 1 −2) | 84 | 113.2 | no | 6 Cu–O, 8 Rb–O | 3.00 | 1.488 | 1.007 | 0.896 |
| (1 1 −2) | 84 | 113.2 | no | 6 Cu–O, 8 Rb–O | 2.59 | 1.526 | 1.070 | 0.901 |
| (101) | 84 | 104.2 | yes | 10 Rb–O, 2 Cu–O, 2 B–O | 2.56 | 1.378 | 0.916 | rejected |
| (102) | 84 | 147.9 | yes | 4 Cu–O, 18 Rb–O | 2.76 | 1.163 | 0.922 (cut to 40 steps, as more were rejected) | rejected |
| (001) | 56 | 49.5 | no | 4 Rb–O, 1 B–O, 2 Cu–O | 2.25 | 1.691 | 0.942 | 0.942 |
| (1 1 −1) | 56 | 95.4 | no | 4 Cu–O, 12 Rb–O | 1.95 | 1.263 | 0.949 | 0.949 |
| (011) | 56 | 89.5 | no | 1 B–O, 2 Cu–O, 10 Rb–O | 1.96 | 1.278 | 0.952 | 0.952 |
| (011) | 112 | 179.0 | no | 19 Rb–O, 4 Cu–O, 2 B–O | 0.99 | 1.284 | 0.982 | 0.982 |
| (1 0 −2) | 56 | 85.2 | no | 4 Rb–O, 2 B–O, 4 Cu–O | 0.97 | 1.830 | 1.015 | 1.015 |
| (1 1 −2) | 168 | 226.4 | no | 12 Cu–O, 16 Rb–O | 2.65 | 1.530 | 1.022 | 1.022 |
| (1 1 −2) | 84 | 113.2 | no | 1 B–O, 4 Cu–O, 10 Rb–O | 1.66 | 1.502 | 1.024 | 1.024 |
| (1 1 −2) | 84 | 113.2 | no | 6 Cu–O, 8 Rb–O | 2.80 | 1.531 | 1.025 | 1.025 |
| (1 0 −1) | 56 | 59.6 | no | 4 Cu–O, 4 Rb–O | 2.71 | 1.797 | 1.034 | 1.034 |
| (1 0 −1) | 56 | 59.6 | no | 4 Cu–O, 4 Rb–O | 2.56 | 1.796 | 1.076 | 1.076 |
| (1 1 −1) | 56 | 95.4 | no | 4 Cu–O, 11 Rb–O | 1.41 | 1.310 | 1.083 | 1.083 |
| (100) | 56 | 68.9 | yes | 4 Cu–O, 4 Rb–O | 2.61 | 1.544 | 1.108 | 1.108 |
| (1 0 −2) | 56 | 85.2 | yes | 8 Cu–O | 1.80 | 2.091 | 1.136 | 1.135 |
| (1 0 −1) | 56 | 59.6 | no | 2 Cu–O, 11 Rb–O | 1.51 | 1.522 | 1.230 | 1.229 |
| (1 0 −2) | 56 | 85.2 | yes | 8 Cu–O | 1.77 | 1.952 | 1.240 | 1.240 |
| (1 0 −2) | 56 | 85.2 | no | 8 Cu–O | 2.04 | 1.933 | 1.240 | 1.240 |
| (1 0 −1) | 56 | 59.6 | yes | 2 B–O, 6 Rb–O | 0.76 | 1.794 | 1.244 | 1.244 |
| (1 0 −1) | 56 | 59.6 | no | 3 Cu–O, 4 Rb–O, 1 B–O | 1.90 | 1.953 | 1.278 | 1.278 |
| (011) | 112 | 179.0 | yes | 8 Cu–O, 4 B–O, 12 Rb–O | 1.77 | 2.220 | 1.284 | rejected |
| (1 0 −2) | 56 | 85.2 | yes | 4 Cu–O, 12 Rb–O | 0.76 | 1.515 | 1.297 | 1.297 |
| (100) | 56 | 68.9 | yes | 4 Cu–O, 4 Rb–O | 0.86 | 1.554 | 1.299 (cut to 15 steps, as more were rejected) | rejected |
| (1 0 −2) | 56 | 85.2 | no | 2 B–O, 2 Cu–O, 8 Rb–O | 0.74 | 1.858 | 1.473 | 1.472 |
| (1 0 −1) | 56 | 59.6 | yes | 6 Rb–O, 4 B–O | 0.70 | 2.725 | 2.360 | 2.360 |

A face's best cut is its lowest, though a tie within 5% goes to one with like sides, and then to the one with fewest atoms.

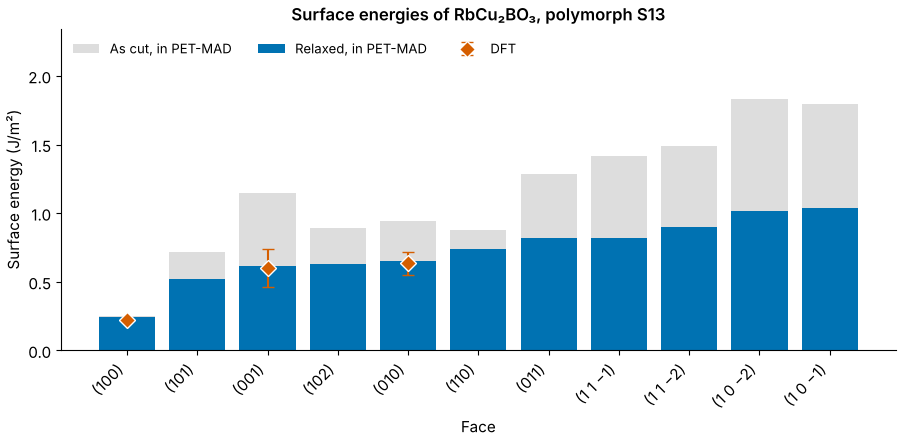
The energy of each face's best cut, before and after relaxing in PET-MAD, and in DFT for the faces that were run there, with their numerical errors where those are larger than the markers.

### The equilibrium shape

By Wulff's construction, the shape of least surface energy for its volume has each face at a distance from the centre in proportion to its γ. A face whose plane lies outside the others' doesn't appear. Where a slab's sides differ, both get their mean energy.

| Face | γ (J/m²) | Share of the area |
| --- | --- | --- |
| (100) | 0.244 | 57% |
| (101) | 0.523 | none |
| (001) | 0.615 | 19% |
| (102) | 0.626 | none |
| (010) | 0.651 | 17% |
| (110) | 0.741 | none |
| (011) | 0.816 | 3% |
| (1 1 −1) | 0.819 | 2% |
| (1 1 −2) | 0.896 | 4% |
| (1 0 −2) | 1.015 | none |
| (1 0 −1) | 1.034 | none |

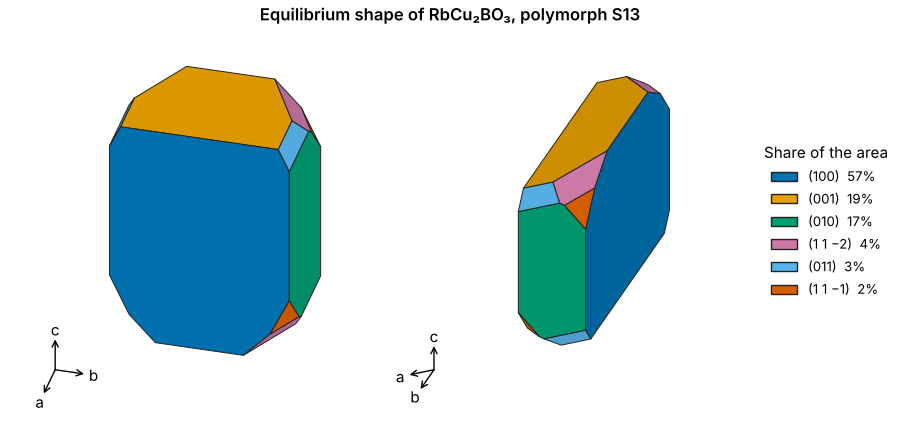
The equilibrium shape by Wulff's construction from PET-MAD's surface energies, seen from two directions. Faces that symmetry makes equal share a colour with their opposites, and the arrows are the cell's edges.

The mean over the area is Σ share × γ = 0.430 J/m², and the faces' spread about it is 51% of that. With the distances in units of γ, the shape has an area of 6.238 and a volume of 0.8935, so its shape factor A/V^(2/3) is 6.72, against (36π)^(1/3) = 4.84 for a sphere. The crystal has 16.56 Å³ an atom, so a particle whose volume is that of a cube of side L has a surface energy per atom of 26.82 meV/Å² × 6.72 × 16.56 Å³/L, which is 60 meV for 5 nm, 15 meV for 20 nm and 3 meV for 100 nm.

### Slabs in DFT

The faces (100), (001) and (010) are calculated in r²SCAN+rVV10, in VASP with a 600 eV cutoff. Each run starts from PET-MAD's slab. After each DFT point, the next geometry is the least of PET-MAD's energy with its slope corrected to DFT's forces, within 0.2 Å.

#### The (100) face

The slab has 56 atoms in 2 repeats of the crystal, and as cut is 11.2 Å thick between its outermost atoms, with 15.9 Å of vacuum. Its surface cell is 6.221 by 11.076 Å at 90.0°, with an area of 68.90 Å², and its k-mesh is 3×2×1. The cut breaks 8 Rb–O bonds in each surface cell. For speed the projectors are applied in real space, here and in the crystal's run. A symmetry turns one side into the other, so the slab has no dipole. The 24 atoms nearest the middle are held.

The crystal itself is calculated first, in a cell with the same surface vectors and a 3×2×3 mesh, so that errors of the mesh cancel. VASP printed:

```
  FREE ENERGIE OF THE ION-ELECTRON SYSTEM (eV)
  ---------------------------------------------------
  free  energy   TOTEN  =      -288.80315051 eV

  energy  without entropy=     -288.80315051  energy(sigma->0) =     -288.80315051

 POSITION                                       TOTAL-FORCE (eV/Angst)
 -----------------------------------------------------------------------------------
      1.61253      4.60366      1.94984         0.004854      0.011117      0.000533
      4.72289     13.71395      4.77977         0.004854     -0.011117     -0.000533
      1.49783     10.14145      1.94984        -0.004854      0.011117      0.000533
      4.60819      8.17615      4.77977        -0.004854     -0.011117     -0.000533
      3.76360     12.66749      4.95268        -0.008828      0.005570      0.000903
      0.65324      5.65012      1.77692        -0.008828     -0.005570     -0.000903
      2.62817      4.71418      2.84148         0.009469      0.021176      0.005058
      4.79732      9.24291      5.59767         0.000888      0.024891      0.008161
      5.73853      2.52784      3.88812         0.009469     -0.021176     -0.005058
      1.68697      9.07469      1.13193         0.000888     -0.024891     -0.008161
      3.59255      8.06563      3.88812        -0.009469     -0.021176     -0.005058
      0.48219     10.25197      2.84148        -0.009469      0.021176      0.005058
      2.45712     11.18791      1.77692         0.008828     -0.005570     -0.000903
      4.53375      3.70512      5.59767        -0.000888      0.024891      0.008161
      5.56748      7.12969      4.95268         0.008828      0.005570      0.000903
      1.42339      3.53689      1.13193        -0.000888     -0.024891     -0.008161
      0.00000     11.92770      3.36480         0.000000      0.000000      0.000000
      3.11036     11.92770      3.36480         0.000000      0.000000      0.000000
      4.36297     10.94356      5.22238         0.005839     -0.008018      0.010386
      1.25261      7.37405      1.50722         0.005839      0.008018     -0.010386
      0.00000      6.38990      3.36480         0.000000      0.000000      0.000000
      3.11036      6.38990      3.36480         0.000000      0.000000      0.000000
      4.96811      5.40576      5.22238        -0.005839     -0.008018      0.010386
      1.85775      1.83625      1.50722        -0.005839      0.008018     -0.010386
      4.52802      9.16811      1.36794        -0.003486      0.000829     -0.007142
      1.41766      9.14949      5.36166        -0.003486     -0.000829      0.007142
      4.80306      3.63031      1.36794         0.003486      0.000829     -0.007142
      1.69270      3.61170      5.36166         0.003486     -0.000829      0.007142
 -----------------------------------------------------------------------------------
    total drift:                               -0.000005      0.001177      0.001938
```

Its 28 atoms have −288.8032 eV, or −10.31440 eV each, and its largest force is 0.026 eV/Å. Those leftover forces are taken off the slab's, and the work that they do is added back to its energy, so that only the face moves the atoms.

The slab's point 1:

```
       N       E                     dE             d eps       ncg     rms          rms(c)
DAV:   1    -0.576297803056E+03   -0.57630E+03   -0.10810E+01  2970   0.252E+01    0.334E+01
DAV:   2    -0.576271132418E+03    0.26671E-01   -0.47793E+00  2745   0.146E+01    0.206E+01
DAV:   3    -0.575981384098E+03    0.28975E+00   -0.13743E+00  3165   0.661E+00    0.608E+00
DAV:   4    -0.575940221088E+03    0.41163E-01   -0.24404E-01  3090   0.425E+00    0.488E+00
DAV:   5    -0.575916850943E+03    0.23370E-01   -0.90005E-02  3825   0.111E+00    0.389E+00
DAV:   6    -0.575945001001E+03   -0.28150E-01   -0.15073E-02  3105   0.670E-01    0.488E+00
DAV:   7    -0.575718156366E+03    0.22684E+00   -0.20734E-01  3570   0.376E+00    0.606E+00
DAV:   8    -0.575696914842E+03    0.21242E-01   -0.18490E-01  3540   0.190E+00    0.467E+00
DAV:   9    -0.575699300106E+03   -0.23853E-02   -0.48170E-02  2730   0.100E+00    0.453E+00
DAV:  10    -0.575699736923E+03   -0.43682E-03   -0.43310E-03  4065   0.209E-01    0.392E+00
DAV:  11    -0.575700898850E+03   -0.11619E-02   -0.66443E-04  3390   0.309E-01    0.472E+00
DAV:  12    -0.575701850193E+03   -0.95134E-03   -0.30643E-04  3225   0.639E-02    0.449E+00
DAV:  13    -0.575707891662E+03   -0.60415E-02   -0.85760E-02  3375   0.196E+00    0.175E+01
DAV:  14    -0.575714899789E+03   -0.70081E-02   -0.22465E-02  3795   0.648E-01    0.180E+01
DAV:  15    -0.575713668495E+03    0.12313E-02   -0.61081E-03  3240   0.553E-01    0.158E+01
DAV:  16    -0.575716288364E+03   -0.26199E-02   -0.12441E-02  3090   0.827E-01    0.128E+01
DAV:  17    -0.575715856943E+03    0.43142E-03   -0.11164E-02  3570   0.630E-01    0.107E+01
DAV:  18    -0.575705095559E+03    0.10761E-01   -0.99937E-03  3525   0.972E-01    0.847E+00
DAV:  19    -0.575709540455E+03   -0.44449E-02   -0.14258E-02  3465   0.106E+00    0.872E+00
DAV:  20    -0.575716291969E+03   -0.67515E-02   -0.58883E-03  3255   0.424E-01    0.101E+01
DAV:  21    -0.575715067256E+03    0.12247E-02   -0.52232E-04  3060   0.994E-02    0.999E+00
DAV:  22    -0.575713036827E+03    0.20304E-02   -0.41369E-04  3555   0.184E-01    0.919E+00
DAV:  23    -0.575710383226E+03    0.26536E-02   -0.20068E-03  3405   0.205E-01    0.752E+00
DAV:  24    -0.575709236247E+03    0.11470E-02   -0.64442E-04  3495   0.138E-01    0.647E+00
DAV:  25    -0.575708264913E+03    0.97133E-03   -0.82184E-04  3600   0.142E-01    0.545E+00
DAV:  26    -0.575705378160E+03    0.28868E-02   -0.10843E-02  3585   0.631E-01    0.159E+00
DAV:  27    -0.575706646199E+03   -0.12680E-02   -0.88300E-03  3870   0.352E-01    0.530E-01
DAV:  28    -0.575707735545E+03   -0.10893E-02   -0.10486E-03  3105   0.126E-01    0.171E+00
DAV:  29    -0.575708685075E+03   -0.94953E-03   -0.33831E-04  3600   0.785E-02    0.189E+00
DAV:  30    -0.575711131725E+03   -0.24467E-02   -0.35270E-03  2700   0.285E-01    0.147E+00
DAV:  31    -0.575711481823E+03   -0.35010E-03   -0.10253E-03  3615   0.115E-01    0.602E-01
DAV:  32    -0.575711744685E+03   -0.26286E-03   -0.27467E-04  3225   0.983E-02    0.580E-01
DAV:  33    -0.575712015795E+03   -0.27111E-03   -0.34165E-04  3210   0.124E-01    0.407E-01
DAV:  34    -0.575712123078E+03   -0.10728E-03   -0.50094E-04  3720   0.110E-01    0.467E-01
DAV:  35    -0.575712091594E+03    0.31484E-04   -0.77620E-05  2400   0.662E-02    0.431E-01
DAV:  36    -0.575712096397E+03   -0.48029E-05   -0.10535E-04  2445   0.374E-02
   1 F= -.57571210E+03 E0= -.57571210E+03  d E =-.959723E-11

  FREE ENERGIE OF THE ION-ELECTRON SYSTEM (eV)
  ---------------------------------------------------
  free  energy   TOTEN  =      -575.71209640 eV

  energy  without entropy=     -575.71209640  energy(sigma->0) =     -575.71209640

 POSITION                                       TOTAL-FORCE (eV/Angst)
 -----------------------------------------------------------------------------------
      1.55958      4.61311      8.72350        -0.006969      0.033319      0.066904
      1.55078     10.15091      8.72350         0.006969      0.033319      0.066904
      4.72289      2.63836     11.59784         0.012829     -0.056126     -0.001414
      4.60819      8.17615     11.59784        -0.012829     -0.056126     -0.001414
      1.61253      8.86359     15.49751         0.012829      0.056126      0.001414
      1.49783      3.32580     15.49751        -0.012829      0.056126      0.001414
      4.66994      6.88884     18.37184        -0.006969     -0.033319     -0.066904
      4.66114      1.35104     18.37184         0.006969     -0.033319     -0.066904
      1.32650      3.51934      7.96503        -0.012876     -0.050682     -0.061577
      1.78386      9.05713      7.96503         0.012876     -0.050682     -0.061577
      0.59741      5.66589      8.58914         0.008221     -0.025723     -0.063621
      2.51295      0.12810      8.58914        -0.008221     -0.025723     -0.063621
      2.61743      4.74122      9.57515         0.001326      0.039570     -0.017700
      0.49293     10.27901      9.57515        -0.001326      0.039570     -0.017700
      5.73853      2.52784     10.70619        -0.034575     -0.010999     -0.044169
      3.59255      8.06563     10.70619         0.034575     -0.010999     -0.044169
      3.76360      1.59190     11.77075         0.037928      0.059022      0.082500
      5.56748      7.12969     11.77075        -0.037928      0.059022      0.082500
      4.53375      3.70512     12.41574        -0.006564      0.023480      0.008602
      4.79732      9.24291     12.41574         0.006564      0.023480      0.008602
      1.42339      7.79683     14.67960        -0.006564     -0.023480     -0.008602
      1.68697      2.25904     14.67960         0.006564     -0.023480     -0.008602
      0.65324      9.91005     15.32460         0.037928     -0.059022     -0.082500
      2.45712      4.37226     15.32460        -0.037928     -0.059022     -0.082500
      2.62817      8.97412     16.38915        -0.034575      0.010999      0.044169
      0.48219      3.43632     16.38915         0.034575      0.010999      0.044169
      5.72778      6.76073     17.52019         0.001326     -0.039570      0.017700
      3.60329      1.22294     17.52019        -0.001326     -0.039570      0.017700
      3.70777      5.83606     18.50620         0.008221      0.025723      0.063621
      5.62331      0.29827     18.50620        -0.008221      0.025723      0.063621
      4.89422      2.44482     19.13032         0.012876      0.050682      0.061577
      4.43686      7.98262     19.13032        -0.012876      0.050682      0.061577
      1.25970      7.38162      8.34415         0.015140     -0.033492      0.037193
      1.85066      1.84383      8.34415        -0.015140     -0.033492      0.037193
      0.00825      0.86345     10.14393        -0.003750      0.002854      0.020687
      3.12475      0.85711     10.18340         0.008513      0.002238     -0.005692
      6.20633      6.39491     10.18340        -0.008513      0.002238     -0.005692
      3.10211      6.40124     10.14393         0.003750      0.002854      0.020687
      4.36297     10.94356     12.04045         0.014399     -0.015528      0.019667
      4.96811      5.40576     12.04045        -0.014399     -0.015528      0.019667
      1.25261      0.55840     15.05489         0.014399      0.015528     -0.019667
      1.85775      6.09619     15.05489        -0.014399      0.015528     -0.019667
      6.21247      5.10071     16.95141         0.003750     -0.002854     -0.020687
      3.09597      5.10704     16.91194        -0.008513     -0.002238      0.005692
      0.01439     10.64484     16.91194         0.008513     -0.002238      0.005692
      3.11861     10.63850     16.95141        -0.003750     -0.002854     -0.020687
      4.37006      4.12033     18.75119         0.015140      0.033492     -0.037193
      4.96102      9.65812     18.75119        -0.015140      0.033492     -0.037193
      4.56117      9.17536      8.18275         0.004572      0.004915      0.051766
      4.76991      3.63756      8.18275        -0.004572      0.004915      0.051766
      1.41766      9.14949     12.17973        -0.015988      0.020629     -0.060476
      1.69270      3.61170     12.17973         0.015988      0.020629     -0.060476
      4.52802      2.35246     14.91561        -0.015988     -0.020629      0.060476
      4.80306      7.89025     14.91561         0.015988     -0.020629      0.060476
      1.45081      2.32659     18.91259         0.004572     -0.004915     -0.051766
      1.65955      7.86439     18.91259        -0.004572     -0.004915     -0.051766
 -----------------------------------------------------------------------------------
    total drift:                               -0.000000     -0.002451      0.000137
```

The slab's point 2, which is its lowest:

```
       N       E                     dE             d eps       ncg     rms          rms(c)
DAV:   1    -0.575173193653E+03   -0.57517E+03   -0.13799E+02  2220   0.344E+01    0.345E+00
DAV:   2    -0.575709037785E+03   -0.53584E+00   -0.40127E+00  2940   0.777E+00    0.138E+00
DAV:   3    -0.575718897755E+03   -0.98600E-02   -0.12595E-01  3120   0.141E+00    0.678E-01
DAV:   4    -0.575718587193E+03    0.31056E-03   -0.15901E-02  3435   0.538E-01    0.628E-01
DAV:   5    -0.575718740309E+03   -0.15312E-03   -0.42781E-03  3615   0.241E-01    0.613E-01
DAV:   6    -0.575718947702E+03   -0.20739E-03   -0.75416E-04  3375   0.112E-01    0.487E-01
DAV:   7    -0.575719525653E+03   -0.57795E-03   -0.31171E-03  2295   0.177E-01    0.276E-01
DAV:   8    -0.575719682103E+03   -0.15645E-03   -0.18232E-03  3330   0.126E-01    0.208E-01
DAV:   9    -0.575719657573E+03    0.24530E-04   -0.22337E-04  2805   0.499E-02    0.264E-01
DAV:  10    -0.575719655438E+03    0.21350E-05   -0.16961E-05  1800   0.197E-02
   1 F= -.57571966E+03 E0= -.57571966E+03  d E =-.379101E-19

  FREE ENERGIE OF THE ION-ELECTRON SYSTEM (eV)
  ---------------------------------------------------
  free  energy   TOTEN  =      -575.71965544 eV

  energy  without entropy=     -575.71965544  energy(sigma->0) =     -575.71965544

 POSITION                                       TOTAL-FORCE (eV/Angst)
 -----------------------------------------------------------------------------------
      1.54281      4.60438      8.73297         0.000172      0.004273     -0.001979
      1.56755     10.14217      8.73297        -0.000172      0.004273     -0.001979
      4.72289      2.63836     11.59784         0.013015     -0.072108      0.022932
      4.60819      8.17615     11.59784        -0.013015     -0.072108      0.022932
      1.61253      8.86359     15.49751         0.013015      0.072108     -0.022932
      1.49783      3.32580     15.49751        -0.013015      0.072108     -0.022932
      4.65317      6.89758     18.36237         0.000172     -0.004273      0.001979
      4.67791      1.35978     18.36237        -0.000172     -0.004273      0.001979
      1.31220      3.50536      7.97981        -0.009779     -0.041742      0.027947
      1.79816      9.04315      7.97981         0.009779     -0.041742      0.027947
      0.58563      5.65817      8.58169        -0.019291     -0.011164     -0.008811
      2.52473      0.12038      8.58169         0.019291     -0.011164     -0.008811
      2.59743      4.74129      9.58750        -0.007162      0.018909      0.016328
      0.51293     10.27909      9.58750         0.007162      0.018909      0.016328
      5.73853      2.52784     10.70619        -0.028486     -0.024917     -0.025634
      3.59255      8.06563     10.70619         0.028486     -0.024917     -0.025634
      3.76360      1.59190     11.77075         0.042010      0.052363      0.061710
      5.56748      7.12969     11.77075        -0.042010      0.052363      0.061710
      4.53375      3.70512     12.41574        -0.008969      0.029605      0.003775
      4.79732      9.24291     12.41574         0.008969      0.029605      0.003775
      1.42339      7.79683     14.67960        -0.008969     -0.029605     -0.003775
      1.68697      2.25904     14.67960         0.008969     -0.029605     -0.003775
      0.65324      9.91005     15.32460         0.042010     -0.052363     -0.061710
      2.45712      4.37226     15.32460        -0.042010     -0.052363     -0.061710
      2.62817      8.97412     16.38915        -0.028486      0.024917      0.025634
      0.48219      3.43632     16.38915         0.028486      0.024917      0.025634
      5.70779      6.76066     17.50784        -0.007162     -0.018909     -0.016328
      3.62329      1.22286     17.50784         0.007162     -0.018909     -0.016328
      3.69599      5.84378     18.51365        -0.019291      0.011164      0.008811
      5.63509      0.30599     18.51365         0.019291      0.011164      0.008811
      4.90852      2.45880     19.11553         0.009779      0.041742     -0.027947
      4.42255      7.99659     19.11553        -0.009779      0.041742     -0.027947
      1.26804      7.36876      8.35834         0.006282      0.019388     -0.021929
      1.84232      1.83097      8.35834        -0.006282      0.019388     -0.021929
      0.01914      0.86266     10.15319        -0.002831      0.000815     -0.012048
      3.13640      0.85305     10.17796        -0.006213      0.003054     -0.001494
      6.19468      6.39084     10.17796         0.006213      0.003054     -0.001494
      3.09122      6.40046     10.15319         0.002831      0.000815     -0.012048
      4.36297     10.94356     12.04045         0.020245     -0.014729      0.022347
      4.96811      5.40576     12.04045        -0.020245     -0.014729      0.022347
      1.25261      0.55840     15.05489         0.020245      0.014729     -0.022347
      1.85775      6.09619     15.05489        -0.020245      0.014729     -0.022347
      6.20157      5.10150     16.94215         0.002831     -0.000815      0.012048
      3.08432      5.11111     16.91738         0.006213     -0.003054      0.001494
      0.02604     10.64890     16.91738        -0.006213     -0.003054      0.001494
      3.12950     10.63929     16.94215        -0.002831     -0.000815      0.012048
      4.37839      4.13319     18.73700         0.006282     -0.019388      0.021929
      4.95268      9.67098     18.73700        -0.006282     -0.019388      0.021929
      4.57708      9.17338      8.22115        -0.001119     -0.000426      0.005213
      4.75400      3.63559      8.22115         0.001119     -0.000426      0.005213
      1.41766      9.14949     12.17973        -0.013377      0.017233     -0.057263
      1.69270      3.61170     12.17973         0.013377      0.017233     -0.057263
      4.52802      2.35246     14.91561        -0.013377     -0.017233      0.057263
      4.80306      7.89025     14.91561         0.013377     -0.017233      0.057263
      1.46672      2.32857     18.87419        -0.001119      0.000426     -0.005213
      1.64364      7.86636     18.87419         0.001119      0.000426     -0.005213
 -----------------------------------------------------------------------------------
    total drift:                               -0.000000     -0.000610      0.000469
```

For each point the relaxation's driver returned the following. Its force is the largest on a free atom, after the crystal's are taken off.

| Point | Energy (eV) | Work added back (eV) | Largest force (eV/Å) | Surface energy (J/m²) | Expected further fall (J/m²) | Electronic cycles |
| --- | --- | --- | --- | --- | --- | --- |
| 1 | −575.7121 | 0.0020 | 0.071 | 0.2205 | 0.0011 | 36 |
| 2 | −575.7197 | 0.0002 | 0.041 | 0.2194 | 0.0004 | 10 |

At the lowest point, γ = (E_slab + W − N e_crystal)/2A = (−575.7197 + (0.0002) − 56 × (−10.31440))/(2 × 68.90) = 0.01369 eV/Å², or 0.219 J/m². PET-MAD gave 0.244. The largest force on a held atom is 0.09 eV/Å. The relaxation ends here, since a further step is expected to gain under 0.004 J/m².

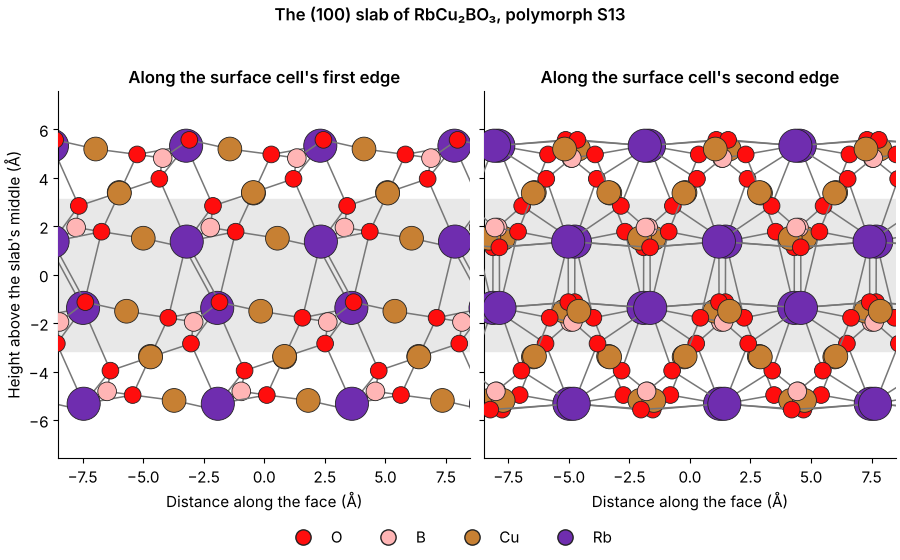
The (100) slab at its lowest point in DFT, seen edge on from two directions, with vacuum above and below. The grey band spans the atoms that were held where the crystal has them.

To test the thickness, the same cut is relaxed in PET-MAD with more repeats and a deeper skin of free atoms, in the cut's own symmetry. It returned:

| Atoms | Thickness (Å) | Energy (eV) | Crystal's energy per atom (eV) | γ (J/m²) |
| --- | --- | --- | --- | --- |
| 56 | 11.20 | −356.0768 | −6.395942 | 0.2437 |
| 84 | 17.92 | −535.1807 | −6.395942 | 0.2417 |
| 112 | 24.65 | −714.2679 | −6.395942 | 0.2416 |

To test the mesh, the first point is run again on 4×3×1, with the crystal on 4×3×4. The crystal's energy and then the slab's:

```
  FREE ENERGIE OF THE ION-ELECTRON SYSTEM (eV)
  ---------------------------------------------------
  free  energy   TOTEN  =      -288.80325399 eV

  energy  without entropy=     -288.80325399  energy(sigma->0) =     -288.80325399

  FREE ENERGIE OF THE ION-ELECTRON SYSTEM (eV)
  ---------------------------------------------------
  free  energy   TOTEN  =      -575.71333820 eV

  energy  without entropy=     -575.71333820  energy(sigma->0) =     -575.71333820
```

With 0.0009 eV of work added back, they give 0.2202 J/m² against 0.2205, a change of −0.0003.

Once relaxed it has O, Rb and Cu outermost. The atom that moved most is O 32, by 0.12 Å. The atoms are numbered in the order of VASP's output. In the table x and y lie in the face and z is the height above the slab's middle, all in Å. The move is from the atom's place in the crystal, and a positive outward move is away from the middle. Neighbours are counted out to the bonds' cutoffs.

| Atom | x | y | z | Move | Outward | Neighbours in the crystal, as cut and relaxed |
| --- | --- | --- | --- | --- | --- | --- |
| B 1 | 1.543 | 4.604 | −4.815 | 0.078 | +0.035 | 3, 3, 3 |
| B 2 | 1.568 | 10.142 | −4.815 | 0.078 | +0.035 | 3, 3, 3 |
| B 3 | 4.723 | 2.638 | −1.950 | held |  | 3, 3, 3 |
| B 4 | 4.608 | 8.176 | −1.950 | held |  | 3, 3, 3 |
| B 5 | 1.613 | 8.864 | 1.950 | held |  | 3, 3, 3 |
| B 6 | 1.498 | 3.326 | 1.950 | held |  | 3, 3, 3 |
| B 7 | 4.653 | 6.898 | 4.815 | 0.078 | +0.035 | 3, 3, 3 |
| B 8 | 4.678 | 1.360 | 4.815 | 0.078 | +0.035 | 3, 3, 3 |
| O 9 | 1.312 | 3.505 | −5.568 | 0.119 | −0.030 | 5, 4, 4 |
| O 10 | 1.798 | 9.043 | −5.568 | 0.119 | −0.030 | 5, 4, 4 |
| O 11 | 0.586 | 5.658 | −4.966 | 0.069 | +0.013 | 5, 4, 4 |
| O 12 | 2.525 | 0.120 | −4.966 | 0.069 | +0.013 | 5, 4, 4 |
| O 13 | 2.597 | 4.741 | −3.960 | 0.083 | +0.072 | 4, 4, 4 |
| O 14 | 0.513 | 10.279 | −3.960 | 0.083 | +0.072 | 4, 4, 4 |
| O 15 | 5.739 | 2.528 | −2.841 | held |  | 4, 4, 4 |
| O 16 | 3.593 | 8.066 | −2.841 | held |  | 4, 4, 4 |
| O 17 | 3.764 | 1.592 | −1.777 | held |  | 5, 5, 5 |
| O 18 | 5.567 | 7.130 | −1.777 | held |  | 5, 5, 5 |
| O 19 | 4.534 | 3.705 | −1.132 | held |  | 5, 5, 5 |
| O 20 | 4.797 | 9.243 | −1.132 | held |  | 5, 5, 5 |
| O 21 | 1.423 | 7.797 | 1.132 | held |  | 5, 5, 5 |
| O 22 | 1.687 | 2.259 | 1.132 | held |  | 5, 5, 5 |
| O 23 | 0.653 | 9.910 | 1.777 | held |  | 5, 5, 5 |
| O 24 | 2.457 | 4.372 | 1.777 | held |  | 5, 5, 5 |
| O 25 | 2.628 | 8.974 | 2.841 | held |  | 4, 4, 4 |
| O 26 | 0.482 | 3.436 | 2.841 | held |  | 4, 4, 4 |
| O 27 | 5.708 | 6.761 | 3.960 | 0.083 | +0.072 | 4, 4, 4 |
| O 28 | 3.623 | 1.223 | 3.960 | 0.083 | +0.072 | 4, 4, 4 |
| O 29 | 3.696 | 5.844 | 4.966 | 0.069 | +0.013 | 5, 4, 4 |
| O 30 | 5.635 | 0.306 | 4.966 | 0.069 | +0.013 | 5, 4, 4 |
| O 31 | 4.909 | 2.459 | 5.568 | 0.119 | −0.030 | 5, 4, 4 |
| O 32 | 4.423 | 7.997 | 5.568 | 0.119 | −0.030 | 5, 4, 4 |
| Cu 33 | 1.268 | 7.369 | −5.189 | 0.037 | −0.033 | 2, 2, 2 |
| Cu 34 | 1.842 | 1.831 | −5.189 | 0.037 | −0.033 | 2, 2, 2 |
| Cu 35 | 0.019 | 0.863 | −3.394 | 0.037 | +0.030 | 2, 2, 2 |
| Cu 36 | 3.136 | 0.853 | −3.370 | 0.027 | +0.005 | 2, 2, 2 |
| Cu 37 | −0.026 | 6.391 | −3.370 | 0.027 | +0.005 | 2, 2, 2 |
| Cu 38 | 3.091 | 6.400 | −3.394 | 0.037 | +0.030 | 2, 2, 2 |
| Cu 39 | 4.363 | 10.944 | −1.507 | held |  | 2, 2, 2 |
| Cu 40 | 4.968 | 5.406 | −1.507 | held |  | 2, 2, 2 |
| Cu 41 | 1.253 | 0.558 | 1.507 | held |  | 2, 2, 2 |
| Cu 42 | 1.858 | 6.096 | 1.507 | held |  | 2, 2, 2 |
| Cu 43 | −0.019 | 5.101 | 3.394 | 0.037 | +0.030 | 2, 2, 2 |
| Cu 44 | 3.084 | 5.111 | 3.370 | 0.027 | +0.005 | 2, 2, 2 |
| Cu 45 | 0.026 | 10.649 | 3.370 | 0.027 | +0.005 | 2, 2, 2 |
| Cu 46 | 3.130 | 10.639 | 3.394 | 0.037 | +0.030 | 2, 2, 2 |
| Cu 47 | 4.378 | 4.133 | 5.189 | 0.037 | −0.033 | 2, 2, 2 |
| Cu 48 | 4.953 | 9.671 | 5.189 | 0.037 | −0.033 | 2, 2, 2 |
| Rb 49 | 4.577 | 9.173 | −5.327 | 0.061 | −0.035 | 7, 5, 5 |
| Rb 50 | 4.754 | 3.636 | −5.327 | 0.061 | −0.035 | 7, 5, 5 |
| Rb 51 | 1.418 | 9.149 | −1.368 | held |  | 7, 7, 7 |
| Rb 52 | 1.693 | 3.612 | −1.368 | held |  | 7, 7, 7 |
| Rb 53 | 4.528 | 2.352 | 1.368 | held |  | 7, 7, 7 |
| Rb 54 | 4.803 | 7.890 | 1.368 | held |  | 7, 7, 7 |
| Rb 55 | 1.467 | 2.329 | 5.327 | 0.061 | −0.035 | 7, 5, 5 |
| Rb 56 | 1.644 | 7.866 | 5.327 | 0.061 | −0.035 | 7, 5, 5 |

These are the cut slab's bonds that have an atom within 2 Å of the outermost ones, with the same pairs of atoms after relaxing.

| Bond | Count | Mean and range as cut (Å) | Relaxed (Å) |
| --- | --- | --- | --- |
| B–O | 12 | 1.381 (1.36 to 1.43) | 1.383 (1.35 to 1.43) |
| Cu–O | 16 | 1.833 (1.79 to 1.87) | 1.833 (1.80 to 1.86) |
| Rb–O | 24 | 2.969 (2.84 to 3.39) | 2.966 (2.78 to 3.45) |

The surface stress f is the face's pull on the crystal along it. VASP printed these stresses for the slab's lowest point and then for the crystal, where a negative one is tension. x and y are those of the coordinates above, in which the surface cell's edges are (6.221, 0.000) and (0.000, 11.076) Å.

```
  Direction    XX          YY          ZZ          XY          YZ          ZX
  in kB      -3.29442    -3.58497    -2.25230     0.00000     0.13878     0.00000

  Direction    XX          YY          ZZ          XY          YZ          ZX
  in kB      -5.17250    -5.01300    -4.79804     0.00000    -0.09269     0.00000
```

With the slab's cell of 1866.8 Å³, and the 927.3 Å³ that its atoms fill in the crystal, f = −0.01 (σ_slab V_slab − σ_crystal V_crystal)/2A in N/m. So f_xx = −0.01 × (−3.294 × 1866.8 − (−5.173) × 927.3)/(2 × 68.90) = 0.10 N/m, and likewise f_yy = 0.15 and f_xy = 0.00. Its principal values are 0.10 and 0.15 N/m. A positive value means that the face would shrink, and each is the mean of the slab's two sides.

At point 1, one step from the lowest, the slab's stress was:

```
  Direction    XX          YY          ZZ          XY          YZ          ZX
  in kB      -4.41792    -4.40080    -3.21428     0.00000     0.67793     0.00000
```

That step changes a principal value by at most 0.15 N/m.

At the starting geometry the slab's stress and the crystal's on the finer mesh were:

```
  Direction    XX          YY          ZZ          XY          YZ          ZX
  in kB      -3.51377    -3.53194    -2.23384     0.00000     0.68023     0.00000

  Direction    XX          YY          ZZ          XY          YZ          ZX
  in kB      -7.34371    -7.70355    -7.23748     0.00000     0.02196     0.00000
```

There f_xx, f_yy and f_xy are 0.25, 0.26 and 0.00 N/m on the usual mesh, and −0.02, −0.04 and 0.00 on the finer. The largest change of a principal value is 0.29 N/m.

The error bar of this face's principal stresses, in N/m, is 0.152 for the last step and 0.290 for the mesh, which combine as √(0.152² + 0.290²) = 0.327. It leaves out the thickness and the held atoms.

By Tersoff and Hamann's rule, an STM's current follows the density of the states between the Fermi level and the bias, at the tip. The tip is set to follow the density that those states have on average 2.5 Å above the outermost atom, or 8 times their largest near 5 Å if that is more. From VASP's partial densities the program returned:

| States | Window on the slab's zero (eV) | Levels in it | Density followed (e/Å³) | Lowest and highest tip (Å) | Corrugation (Å) |
| --- | --- | --- | --- | --- | --- |
| filled | −1.63 to −1.12 | 32 | 4.37e−05 | 0.17 and 3.12 | at least 2.95 |
| empty | 1.03 to 1.54 | 6 | 2.71e−04 | 1.60 and 2.69 | at least 1.09 |

The tip is kept between −2.0 and 5 Å. An image that rests on few levels depends on the k-mesh. A crystal with a gap would have to be doped, or be a thin film on a conductor, to be imaged.

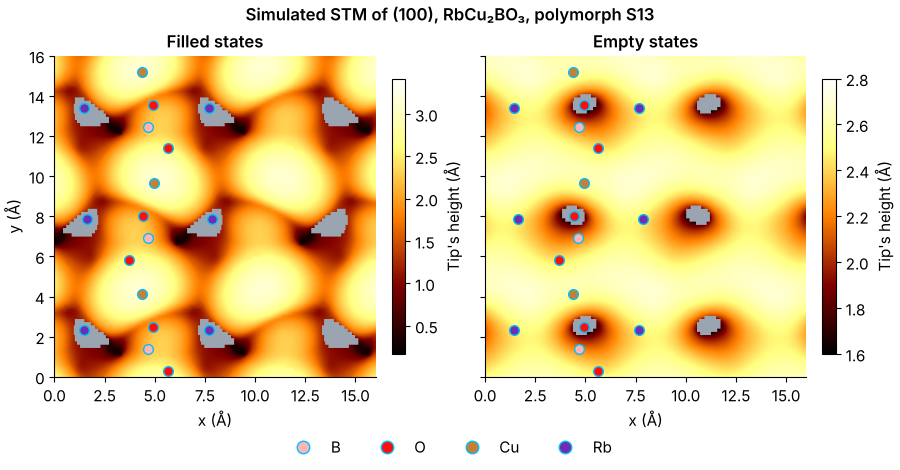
The (100) slab's upper side in a simulated constant-current STM, from its filled and empty states within 0.5 eV of the gap. Heights are from the outermost atom, and the atoms within 1.2 Å of that are marked in the left half. In the grey areas the tip came within 1.5 Å of an atom, or within 0.15 Å of its lowest allowed height, before it reached that current, and gaps of under about 1 Å between such areas are grey too.

#### The (001) face

The slab has 56 atoms in 2 repeats of the crystal, and as cut is 19.7 Å thick between its outermost atoms, with 15.9 Å of vacuum. Its surface cell is 6.221 by 7.965 Å at 90.0°, with an area of 49.55 Å², and its k-mesh is 3×3×1. The cut breaks 2 Cu–O bonds and 2 Rb–O bonds in each surface cell. For speed the projectors are applied in real space, here and in the crystal's run. A symmetry turns one side into the other, so the slab has no dipole. The 28 atoms nearest the middle are held.

The crystal itself is calculated first, in a cell with the same surface vectors and a 3×3×2 mesh, so that errors of the mesh cancel. VASP printed:

```
  FREE ENERGIE OF THE ION-ELECTRON SYSTEM (eV)
  ---------------------------------------------------
  free  energy   TOTEN  =      -288.80403958 eV

  energy  without entropy=     -288.80403958  energy(sigma->0) =     -288.80403958

 POSITION                                       TOTAL-FORCE (eV/Angst)
 -----------------------------------------------------------------------------------
      1.61253      3.87204      3.09202        -0.001445      0.008332     -0.010835
      4.72289      5.21201      6.26620        -0.001445     -0.008332      0.010835
      1.49783      8.87468      7.77113         0.001445      0.008332     -0.010835
      4.60819      8.17395      1.58709         0.001445     -0.008332      0.010835
      3.76360      4.79839      7.24288        -0.008611      0.003390     -0.004571
      0.65324      4.28565      2.11534        -0.008611     -0.003390      0.004571
      2.62817      4.68454      3.47554         0.010774      0.015107     -0.015301
      4.79732      1.47101      1.12320         0.001251      0.021001     -0.016814
      5.73853      4.39950      5.88268         0.010774     -0.015107      0.015301
      1.68697      7.61303      8.23501         0.001251     -0.021001      0.016814
      3.59255      7.36144      1.20357        -0.010774     -0.015107      0.015301
      0.48219      9.68718      8.15465        -0.010774      0.015107     -0.015301
      2.45712      9.28829      6.79445         0.008611     -0.003390      0.004571
      4.53375      6.47365      5.80231        -0.001251      0.021001     -0.016814
      5.56748      7.76034      2.56377         0.008611      0.003390     -0.004571
      1.42339      2.61039      3.55591        -0.001251     -0.021001      0.016814
      0.00000      3.06105      7.01866         0.000000      0.000000      0.000000
      3.11036      3.06105      7.01866        -0.000000      0.000000      0.000000
      4.36297      4.10422      8.84375         0.002373      0.002387      0.013185
      1.25261      4.97983      0.51447         0.002373     -0.002387     -0.013185
      0.00000      6.02299      2.33955        -0.000000      0.000000      0.000000
      3.11036      6.02299      2.33955         0.000000     -0.000000      0.000000
      4.96811      7.06616      4.16464        -0.002373      0.002387      0.013185
      1.85775      2.01788      5.19358        -0.002373     -0.002387     -0.013185
      4.52802      7.86241      8.28231        -0.003248     -0.005297     -0.004080
      1.41766      1.22163      1.07590        -0.003248      0.005297      0.004080
      4.80306      2.85977      3.60320         0.003248     -0.005297     -0.004080
      1.69270      6.22427      5.75501         0.003248      0.005297      0.004080
 -----------------------------------------------------------------------------------
    total drift:                                0.000470      0.001233     -0.001112
```

Its 28 atoms have −288.8040 eV, or −10.31443 eV each, and its largest force is 0.027 eV/Å. Those leftover forces are taken off the slab's, and the work that they do is added back to its energy, so that only the face moves the atoms.

The slab's point 1:

```
       N       E                     dE             d eps       ncg     rms          rms(c)
DAV:   1    -0.574228764785E+03   -0.57423E+03   -0.11504E+01  2835   0.165E+01    0.422E+01
DAV:   2    -0.574054858280E+03    0.17391E+00   -0.20274E+00  3075   0.855E+00    0.232E+01
DAV:   3    -0.573960811043E+03    0.94047E-01   -0.74283E-01  3120   0.372E+00    0.126E+01
DAV:   4    -0.573964774335E+03   -0.39633E-02   -0.11778E-01  3210   0.255E+00    0.949E+00
DAV:   5    -0.573967245807E+03   -0.24715E-02   -0.25962E-02  4110   0.459E-01    0.102E+01
DAV:   6    -0.573961510024E+03    0.57358E-02   -0.29882E-03  3795   0.324E-01    0.801E+00
DAV:   7    -0.573901035935E+03    0.60474E-01   -0.84552E-02  3690   0.227E+00    0.401E+00
DAV:   8    -0.573894016303E+03    0.70196E-02   -0.41765E-02  3585   0.777E-01    0.357E+00
DAV:   9    -0.573890976668E+03    0.30396E-02   -0.56473E-03  3105   0.405E-01    0.295E+00
DAV:  10    -0.573888069567E+03    0.29071E-02   -0.16824E-03  2940   0.376E-01    0.285E+00
DAV:  11    -0.573886289285E+03    0.17803E-02   -0.46461E-03  3225   0.430E-01    0.252E+00
DAV:  12    -0.573885468426E+03    0.82086E-03   -0.32064E-03  3705   0.318E-01    0.245E+00
DAV:  13    -0.573885552650E+03   -0.84224E-04   -0.13886E-03  3000   0.153E-01    0.246E+00
DAV:  14    -0.573886129702E+03   -0.57705E-03   -0.43286E-04  3285   0.170E-01    0.211E+00
DAV:  15    -0.573886974007E+03   -0.84430E-03   -0.17599E-03  3255   0.379E-01    0.144E+00
DAV:  16    -0.573887425532E+03   -0.45152E-03   -0.15753E-03  3765   0.165E-01    0.130E+00
DAV:  17    -0.573887419835E+03    0.56973E-05   -0.27033E-04  2910   0.665E-02    0.130E+00
DAV:  18    -0.573887526161E+03   -0.10633E-03   -0.30888E-05  1875   0.300E-02    0.128E+00
DAV:  19    -0.573888414428E+03   -0.88827E-03   -0.10992E-03  3105   0.173E-01    0.586E-01
DAV:  20    -0.573888996981E+03   -0.58255E-03   -0.63592E-04  3525   0.988E-02    0.481E-01
DAV:  21    -0.573889153138E+03   -0.15616E-03   -0.16109E-04  3150   0.472E-02    0.428E-01
DAV:  22    -0.573889297031E+03   -0.14389E-03   -0.33605E-05  1995   0.290E-02    0.383E-01
DAV:  23    -0.573889517878E+03   -0.22085E-03   -0.84063E-05  2460   0.522E-02    0.220E-01
DAV:  24    -0.573889576497E+03   -0.58619E-04   -0.50322E-05  2130   0.254E-02    0.196E-01
DAV:  25    -0.573889665644E+03   -0.89146E-04   -0.13859E-05  1575   0.218E-02    0.176E-01
DAV:  26    -0.573889873134E+03   -0.20749E-03   -0.99645E-05  2370   0.353E-02    0.746E-02
DAV:  27    -0.573889892072E+03   -0.18937E-04   -0.16756E-05  1905   0.208E-02    0.571E-02
DAV:  28    -0.573889907521E+03   -0.15449E-04   -0.74421E-06  1590   0.144E-02
   1 F= -.57388991E+03 E0= -.57388991E+03  d E =-.449551E-23

  FREE ENERGIE OF THE ION-ELECTRON SYSTEM (eV)
  ---------------------------------------------------
  free  energy   TOTEN  =      -573.88990752 eV

  energy  without entropy=     -573.88990752  energy(sigma->0) =     -573.88990752

 POSITION                                       TOTAL-FORCE (eV/Angst)
 -----------------------------------------------------------------------------------
      5.15350      3.20123     10.14059         0.087711      0.020245      0.011123
      1.74578      6.55162     11.37503        -0.099795      0.246994     -0.097545
      4.60819      0.20936     14.73066        -0.128159      0.149134     -0.098705
      1.61253      3.87204     16.23560        -0.014396      0.027841      0.001680
      4.72289      5.21201     19.40977        -0.014396     -0.027841     -0.001680
      1.49783      0.91009     20.91470        -0.128159     -0.149134      0.098705
      4.85614      2.53242     24.27034        -0.099795     -0.246994      0.097545
      2.04314      5.88281     25.50477         0.087711     -0.020245     -0.011123
      4.91250      4.44848      9.64914        -0.059144     -0.036587     -0.019754
      0.11338      2.55980     10.01969        -0.036346      0.051834     -0.049466
      2.86806      7.07327     10.84177         0.101150     -0.044427      0.010129
      4.04913      2.58574     10.83932        -0.078117      0.022374      0.004607
      0.47079      7.15347     11.24565         0.028833     -0.030292      0.047988
      1.78933      5.32477     11.99038        -0.041967     -0.139435      0.208578
      4.79732      1.47101     14.26678        -0.010843     -0.029649     -0.123058
      3.59255      7.36144     14.34714        -0.011040     -0.021176      0.234668
      0.65324      4.28565     15.25892        -0.128618      0.084567      0.129161
      5.56748      7.76034     15.70734         0.093076     -0.079684      0.072370
      2.62817      4.68454     16.61911         0.019195      0.004164     -0.020058
      1.42339      2.61039     16.69948         0.000466     -0.028901     -0.014549
      4.53375      6.47365     18.94588         0.000466      0.028901      0.014549
      5.73853      4.39950     19.02625         0.019195     -0.004164      0.020058
      2.45712      1.32370     19.93802         0.093076      0.079684     -0.072370
      3.76360      4.79839     20.38645        -0.128618     -0.084567     -0.129161
      0.48219      1.72260     21.29822        -0.011040      0.021176     -0.234668
      1.68697      7.61303     21.37859        -0.010843      0.029649      0.123058
      4.89969      3.75928     23.65499        -0.041967      0.139435     -0.208578
      3.58115      1.93057     24.39972         0.028833      0.030292     -0.047988
      0.93877      6.49830     24.80605        -0.078117     -0.022374     -0.004607
      5.97842      2.01077     24.80360         0.101150      0.044427     -0.010129
      3.22374      6.52424     25.62568        -0.036346     -0.051834      0.049466
      1.80214      4.63557     25.99622        -0.059144      0.036587      0.019754
      5.76653      5.96140     10.16173         0.026469     -0.022404      0.004252
      0.27700      0.89002     10.64484        -0.010045     -0.039144      0.039117
      3.39944      0.83058     10.70761         0.011126     -0.048051     -0.013160
      4.48840      1.94346     12.54110         0.010152      0.026756     -0.049591
      1.25261      4.97983     13.65804         0.136577     -0.244041     -0.162347
      0.00000      6.02299     15.48313         0.067302      0.027067      0.063226
      3.11036      6.02299     15.48313        -0.097789      0.088843      0.179564
      4.96811      7.06616     17.30822        -0.002104      0.002519      0.006358
      1.85775      2.01788     18.33715        -0.002104     -0.002519     -0.006358
      0.00000      3.06105     20.16224        -0.097789     -0.088843     -0.179564
      3.11036      3.06105     20.16224         0.067302     -0.027067     -0.063226
      4.36297      4.10422     21.98732         0.136577      0.244041      0.162347
      1.37804      7.14058     23.10426         0.010152     -0.026756      0.049591
      0.28908      0.28888     24.93776         0.011126      0.048051      0.013160
      3.38736      0.22943     25.00052        -0.010045      0.039144     -0.039117
      2.65617      3.12265     25.48364         0.026469      0.022404     -0.004252
      2.18226      4.17466      9.32893        -0.007614      0.014595     -0.016013
      4.40636      5.28169     12.62313         0.050511      0.054514     -0.154500
      1.41766      1.22163     14.21948         0.090226     -0.015596     -0.218328
      4.80306      2.85977     16.74678         0.003182     -0.032442     -0.008592
      1.69270      6.22427     18.89859         0.003182      0.032442      0.008592
      4.52802      7.86241     21.42589         0.090226      0.015596      0.218328
      1.29600      3.80235     23.02223         0.050511     -0.054514      0.154500
      5.29262      4.90939     26.31644        -0.007614     -0.014595      0.016013
 -----------------------------------------------------------------------------------
    total drift:                                0.039237     -0.001292      0.000147
```

The slab's point 2, which is its lowest:

```
       N       E                     dE             d eps       ncg     rms          rms(c)
DAV:   1    -0.572405674808E+03   -0.57241E+03   -0.36318E+02  2265   0.486E+01    0.737E+00
DAV:   2    -0.573894673235E+03   -0.14890E+01   -0.12348E+01  3045   0.127E+01    0.279E+00
DAV:   3    -0.573911494557E+03   -0.16821E-01   -0.29650E-01  3315   0.241E+00    0.223E+00
DAV:   4    -0.573913118495E+03   -0.16239E-02   -0.49526E-02  3690   0.944E-01    0.125E+00
DAV:   5    -0.573912835983E+03    0.28251E-03   -0.10769E-02  3885   0.343E-01    0.112E+00
DAV:   6    -0.573913543944E+03   -0.70796E-03   -0.31320E-03  2910   0.191E-01    0.727E-01
DAV:   7    -0.573915701066E+03   -0.21571E-02   -0.10460E-02  3120   0.359E-01    0.485E-01
DAV:   8    -0.573916134184E+03   -0.43312E-03   -0.34520E-03  3270   0.190E-01    0.260E-01
DAV:   9    -0.573916170977E+03   -0.36793E-04   -0.32509E-04  3555   0.574E-02    0.338E-01
DAV:  10    -0.573916135374E+03    0.35603E-04   -0.36482E-05  1950   0.302E-02    0.303E-01
DAV:  11    -0.573916069115E+03    0.66260E-04   -0.37130E-04  2970   0.910E-02    0.155E-01
DAV:  12    -0.573916077519E+03   -0.84038E-05   -0.10466E-04  2565   0.389E-02
   1 F= -.57391608E+03 E0= -.57391608E+03  d E =-.562936E-31

  FREE ENERGIE OF THE ION-ELECTRON SYSTEM (eV)
  ---------------------------------------------------
  free  energy   TOTEN  =      -573.91607752 eV

  energy  without entropy=     -573.91607752  energy(sigma->0) =     -573.91607752

 POSITION                                       TOTAL-FORCE (eV/Angst)
 -----------------------------------------------------------------------------------
      5.14737      3.21105     10.12245        -0.000319     -0.021264      0.013921
      1.74644      6.57157     11.36319        -0.009389      0.000514      0.002924
      4.60819      0.20936     14.73066        -0.128792      0.155841     -0.086388
      1.61253      3.87204     16.23560        -0.009567      0.038049     -0.004409
      4.72289      5.21201     19.40977        -0.009567     -0.038049      0.004409
      1.49783      0.91009     20.91470        -0.128792     -0.155841      0.086388
      4.85680      2.51247     24.28218        -0.009389     -0.000514     -0.002924
      2.03701      5.87299     25.52292        -0.000319      0.021264     -0.013921
      4.90071      4.45423      9.62371        -0.010823      0.019776     -0.016771
      0.10220      2.56634      9.98614        -0.017188     -0.001197     -0.029332
      2.87986      7.07948     10.83523         0.005355      0.012895     -0.006906
      4.04560      2.60162     10.83594         0.006506      0.011905     -0.008102
      0.47157      7.15830     11.20838        -0.004915      0.017218     -0.022679
      1.78573      5.35136     12.00145        -0.004965     -0.007849      0.020735
      4.79732      1.47101     14.26678        -0.015085      0.005509     -0.227214
      3.59255      7.36144     14.34714        -0.008946     -0.004265      0.228361
      0.65324      4.28565     15.25892        -0.113464      0.070642      0.122081
      5.56748      7.76034     15.70734         0.088504     -0.070971      0.062459
      2.62817      4.68454     16.61911         0.017109      0.002988     -0.015498
      1.42339      2.61039     16.69948         0.002150     -0.036270     -0.015032
      4.53375      6.47365     18.94588         0.002150      0.036270      0.015032
      5.73853      4.39950     19.02625         0.017109     -0.002988      0.015498
      2.45712      1.32370     19.93802         0.088504      0.070971     -0.062459
      3.76360      4.79839     20.38645        -0.113464     -0.070642     -0.122081
      0.48219      1.72260     21.29822        -0.008946      0.004265     -0.228361
      1.68697      7.61303     21.37859        -0.015085     -0.005509      0.227214
      4.89609      3.73268     23.64391        -0.004965      0.007849     -0.020735
      3.58193      1.92575     24.43699        -0.004915     -0.017218      0.022679
      0.93524      6.48242     24.80942         0.006506     -0.011905      0.008102
      5.99022      2.00457     24.81014         0.005355     -0.012895      0.006906
      3.21256      6.51771     25.65923        -0.017188      0.001197      0.029332
      1.79035      4.62981     26.02166        -0.010823     -0.019776      0.016771
      5.78894      5.95911     10.10808         0.000009      0.005320      0.011825
      0.26244      0.89655     10.61922         0.004988     -0.016782      0.002067
      3.42001      0.83500     10.69911        -0.002225     -0.005645      0.009339
      4.49001      1.96243     12.53964         0.001989      0.003519      0.017133
      1.25261      4.97983     13.65804         0.123419     -0.223973     -0.073259
      0.00000      6.02299     15.48313         0.060435      0.017178      0.056161
      3.11036      6.02299     15.48313        -0.080453      0.068873      0.151863
      4.96811      7.06616     17.30822        -0.002104      0.001573      0.008276
      1.85775      2.01788     18.33715        -0.002104     -0.001573     -0.008276
      0.00000      3.06105     20.16224        -0.080453     -0.068873     -0.151863
      3.11036      3.06105     20.16224         0.060435     -0.017178     -0.056161
      4.36297      4.10422     21.98732         0.123419      0.223973      0.073259
      1.37965      7.12161     23.10573         0.001989     -0.003519     -0.017133
      0.30965      0.28446     24.94626        -0.002225      0.005645     -0.009339
      3.37280      0.22291     25.02615         0.004988      0.016782     -0.002067
      2.67858      3.12494     25.53729         0.000009     -0.005320     -0.011825
      2.17884      4.18039      9.31506        -0.001174      0.007465      0.001232
      4.42932      5.36183     12.55440         0.003128      0.006113     -0.014070
      1.41766      1.22163     14.21948         0.092782     -0.008431     -0.196019
      4.80306      2.85977     16.74678         0.003037     -0.026784     -0.010765
      1.69270      6.22427     18.89859         0.003037      0.026784      0.010765
      4.52802      7.86241     21.42589         0.092782      0.008431      0.196019
      1.31896      3.72221     23.09097         0.003128     -0.006113      0.014070
      5.28920      4.90365     26.33031        -0.001174     -0.007465     -0.001232
 -----------------------------------------------------------------------------------
    total drift:                               -0.006055     -0.001613      0.000332
```

For each point the relaxation's driver returned the following. Its force is the largest on a free atom, after the crystal's are taken off.

| Point | Energy (eV) | Work added back (eV) | Largest force (eV/Å) | Surface energy (J/m²) | Expected further fall (J/m²) | Electronic cycles |
| --- | --- | --- | --- | --- | --- | --- |
| 1 | −573.8899 | 0.0166 | 0.276 | 0.6039 | 0.0039 | 28 |
| 2 | −573.9161 | 0.0172 | 0.035 | 0.5997 | 0.0005 | 12 |

At the lowest point, γ = (E_slab + W − N e_crystal)/2A = (−573.9161 + (0.0172) − 56 × (−10.31443))/(2 × 49.55) = 0.03743 eV/Å², or 0.600 J/m². PET-MAD gave 0.615. The largest force on a held atom is 0.27 eV/Å. The relaxation ends here, since the forces on free atoms are under 0.04 eV/Å.

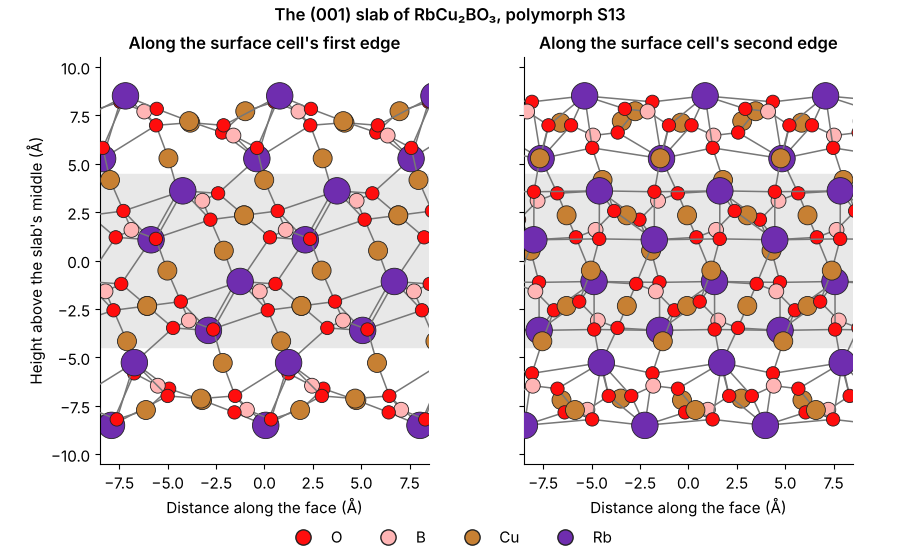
The (001) slab at its lowest point in DFT, seen edge on from two directions, with vacuum above and below. The grey band spans the atoms that were held where the crystal has them.

To test the thickness, the same cut is relaxed in PET-MAD with more repeats and a deeper skin of free atoms, in the cut's own symmetry. It returned:

| Atoms | Thickness (Å) | Energy (eV) | Crystal's energy per atom (eV) | γ (J/m²) |
| --- | --- | --- | --- | --- |
| 56 | 19.75 | −354.3660 | −6.395867 | 0.6148 |
| 84 | 29.10 | −534.2391 | −6.395867 | 0.4873 |
| 112 | 38.46 | −713.3898 | −6.395867 | 0.4765 |

Once relaxed it has Rb and O outermost. The atom that moved most is Cu 33, by 2.49 Å. The atoms are numbered in the order of VASP's output. In the table x and y lie in the face and z is the height above the slab's middle, all in Å. The move is from the atom's place in the crystal, and a positive outward move is away from the middle. Neighbours are counted out to the bonds' cutoffs.

| Atom | x | y | z | Move | Outward | Neighbours in the crystal, as cut and relaxed |
| --- | --- | --- | --- | --- | --- | --- |
| B 1 | 5.147 | 3.211 | −7.700 | 0.432 | −0.071 | 3, 3, 3 |
| B 2 | 1.746 | 6.572 | −6.459 | 0.410 | +0.193 | 3, 3, 3 |
| B 3 | 4.608 | 0.209 | −3.092 | held |  | 3, 3, 3 |
| B 4 | 1.613 | 3.872 | −1.587 | held |  | 3, 3, 3 |
| B 5 | 4.723 | 5.212 | 1.587 | held |  | 3, 3, 3 |
| B 6 | 1.498 | 0.910 | 3.092 | held |  | 3, 3, 3 |
| B 7 | 4.857 | 2.512 | 6.459 | 0.410 | +0.193 | 3, 3, 3 |
| B 8 | 2.037 | 5.873 | 7.700 | 0.432 | −0.071 | 3, 3, 3 |
| O 9 | 4.901 | 4.454 | −8.199 | 0.369 | −0.036 | 5, 5, 5 |
| O 10 | 6.323 | 2.566 | −7.837 | 0.697 | −0.318 | 4, 3, 3 |
| O 11 | 2.880 | 7.079 | −6.987 | 0.522 | −0.255 | 5, 4, 4 |
| O 12 | 4.046 | 2.602 | −6.987 | 0.375 | +0.192 | 5, 5, 5 |
| O 13 | 0.472 | 7.158 | −6.614 | 0.880 | +0.732 | 4, 4, 4 |
| O 14 | 1.786 | 5.351 | −5.821 | 0.243 | +0.019 | 5, 5, 5 |
| O 15 | 4.797 | 1.471 | −3.556 | held |  | 5, 5, 5 |
| O 16 | 3.593 | 7.361 | −3.476 | held |  | 4, 4, 4 |
| O 17 | 0.653 | 4.286 | −2.564 | held |  | 5, 5, 5 |
| O 18 | 5.567 | 7.760 | −2.115 | held |  | 5, 5, 5 |
| O 19 | 2.628 | 4.685 | −1.204 | held |  | 4, 4, 4 |
| O 20 | 1.423 | 2.610 | −1.123 | held |  | 5, 5, 5 |
| O 21 | 4.534 | 6.474 | 1.123 | held |  | 5, 5, 5 |
| O 22 | 5.739 | 4.399 | 1.204 | held |  | 4, 4, 4 |
| O 23 | 2.457 | 1.324 | 2.115 | held |  | 5, 5, 5 |
| O 24 | 3.764 | 4.798 | 2.564 | held |  | 5, 5, 5 |
| O 25 | 0.482 | 1.723 | 3.476 | held |  | 4, 4, 4 |
| O 26 | 1.687 | 7.613 | 3.556 | held |  | 5, 5, 5 |
| O 27 | 4.896 | 3.733 | 5.821 | 0.243 | +0.019 | 5, 5, 5 |
| O 28 | 3.582 | 1.926 | 6.614 | 0.880 | +0.732 | 4, 4, 4 |
| O 29 | 0.935 | 6.482 | 6.987 | 0.375 | +0.192 | 5, 5, 5 |
| O 30 | 5.990 | 2.005 | 6.987 | 0.522 | −0.255 | 5, 4, 4 |
| O 31 | 3.213 | 6.518 | 7.837 | 0.697 | −0.318 | 4, 3, 3 |
| O 32 | 1.790 | 4.630 | 8.199 | 0.369 | −0.036 | 5, 5, 5 |
| Cu 33 | 5.789 | 5.959 | −7.715 | 2.491 | −2.158 | 2, 1, 2 |
| Cu 34 | 0.262 | 0.897 | −7.203 | 0.344 | +0.185 | 2, 2, 2 |
| Cu 35 | 3.420 | 0.835 | −7.124 | 0.376 | +0.105 | 2, 2, 2 |
| Cu 36 | 4.490 | 1.962 | −5.283 | 0.185 | +0.089 | 2, 2, 2 |
| Cu 37 | 1.253 | 4.980 | −4.165 | held |  | 2, 2, 2 |
| Cu 38 | 0.000 | 6.023 | −2.340 | held |  | 2, 2, 2 |
| Cu 39 | 3.110 | 6.023 | −2.340 | held |  | 2, 2, 2 |
| Cu 40 | 4.968 | 7.066 | −0.514 | held |  | 2, 2, 2 |
| Cu 41 | 1.858 | 2.018 | 0.514 | held |  | 2, 2, 2 |
| Cu 42 | 0.000 | 3.061 | 2.340 | held |  | 2, 2, 2 |
| Cu 43 | 3.110 | 3.061 | 2.340 | held |  | 2, 2, 2 |
| Cu 44 | 4.363 | 4.104 | 4.165 | held |  | 2, 2, 2 |
| Cu 45 | 1.380 | 7.122 | 5.283 | 0.185 | +0.089 | 2, 2, 2 |
| Cu 46 | 0.310 | 0.284 | 7.124 | 0.376 | +0.105 | 2, 2, 2 |
| Cu 47 | 3.373 | 0.223 | 7.203 | 0.344 | +0.185 | 2, 2, 2 |
| Cu 48 | 2.679 | 3.125 | 7.715 | 2.491 | −2.158 | 2, 1, 2 |
| Rb 49 | 2.179 | 4.180 | −8.508 | 0.536 | +0.225 | 7, 6, 6 |
| Rb 50 | 4.429 | 5.362 | −5.268 | 0.677 | −0.487 | 7, 7, 7 |
| Rb 51 | 1.418 | 1.222 | −3.603 | held |  | 7, 7, 6 |
| Rb 52 | 4.803 | 2.860 | −1.076 | held |  | 7, 7, 7 |
| Rb 53 | 1.693 | 6.224 | 1.076 | held |  | 7, 7, 7 |
| Rb 54 | 4.528 | 7.862 | 3.603 | held |  | 7, 7, 6 |
| Rb 55 | 1.319 | 3.722 | 5.268 | 0.677 | −0.487 | 7, 7, 7 |
| Rb 56 | 5.289 | 4.904 | 8.508 | 0.536 | +0.225 | 7, 6, 6 |

These are the cut slab's bonds that have an atom within 2 Å of the outermost ones, with the same pairs of atoms after relaxing.

| Bond | Count | Mean and range as cut (Å) | Relaxed (Å) |
| --- | --- | --- | --- |
| B–O | 10 | 1.386 (1.36 to 1.43) | 1.384 (1.35 to 1.45) |
| Cu–O | 12 | 1.837 (1.79 to 1.87) | 1.830 (1.79 to 1.88) |
| Rb–O | 22 | 3.001 (2.84 to 3.39) | 3.125 (2.71 to 3.75) |

The surface stress f is the face's pull on the crystal along it. VASP printed these stresses for the slab's lowest point and then for the crystal, where a negative one is tension. x and y are those of the coordinates above, in which the surface cell's edges are (6.221, 0.000) and (0.000, 7.965) Å.

```
  Direction    XX          YY          ZZ          XY          YZ          ZX
  in kB      -0.96850    -3.72444    -1.53536     0.00000     0.22703     0.00000

  Direction    XX          YY          ZZ          XY          YZ          ZX
  in kB      -5.13042    -4.76293    -4.89973     0.00000     0.07681     0.00000
```

With the slab's cell of 1766.1 Å³, and the 927.3 Å³ that its atoms fill in the crystal, f = −0.01 (σ_slab V_slab − σ_crystal V_crystal)/2A in N/m. So f_xx = −0.01 × (−0.969 × 1766.1 − (−5.130) × 927.3)/(2 × 49.55) = −0.31 N/m, and likewise f_yy = 0.22 and f_xy = 0.00. Its principal values are −0.31 and 0.22 N/m. A positive value means that the face would shrink, and each is the mean of the slab's two sides.

At point 1, one step from the lowest, the slab's stress was:

```
  Direction    XX          YY          ZZ          XY          YZ          ZX
  in kB      -0.83606    -3.32586    -1.32670     0.00000     0.13501     0.00000
```

That step changes a principal value by at most 0.07 N/m.

The error bar of this face's principal stresses, in N/m, is 0.071 for the last step and 0.290 for the mesh, as tested on (100), which combine as √(0.071² + 0.290²) = 0.299. It leaves out the thickness and the held atoms.

By Tersoff and Hamann's rule, an STM's current follows the density of the states between the Fermi level and the bias, at the tip. The tip is set to follow the density that those states have on average 2.5 Å above the outermost atom, or 8 times their largest near 5 Å if that is more. From VASP's partial densities the program returned:

| States | Window on the slab's zero (eV) | Levels in it | Density followed (e/Å³) | Lowest and highest tip (Å) | Corrugation (Å) |
| --- | --- | --- | --- | --- | --- |
| filled | −1.33 to −0.82 | 16 | 3.12e−05 | 0.46 and 2.42 | at least 1.96 |
| empty | 0.76 to 1.27 | 5 | 1.01e−05 | 1.28 and 2.91 | 1.63 |

The tip is kept between −2.0 and 5 Å. An image that rests on few levels depends on the k-mesh. A crystal with a gap would have to be doped, or be a thin film on a conductor, to be imaged.

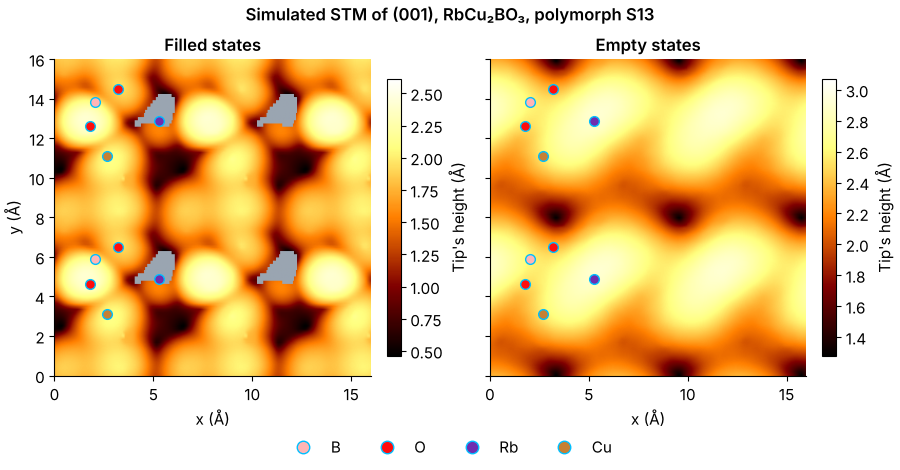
The (001) slab's upper side in a simulated constant-current STM, from its filled and empty states within 0.5 eV of the gap. Heights are from the outermost atom, and the atoms within 1.2 Å of that are marked in the left half. In the grey areas the tip came within 1.5 Å of an atom, or within 0.15 Å of its lowest allowed height, before it reached that current, and gaps of under about 1 Å between such areas are grey too.

#### The (010) face

The slab has 56 atoms in 2 repeats of the crystal, and as cut is 12.4 Å thick between its outermost atoms, with 15.9 Å of vacuum. Its surface cell is 7.965 by 9.578 Å at 77.7°, with an area of 74.53 Å², and its k-mesh is 3×2×1. The cut breaks 2 Cu–O bonds and 8 Rb–O bonds in each surface cell. For speed the projectors are applied in real space, here and in the crystal's run. Its two sides differ, so a dipole correction is applied, and the energy is the mean of the two. The 22 atoms nearest the middle are held.

The crystal itself is calculated first, in a cell with the same surface vectors and a 3×2×3 mesh, so that errors of the mesh cancel. VASP printed:

```
  FREE ENERGIE OF THE ION-ELECTRON SYSTEM (eV)
  ---------------------------------------------------
  free  energy   TOTEN  =      -288.80363331 eV

  energy  without entropy=     -288.80363331  energy(sigma->0) =     -288.80363331

 POSITION                                       TOTAL-FORCE (eV/Angst)
 -----------------------------------------------------------------------------------
      1.83134      0.75247      0.65960         0.024001      0.006778      0.000265
      3.17131      3.92664      3.76996        -0.024001     -0.006778      0.000265
      6.83398      5.43157      0.54491         0.024001      0.006778     -0.000265
      8.17395      8.60575      3.65527        -0.024001     -0.006778     -0.000265
      2.75770      4.90332      2.81067         0.002966     -0.006009     -0.008764
      4.28565      9.13400      5.92103        -0.002966      0.006009     -0.008764
      2.64384      1.13598      1.67524         0.016950     -0.015907      0.009572
      9.43559      8.14186      3.84440         0.021089     -0.016470      0.000059
      2.35880      3.54312      4.78560        -0.016950      0.015907      0.009572
      5.57233      5.89546      0.73404        -0.021089      0.016470      0.000059
      7.36144      8.22223      2.63963        -0.016950      0.015907     -0.009572
      7.64648      5.81509      5.74999         0.016950     -0.015907     -0.009572
      7.24759      4.45489      1.50420        -0.002966      0.006009      0.008764
      4.43295      3.46275      3.58083         0.021089     -0.016470     -0.000059
      5.71964      0.22421      4.61456         0.002966     -0.006009      0.008764
      0.56969      1.21635      0.47047        -0.021089      0.016470     -0.000059
      8.98494      4.67911      5.26779         0.000000      0.000000     -0.000000
      8.98494      4.67911      2.15744         0.000000      0.000000     -0.000000
      2.06352      6.50419      3.41005         0.000549      0.014926      0.004559
      4.97983      7.53313      0.29969        -0.000549     -0.014926      0.004559
      3.98229      0.00000      5.26779         0.000000      0.000000     -0.000000
      3.98229      0.00000      2.15744         0.000000      0.000000     -0.000000
      5.02546      1.82509      4.01518         0.000549      0.014926     -0.004559
      7.94177      2.85402      0.90483        -0.000549     -0.014926     -0.004559
      5.82171      5.94276      3.57509        -0.005325     -0.003978     -0.003406
      9.18622      8.09457      0.46473         0.005325      0.003978     -0.003406
      0.81907      1.26365      3.85014        -0.005325     -0.003978      0.003406
      4.18357      3.41546      0.73978         0.005325      0.003978      0.003406
 -----------------------------------------------------------------------------------
    total drift:                               -0.000497     -0.001131     -0.004325
```

Its 28 atoms have −288.8036 eV, or −10.31442 eV each, and its largest force is 0.027 eV/Å. Those leftover forces are taken off the slab's, and the work that they do is added back to its energy, so that only the face moves the atoms.

The slab's point 1:

```
       N       E                     dE             d eps       ncg     rms          rms(c)
DAV:   1    -0.572020359112E+03   -0.57202E+03   -0.12736E+01  2745   0.162E+01    0.462E+01
DAV:   2    -0.571632649496E+03    0.38771E+00   -0.20699E+00  2730   0.994E+00    0.253E+01
DAV:   3    -0.571646914627E+03   -0.14265E-01   -0.72308E-01  3345   0.288E+00    0.127E+01
DAV:   4    -0.571648493139E+03   -0.15785E-02   -0.63596E-02  2625   0.180E+00    0.867E+00
DAV:   5    -0.571648871417E+03   -0.37828E-03   -0.19875E-02  4200   0.416E-01    0.525E+00
DAV:   6    -0.571647132023E+03    0.17394E-02   -0.98511E-03  3585   0.395E-01    0.150E+00
DAV:   7    -0.571647522553E+03   -0.39053E-03   -0.22474E-02  3675   0.755E-01    0.481E+00
DAV:   8    -0.571646991347E+03    0.53121E-03   -0.68665E-03  2880   0.406E-01    0.126E+00
DAV:   9    -0.571646914900E+03    0.76447E-04   -0.42499E-03  3930   0.189E-01    0.229E+00
DAV:  10    -0.571646738307E+03    0.17659E-03   -0.54316E-04  3120   0.935E-02    0.101E+00
DAV:  11    -0.571646867201E+03   -0.12889E-03   -0.51820E-04  3045   0.604E-02    0.476E-01
DAV:  12    -0.571646954664E+03   -0.87463E-04   -0.49072E-05  1920   0.436E-02    0.450E-01
DAV:  13    -0.571647142704E+03   -0.18804E-03   -0.12802E-04  2655   0.510E-02    0.381E-02
DAV:  14    -0.571647202055E+03   -0.59351E-04   -0.71004E-05  2415   0.334E-02    0.290E-02
DAV:  15    -0.571647249925E+03   -0.47871E-04   -0.99424E-06  1650   0.201E-02    0.216E-02
DAV:  16    -0.571647532995E+03   -0.28307E-03   -0.53958E-05  2040   0.429E-02    0.122E-01
DAV:  17    -0.571647705307E+03   -0.17231E-03   -0.83031E-05  2655   0.255E-02    0.114E-01
DAV:  18    -0.571647784486E+03   -0.79180E-04   -0.15408E-05  1725   0.171E-02    0.459E-02
DAV:  19    -0.571647878115E+03   -0.93629E-04   -0.16207E-05  1740   0.169E-02    0.568E-02
DAV:  20    -0.571647954604E+03   -0.76488E-04   -0.18384E-05  1815   0.160E-02    0.117E-01
DAV:  21    -0.571648036266E+03   -0.81662E-04   -0.15732E-05  1845   0.144E-02    0.102E-01
DAV:  22    -0.571648100199E+03   -0.63934E-04   -0.20904E-05  1905   0.134E-02    0.428E-02
DAV:  23    -0.571648114837E+03   -0.14638E-04   -0.85124E-06  1935   0.105E-02
   1 F= -.57164811E+03 E0= -.57164811E+03  d E =-.125644E-27

  FREE ENERGIE OF THE ION-ELECTRON SYSTEM (eV)
  ---------------------------------------------------
  free  energy   TOTEN  =      -571.64811484 eV

  energy  without entropy=     -571.64811484  energy(sigma->0) =     -571.64811484

 dipolmoment           0.000000      0.000000      0.002280 electrons x Angstroem

 POSITION                                       TOTAL-FORCE (eV/Angst)
 -----------------------------------------------------------------------------------
      8.16881      8.64784      9.49945         0.040812     -0.068611     -0.041187
      3.45234      4.20227      9.63677        -0.141950      0.151900      0.118369
      6.83398      5.43157     12.55819         0.131809      0.033021     -0.109314
      1.83134      0.75247     12.67289        -0.146140     -0.026627      0.172327
      8.17395      8.60575     15.66855         0.065210     -0.281539      0.051761
      3.17131      3.92664     15.78325         0.050090     -0.186375     -0.041998
      6.42138      4.95156     18.45873         0.142642     -0.046473     -0.004056
      1.42450      0.76771     18.91956        -0.037585      0.182587      0.031530
      7.28670      8.20115      8.56876        -0.119107      0.179320     -0.058626
      3.48221      5.44149      9.09036         0.039549     -0.004462     -0.105010
      4.60548      3.46889      9.40988         0.174662     -0.144602     -0.066675
      9.46043      8.32498      9.63803        -0.058025      0.023217     -0.030633
      5.69767      0.25251     10.50688         0.035912      0.050300      0.092024
      2.43827      3.68575     10.42011         0.017599     -0.049218     -0.020251
      7.66483      5.81353     11.55478         0.010160      0.019942     -0.061109
      4.25787      9.12707     11.72326        -0.029928     -0.021317     -0.054092
      0.56969      1.21635     12.48375        -0.065844      0.165713     -0.002769
      5.57233      5.89546     12.74732         0.084623      0.049158     -0.002222
      7.24759      4.45489     13.51748         0.011837     -0.126515      0.021102
      2.64384      1.13598     13.68853         0.053354     -0.029874     -0.012501
      7.36144      8.22223     14.65291         0.035221      0.302025      0.270410
      2.75770      4.90332     14.82396         0.005412      0.069398      0.079799
      4.43295      3.46275     15.59411         0.121952     -0.044875     -0.210940
      9.43559      8.14186     15.85768        -0.348896      0.124693      0.097609
      5.68414      0.21234     16.65837         0.065437     -0.070715     -0.003769
      2.35699      3.49970     16.77430         0.014978      0.025776     -0.025505
      7.46554      5.49099     17.75209        -0.048683      0.056787     -0.023721
      4.58205      9.26222     18.60414        -0.007520     -0.001801      0.026921
      0.20211      0.43613     18.43191        -0.063605     -0.127466     -0.091975
      5.29130      5.68899     18.69064        -0.015790     -0.024437     -0.002792
      6.47875      3.62492     18.92493        -0.069314     -0.163356     -0.008975
      1.66973      1.90129     19.62593         0.106951     -0.120235      0.016640
      3.89266      0.12405      8.63186         0.142751     -0.161997      0.021156
      2.37231      6.78790      9.37360         0.012639      0.090925      0.023195
      5.01590      1.84088      9.88837        -0.052410      0.014826     -0.021540
      1.13181      4.79875     11.02992        -0.035747     -0.063657      0.036805
      3.94818      0.01050     11.10690        -0.037940      0.008845      0.021244
      4.97983      7.53313     12.31297        -0.053638     -0.282181     -0.063601
      7.94177      2.85402     12.91811        -0.030786      0.113643      0.056159
      8.98494      4.67911     14.17072        -0.025542     -0.000513      0.017093
      3.98229      0.00000     14.17072         0.024839      0.007325     -0.110908
      2.06352      6.50419     15.42333         0.026672     -0.056673     -0.045636
      5.02546      1.82509     16.02847        -0.094959      0.212180      0.369507
      8.86369      4.47118     17.22872        -0.037231     -0.004416     -0.010873
      4.07095      0.12334     17.61658        -0.032364      0.042689     -0.031380
      4.93938      7.45579     18.60254        -0.044322      0.022301     -0.007295
      6.64597      1.68747     18.10811        -0.020058      0.120427     -0.033271
      8.17528      2.97889     19.34142         0.028964      0.082511      0.065976
      6.24961      5.70206      9.04864        -0.020843      0.035433      0.024782
      0.76435      1.45788      9.72095         0.022205     -0.042588      0.041957
      9.18622      8.09457     12.47802         0.056541     -0.057993      0.028769
      4.18357      3.41546     12.75306        -0.042413      0.132916      0.016309
      5.82171      5.94276     15.58838        -0.151630      0.036065     -0.189293
      0.81907      1.26365     15.86342         0.282010     -0.095820     -0.247349
      8.91579      7.55454     18.73761         0.039903     -0.040602      0.048321
      3.74256      3.48915     19.29640        -0.012464     -0.008984     -0.010499
 -----------------------------------------------------------------------------------
    total drift:                               -0.016011     -0.044797      0.004833
```

The slab's point 2, which is its lowest:

```
       N       E                     dE             d eps       ncg     rms          rms(c)
DAV:   1    -0.568737940893E+03   -0.56874E+03   -0.67294E+02  2235   0.729E+01    0.921E+00
DAV:   2    -0.571616952045E+03   -0.28790E+01   -0.27134E+01  2985   0.215E+01    0.370E+00
DAV:   3    -0.571676953548E+03   -0.60002E-01   -0.10494E+00  3420   0.428E+00    0.192E+00
DAV:   4    -0.571676498812E+03    0.45474E-03   -0.81637E-02  3570   0.131E+00    0.179E+00
DAV:   5    -0.571673494350E+03    0.30045E-02   -0.20661E-02  3690   0.633E-01    0.133E+00
DAV:   6    -0.571673308521E+03    0.18583E-03   -0.78234E-03  3375   0.344E-01    0.866E-01
DAV:   7    -0.571675044767E+03   -0.17362E-02   -0.51714E-03  3000   0.260E-01    0.496E-01
DAV:   8    -0.571676061938E+03   -0.10172E-02   -0.21710E-03  3810   0.188E-01    0.330E-01
DAV:   9    -0.571676735178E+03   -0.67324E-03   -0.94584E-04  3435   0.158E-01    0.189E-01
DAV:  10    -0.571676685471E+03    0.49708E-04   -0.40500E-04  3435   0.124E-01    0.967E-02
DAV:  11    -0.571676722840E+03   -0.37369E-04   -0.16575E-04  3105   0.436E-02    0.971E-02
DAV:  12    -0.571676747460E+03   -0.24620E-04   -0.14508E-05  1710   0.188E-02    0.844E-02
DAV:  13    -0.571676819021E+03   -0.71562E-04   -0.55894E-05  2325   0.369E-02    0.472E-02
DAV:  14    -0.571676877329E+03   -0.58308E-04   -0.32125E-05  2100   0.373E-02    0.354E-02
DAV:  15    -0.571676882780E+03   -0.54503E-05   -0.30469E-05  2130   0.239E-02
   1 F= -.57167688E+03 E0= -.57167688E+03  d E =-.350456E-21

  FREE ENERGIE OF THE ION-ELECTRON SYSTEM (eV)
  ---------------------------------------------------
  free  energy   TOTEN  =      -571.67688278 eV

  energy  without entropy=     -571.67688278  energy(sigma->0) =     -571.67688278

 dipolmoment           0.000000      0.000000     -0.037871 electrons x Angstroem

 POSITION                                       TOTAL-FORCE (eV/Angst)
 -----------------------------------------------------------------------------------
      8.19134      8.68297      9.49039        -0.035297     -0.015375     -0.008956
      3.45385      4.22398      9.62113         0.000667     -0.019670      0.002153
      6.83398      5.43157     12.55819         0.134641      0.022267     -0.133449
      1.83134      0.75247     12.67289        -0.170907     -0.050792      0.171306
      8.17395      8.60575     15.66855        -0.004691     -0.253342      0.096201
      3.17131      3.92664     15.78325         0.041305     -0.172010     -0.089862
      6.43109      4.94896     18.47052        -0.034569      0.026964     -0.019055
      1.40255      0.77009     18.90500         0.022877      0.015443      0.020355
      7.32914      8.24936      8.53520        -0.015419      0.007198     -0.000366
      3.47543      5.45764      9.05973        -0.016071      0.017612      0.004282
      4.60393      3.47912      9.37445         0.006700     -0.020083     -0.000014
      9.48126      8.36457      9.63959         0.022531     -0.010228      0.001660
      5.69902      0.27019     10.51226         0.007078      0.012350      0.003545
      2.45458      3.70016     10.41935        -0.019052      0.020718      0.015280
      7.66345      5.81012     11.55124         0.019435     -0.022985     -0.008415
      4.25690      9.12595     11.72161        -0.017910      0.011325      0.005056
      0.56969      1.21635     12.48375        -0.047161      0.165078      0.008292
      5.57233      5.89546     12.74732         0.087498      0.055275     -0.001456
      7.24759      4.45489     13.51748         0.007701     -0.111420      0.030883
      2.64384      1.13598     13.68853         0.061001     -0.035354     -0.027474
      7.36144      8.22223     14.65291         0.030696      0.254127      0.192352
      2.75770      4.90332     14.82396         0.011101      0.077788      0.085926
      4.43295      3.46275     15.59411         0.098483     -0.028206     -0.180911
      9.43559      8.14186     15.85768        -0.293870      0.083888      0.086347
      5.67943      0.20619     16.65641         0.008322      0.002416      0.020195
      2.35282      3.50044     16.77098        -0.024207      0.014574      0.015924
      7.46473      5.49853     17.75946         0.020668     -0.032027      0.003410
      4.54338      9.24728     18.55840        -0.015022      0.004246     -0.000561
      0.17548      0.46779     18.40379        -0.001003      0.009062     -0.000917
      5.29326      5.67598     18.70322         0.001595     -0.007702      0.003294
      6.49508      3.61802     18.93894         0.033752     -0.002433     -0.004847
      1.68102      1.86642     19.65363        -0.033530      0.010379     -0.012385
      3.87807      0.07729      8.65703        -0.005286      0.029741     -0.008343
      2.39834      6.83165      9.36160         0.010813     -0.003859      0.002167
      4.99636      1.84877      9.87098        -0.001947     -0.000223      0.000070
      1.12861      4.78246     11.04133         0.004955      0.007945     -0.001087
      3.95143      0.02078     11.11899         0.011221     -0.004662     -0.007916
      4.97983      7.53313     12.31297        -0.053760     -0.269908     -0.073350
      7.94177      2.85402     12.91811        -0.024248      0.106548      0.050385
      8.98494      4.67911     14.17072        -0.027499     -0.002582      0.010069
      3.98229      0.00000     14.17072         0.032950      0.000618     -0.102999
      2.06352      6.50419     15.42333         0.025216     -0.045380     -0.055562
      5.02546      1.82509     16.02847        -0.045808      0.138493      0.398801
      8.85577      4.47097     17.22525         0.008658     -0.010766      0.009919
      4.04287      0.11362     17.58117         0.009907     -0.006244     -0.009833
      4.91785      7.44264     18.58731        -0.002890     -0.004043      0.012937
      6.66689      1.77225     18.10099         0.005843      0.028475      0.018003
      8.20929      2.99603     19.39932         0.007379      0.003515     -0.019423
      6.23147      5.75750      9.07321        -0.008108     -0.000087     -0.008779
      0.80047      1.46255      9.72687        -0.000242     -0.002737      0.000881
      9.18622      8.09457     12.47802         0.051214     -0.051928      0.009622
      4.18357      3.41546     12.75306        -0.033441      0.128133     -0.000705
      5.82171      5.94276     15.58838        -0.141343      0.037503     -0.184191
      0.81907      1.26365     15.86342         0.281387     -0.109683     -0.316801
      8.99183      7.53104     18.74147        -0.000063      0.000114     -0.002047
      3.74467      3.45870     19.27021         0.007754      0.001931      0.000390
 -----------------------------------------------------------------------------------
    total drift:                               -0.044405     -0.016478     -0.036852
```

For each point the relaxation's driver returned the following. Its force is the largest on a free atom, after the crystal's are taken off.

| Point | Energy (eV) | Work added back (eV) | Largest force (eV/Å) | Surface energy (J/m²) | Expected further fall (J/m²) | Electronic cycles |
| --- | --- | --- | --- | --- | --- | --- |
| 1 | −571.6481 | −0.0174 | 0.231 | 0.6386 | 0.0033 | 23 |
| 2 | −571.6769 | −0.0187 | 0.051 | 0.6354 | 0.0003 | 15 |

At the lowest point, γ = (E_slab + W − N e_crystal)/2A = (−571.6769 + (−0.0187) − 56 × (−10.31442))/(2 × 74.53) = 0.03966 eV/Å², or 0.635 J/m². PET-MAD gave 0.651. The largest force on a held atom is 0.44 eV/Å. The relaxation ends here, since a further step is expected to gain under 0.004 J/m².

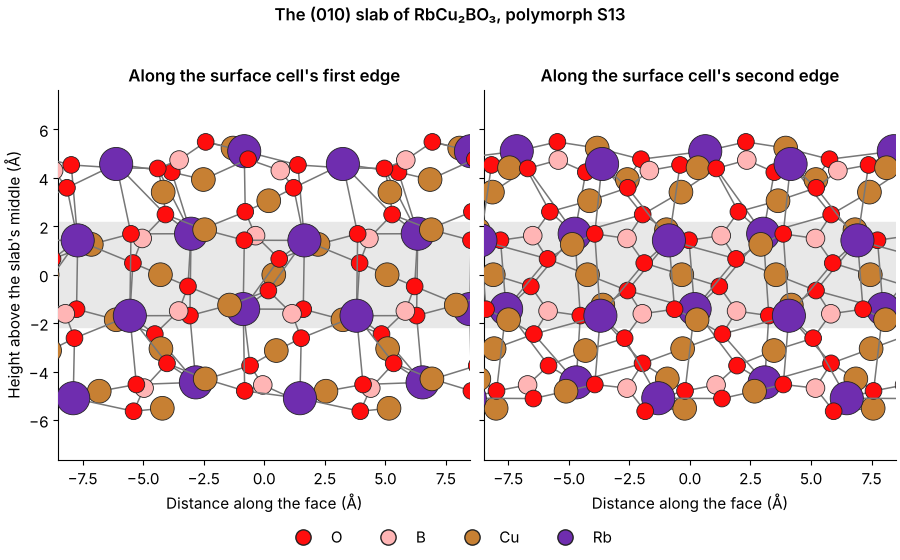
The (010) slab at its lowest point in DFT, seen edge on from two directions, with vacuum above and below. The grey band spans the atoms that were held where the crystal has them.

To test the thickness, the same cut is relaxed in PET-MAD with more repeats and a deeper skin of free atoms, in the cut's own symmetry. It returned:

| Atoms | Thickness (Å) | Energy (eV) | Crystal's energy per atom (eV) | γ (J/m²) |
| --- | --- | --- | --- | --- |
| 56 | 12.44 | −352.1093 | −6.395840 | 0.6511 |
| 112 | 24.88 | −710.8039 | −6.395840 | 0.5944 |

In the search for molecules' sites, one side of this face fell by 0.291 eV in 74.5 Å² of PET-MAD's slab, or 0.063 J/m². That is added to its error bar.

Once relaxed it has O, Cu and Rb outermost. The atom that moved most is Cu 48, by 2.10 Å. The atoms are numbered in the order of VASP's output. In the table x and y lie in the face and z is the height above the slab's middle, all in Å. The move is from the atom's place in the crystal, and a positive outward move is away from the middle. Neighbours are counted out to the bonds' cutoffs.

| Atom | x | y | z | Move | Outward | Neighbours in the crystal, as cut and relaxed |
| --- | --- | --- | --- | --- | --- | --- |
| B 1 | 8.191 | 8.683 | −4.680 | 0.090 | −0.043 | 3, 3, 3 |
| B 2 | 3.454 | 4.224 | −4.550 | 0.414 | −0.059 | 3, 3, 3 |
| B 3 | 6.834 | 5.432 | −1.613 | held |  | 3, 3, 3 |
| B 4 | 1.831 | 0.752 | −1.498 | held |  | 3, 3, 3 |
| B 5 | 8.174 | 8.606 | 1.498 | held |  | 3, 3, 3 |
| B 6 | 3.171 | 3.927 | 1.613 | held |  | 3, 3, 3 |
| B 7 | 6.431 | 4.949 | 4.300 | 0.700 | −0.308 | 3, 3, 3 |
| B 8 | 1.403 | 0.770 | 4.734 | 0.429 | +0.011 | 3, 3, 3 |
| O 9 | 7.329 | 8.249 | −5.636 | 0.111 | −0.103 | 4, 3, 3 |
| O 10 | 3.475 | 5.458 | −5.111 | 1.015 | −0.456 | 5, 3, 3 |
| O 11 | 4.604 | 3.479 | −4.796 | 0.172 | −0.001 | 5, 4, 4 |
| O 12 | 9.481 | 8.365 | −4.531 | 0.227 | −0.003 | 5, 4, 4 |
| O 13 | 5.699 | 0.270 | −3.658 | 0.117 | −0.105 | 5, 5, 5 |
| O 14 | 2.455 | 3.700 | −3.751 | 0.243 | +0.159 | 4, 4, 4 |
| O 15 | 7.663 | 5.810 | −2.619 | 0.020 | −0.009 | 4, 4, 4 |
| O 16 | 4.257 | 9.126 | −2.449 | 0.031 | −0.008 | 5, 5, 5 |
| O 17 | 0.570 | 1.216 | −1.687 | held |  | 5, 5, 5 |
| O 18 | 5.572 | 5.895 | −1.423 | held |  | 5, 5, 4 |
| O 19 | 7.248 | 4.455 | −0.653 | held |  | 5, 5, 5 |
| O 20 | 2.644 | 1.136 | −0.482 | held |  | 4, 4, 4 |
| O 21 | 7.361 | 8.222 | 0.482 | held |  | 4, 4, 4 |
| O 22 | 2.758 | 4.903 | 0.653 | held |  | 5, 5, 5 |
| O 23 | 4.433 | 3.463 | 1.423 | held |  | 5, 5, 4 |
| O 24 | 9.436 | 8.142 | 1.687 | held |  | 5, 5, 5 |
| O 25 | 5.679 | 0.206 | 2.486 | 0.053 | +0.029 | 5, 5, 5 |
| O 26 | 2.353 | 3.500 | 2.600 | 0.051 | −0.028 | 4, 4, 4 |
| O 27 | 7.465 | 5.499 | 3.589 | 0.365 | −0.004 | 4, 4, 4 |
| O 28 | 4.543 | 9.247 | 4.388 | 0.685 | +0.624 | 5, 5, 4 |
| O 29 | 0.175 | 0.468 | 4.233 | 0.898 | −0.301 | 5, 4, 4 |
| O 30 | 5.293 | 5.676 | 4.533 | 0.443 | −0.265 | 5, 4, 4 |
| O 31 | 6.495 | 3.618 | 4.768 | 1.380 | −0.799 | 5, 4, 4 |
| O 32 | 1.681 | 1.866 | 5.483 | 1.235 | −0.256 | 4, 2, 3 |
| Cu 33 | 3.878 | 0.077 | −5.514 | 0.719 | −0.707 | 2, 1, 1 |
| Cu 34 | 2.398 | 6.832 | −4.809 | 0.495 | −0.159 | 2, 2, 2 |
| Cu 35 | 4.996 | 1.849 | −4.300 | 0.074 | −0.063 | 2, 2, 2 |
| Cu 36 | 1.129 | 4.782 | −3.129 | 0.151 | +0.019 | 2, 2, 2 |
| Cu 37 | 3.951 | 0.021 | −3.052 | 0.069 | −0.059 | 2, 2, 2 |
| Cu 38 | 4.980 | 7.533 | −1.858 | held |  | 2, 2, 2 |
| Cu 39 | 7.942 | 2.854 | −1.253 | held |  | 2, 2, 2 |
| Cu 40 | 1.020 | 4.679 | 0.000 | held |  | 2, 2, 2 |
| Cu 41 | 3.982 | 0.000 | 0.000 | held |  | 2, 2, 2 |
| Cu 42 | 2.064 | 6.504 | 1.253 | held |  | 2, 2, 2 |
| Cu 43 | 5.025 | 1.825 | 1.858 | held |  | 2, 2, 2 |
| Cu 44 | 0.891 | 4.471 | 3.055 | 0.251 | −0.056 | 2, 2, 2 |
| Cu 45 | 4.043 | 0.114 | 3.410 | 0.327 | +0.300 | 2, 2, 2 |
| Cu 46 | 4.918 | 7.443 | 4.417 | 0.122 | +0.054 | 2, 2, 2 |
| Cu 47 | 6.667 | 1.772 | 3.930 | 1.968 | −1.038 | 2, 2, 2 |
| Cu 48 | 0.245 | 2.996 | 5.229 | 2.102 | −0.992 | 2, 1, 2 |
| Rb 49 | 6.231 | 5.758 | −5.098 | 0.538 | +0.294 | 7, 5, 4 |
| Rb 50 | 0.800 | 1.463 | −4.444 | 0.217 | −0.084 | 7, 5, 5 |
| Rb 51 | 9.186 | 8.095 | −1.693 | held |  | 7, 7, 7 |
| Rb 52 | 4.184 | 3.415 | −1.418 | held |  | 7, 7, 7 |
| Rb 53 | 5.822 | 5.943 | 1.418 | held |  | 7, 7, 7 |
| Rb 54 | 0.819 | 1.264 | 1.693 | held |  | 7, 7, 7 |
| Rb 55 | 8.992 | 7.531 | 4.571 | 0.598 | +0.043 | 7, 5, 4 |
| Rb 56 | 3.745 | 3.459 | 5.099 | 0.531 | +0.296 | 7, 5, 4 |

These are the cut slab's bonds that have an atom within 2 Å of the outermost ones, with the same pairs of atoms after relaxing.

| Bond | Count | Mean and range as cut (Å) | Relaxed (Å) |
| --- | --- | --- | --- |
| B–O | 12 | 1.381 (1.36 to 1.43) | 1.384 (1.34 to 1.46) |
| Cu–O | 14 | 1.831 (1.79 to 1.87) | 1.850 (1.75 to 2.03) |
| Rb–O | 28 | 3.011 (2.84 to 3.39) | 3.005 (2.61 to 3.92) |

The surface stress f is the face's pull on the crystal along it. VASP printed these stresses for the slab's lowest point and then for the crystal, where a negative one is tension. x and y are those of the coordinates above, in which the surface cell's edges are (7.965, 0.000) and (2.041, 9.358) Å.

```
  Direction    XX          YY          ZZ          XY          YZ          ZX
  in kB      -3.62982    -3.75522    -1.89664     0.91582    -0.06305    -0.06725

  Direction    XX          YY          ZZ          XY          YZ          ZX
  in kB      -4.52447    -4.82766    -5.03403    -0.05250     0.00000     0.00000
```

With the slab's cell of 2112.4 Å³, and the 927.3 Å³ that its atoms fill in the crystal, f = −0.01 (σ_slab V_slab − σ_crystal V_crystal)/2A in N/m. So f_xx = −0.01 × (−3.630 × 2112.4 − (−4.524) × 927.3)/(2 × 74.53) = 0.23 N/m, and likewise f_yy = 0.23 and f_xy = −0.13. Its principal values are 0.10 and 0.37 N/m. A positive value means that the face would shrink, and each is the mean of the slab's two sides.

At point 1, one step from the lowest, the slab's stress was:

```
  Direction    XX          YY          ZZ          XY          YZ          ZX
  in kB      -3.10631    -2.87408    -1.76038     0.78055    -0.38420    -0.21516
```

That step changes a principal value by at most 0.12 N/m.

The error bar of this face's principal stresses, in N/m, is 0.116 for the last step and 0.290 for the mesh, as tested on (100), which combine as √(0.116² + 0.290²) = 0.312. It leaves out the thickness and the held atoms.

By Tersoff and Hamann's rule, an STM's current follows the density of the states between the Fermi level and the bias, at the tip. The tip is set to follow the density that those states have on average 2.5 Å above the outermost atom, or 8 times their largest near 5 Å if that is more. From VASP's partial densities the program returned:

| States | Window on the slab's zero (eV) | Levels in it | Density followed (e/Å³) | Lowest and highest tip (Å) | Corrugation (Å) |
| --- | --- | --- | --- | --- | --- |
| filled | −1.78 to −1.27 | 16 | 4.27e−05 | −1.85 and 3.46 | at least 5.31 |

The tip is kept between −2.0 and 5 Å. An image that rests on few levels depends on the k-mesh. A crystal with a gap would have to be doped, or be a thin film on a conductor, to be imaged.

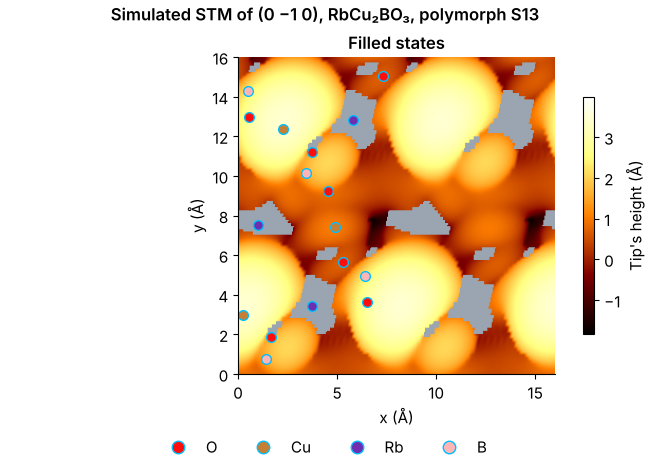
The (010) slab's upper side, which is (0 −1 0), in a simulated constant-current STM, from its filled states within 0.5 eV of the gap. Heights are from the outermost atom, and the atoms within 1.2 Å of that are marked in the left half. In the grey areas the tip came within 1.5 Å of an atom, or within 0.15 Å of its lowest allowed height, before it reached that current, and gaps of under about 1 Å between such areas are grey too.

### What the slabs give

| Face | DFT (J/m²) | PET-MAD (J/m²) | Ratio | 2γ in DFT (meV/Å²) |
| --- | --- | --- | --- | --- |
| (100) | 0.219 | 0.244 | 0.90 | 27.4 |
| (001) | 0.600 | 0.615 | 0.98 | 74.9 |
| (010) | 0.635 | 0.651 | 0.98 | 79.3 |

The errors of (100) in J/m² are 0.000 for further relaxation, 0.002 for the thickness and 0.000 for the mesh, which combine as √(0.000² + 0.002² + 0.000²) = 0.002 (rounded up to 0.01). The errors of (001) in J/m² are 0.001 for further relaxation, 0.138 for the thickness and 0.000 for the mesh, which combine as √(0.001² + 0.138² + 0.000²) = 0.138. The errors of (010) in J/m² are 0.000 for further relaxation, 0.057 for the thickness, 0.063 for a rearrangement that molecules set off and 0.000 for the mesh, which combine as √(0.000² + 0.057² + 0.063² + 0.000²) = 0.085. The mesh's was found on (100), and is taken for every face. The error bars cover further relaxation, the thickness and the mesh, and on (010) alone a rearrangement that molecules set off. They don't cover the functional's own error.

The least work that parts the crystal along (100) is that of making two faces, 2γ = 0.439 J/m². A real crack takes more.

### Result

Of the 3 faces calculated in r²SCAN+rVV10, the lowest is (100) at 0.22 ± 0.01 J/m², with O, Rb and Cu outermost. Its cut breaks 8 Rb–O bonds in each surface cell. Making two such faces takes 2γ = 0.44 J/m², or 27 meV/Å². Next come (001) at 0.60 ± 0.14 and (010) at 0.64 ± 0.08 J/m². PET-MAD gives 0.24, 0.61 and 0.65 for these. The error bars cover further relaxation, the thickness and the mesh, and on (010) alone a rearrangement that molecules set off. They don't cover the functional's own error. In PET-MAD the 11 faces run from 0.24 to 1.03 J/m².

By PET-MAD's energies the equilibrium crystal has the most area on (100) (57% of its area), (001) (19%) and (010) (17%), with a mean of 0.43 J/m².

### Limits

The faces are clean, in vacuum and at 0 K, and have the crystal's own composition. A rearrangement that one shake missed, a reconstruction in a larger cell, another termination or adsorbed molecules could lower them. The two sides of (010) differ, so its energy is their mean. In PET-MAD an atom moves over 2 Å on (101), (102), (011), (1 1 −2) and (1 0 −1), which may be a reaction. DFT didn't check that, and the ranking depends on it.

## Band edges against the vacuum of RbCu₂BO₃, polymorph S13

### Set-up

The slabs are cut from polymorph S13, as DFT relaxed it. The slabs are those of the surface energies, with the same indices.

A crystal's levels have no zero of their own, so a slab ties them to the vacuum. A thin slab's own levels are moved by its faces and by confinement, so the crystal's edges are carried into it instead, by the potential at the cores of the atoms in its middle. The ionisation energy runs from the valence top to the vacuum, and the electron affinity from the conduction bottom. Both depend on the face, through its dipole.

### The crystal

In r²SCAN+rVV10 on a 4×3×3 mesh, VASP printed the potential at each atom's core, and the levels at the k-points of the two edges:

```
 average (electrostatic) potential at core
       1 -32.2004       2 -32.2004       3 -32.2004       4 -32.2004       5-123.1416
       6-123.1416       7-122.1632       8-122.2662       9-122.1632      10-122.2662
      11-122.1632      12-122.1632      13-123.1416      14-122.2662      15-123.1416
      16-122.2662      17 -62.1239      18 -62.4723      19 -62.3572      20 -62.3572
      21 -62.4723      22 -62.1239      23 -62.3572      24 -62.3572      25 -58.6108
      26 -58.6108      27 -58.6108      28 -58.6108

 k-point     1 :       0.0000    0.0000    0.0000
  band No.  band energies     occupation 
    102       1.3646      2.00000
    103       1.4594      2.00000
    104       1.6261      2.00000
    105       3.7911      0.00000
    106       4.4705      0.00000
    107       4.9470      0.00000
```

The highest filled level is 1.626 eV and the lowest empty one 3.791, on the crystal's own zero. The band structure of this state, which has more k-points and is given with its DFT results, found its top 0.000 eV above the mesh's, so at 1.626 eV, and a gap of 2.165.

### The (100) face

The slab has 56 atoms in 2 repeats of the crystal, and as cut is 11.2 Å thick. No thicker one was run in DFT.

This is VASP's electrostatic energy of an electron, averaged over planes, on the slab's own zero. Each pair is a height above the slab's middle in Å and the energy in eV.

```
−13.05 2.789; −12.55 2.790; −12.05 2.792; −11.55 2.795; −11.05 2.798; −10.55 2.803; −10.05 2.808; −9.55 2.813; −9.05 2.818; −8.55 2.823; −8.05 2.824; −7.55 2.810; −7.05 2.729; −6.55 2.290; −6.05 −0.167; −5.55 −5.934; −5.05 −7.471; −4.55 −2.955; −4.05 −2.501; −3.55 −2.358; −3.05 −2.907; −2.55 −1.603; −2.05 −4.126; −1.55 −7.395; −1.05 −4.818; −0.55 0.843; −0.05 2.326; 0.45 1.394; 0.95 −3.771; 1.45 −7.236; 1.95 −5.167; 2.45 −1.417; 2.95 −2.942; 3.45 −2.161; 3.95 −2.767; 4.45 −2.261; 4.95 −6.947; 5.45 −6.668; 5.95 −1.261; 6.45 2.084; 6.95 2.691; 7.45 2.803; 7.95 2.823; 8.45 2.823; 8.95 2.819; 9.45 2.814; 9.95 2.809; 10.45 2.804; 10.95 2.799; 11.45 2.795; 11.95 2.792; 12.45 2.790; 12.95 2.789
```

The vacuum level, read 1.5 Å from the cell's edge, is 2.792 eV. It changes by 0.004 eV over the next 0.7 Å inward.

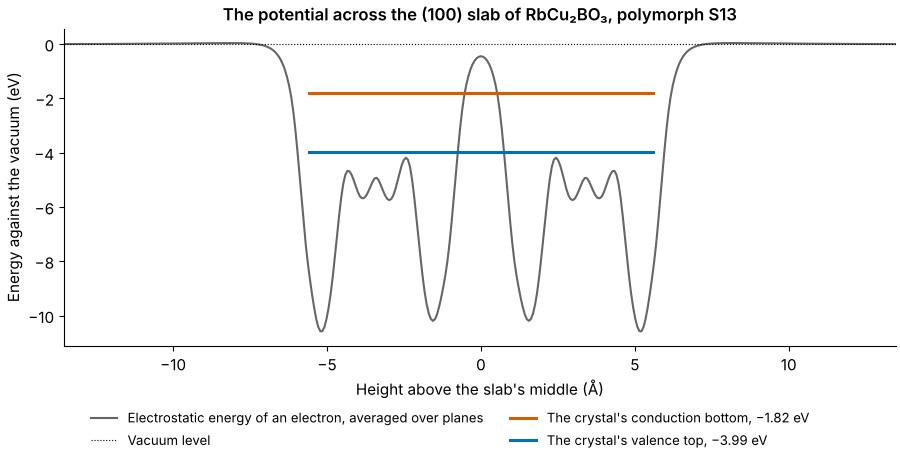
The potential across the (100) slab in r²SCAN+rVV10, with the crystal's band edges placed on it.

VASP printed the potential at each atom's core, and the levels at the k-points of the slab's highest filled one and its lowest empty one:

```
 average (electrostatic) potential at core
       1 -34.8506       2 -34.8506       3 -35.0189       4 -35.0189       5 -35.0196
       6 -35.0196       7 -34.8510       8 -34.8510       9-124.8487      10-124.8487
      11-125.8059      12-125.8059      13-124.8934      14-124.8934      15-124.9819
      16-124.9819      17-125.9473      18-125.9473      19-125.0952      20-125.0952
      21-125.0952      22-125.0952      23-125.9473      24-125.9473      25-124.9819
      26-124.9819      27-124.8933      28-124.8933      29-125.8059      30-125.8059
      31-124.8487      32-124.8487      33 -64.9967      34 -64.9967      35 -64.9134
      36 -65.2545      37 -65.2545      38 -64.9134      39 -65.1624      40 -65.1624
      41 -65.1625      42 -65.1625      43 -64.9133      44 -65.2546      45 -65.2546
      46 -64.9133      47 -64.9968      48 -64.9968      49 -61.8657      50 -61.8657
      51 -61.4520      52 -61.4520      53 -61.4520      54 -61.4520      55 -61.8657
      56 -61.8657

 k-point     1 :       0.0000    0.0000    0.0000
  band No.  band energies     occupation 
    206      -1.2736      2.00000
    207      -1.1402      2.00000
    208      -1.1289      2.00000
    209       1.0374      0.00000
    210       1.3612      0.00000
    211       1.4017      0.00000
```

The potential at each atom's core, in eV, is compared with that at the same site of the crystal. The atoms marked as inner give the shift between the two zeros, and the others show how far the face's influence reaches.

| Atom | Height (Å) | In the slab | In the crystal | Shift | Inner |
| --- | --- | --- | --- | --- | --- |
| O 9 | −5.57 | −124.849 | −122.266 | −2.582 |  |
| O 10 | −5.57 | −124.849 | −122.266 | −2.582 |  |
| Rb 49 | −5.33 | −61.866 | −58.611 | −3.255 |  |
| Rb 50 | −5.33 | −61.866 | −58.611 | −3.255 |  |
| Cu 33 | −5.19 | −64.997 | −62.357 | −2.640 |  |
| Cu 34 | −5.19 | −64.997 | −62.357 | −2.640 |  |
| O 11 | −4.97 | −125.806 | −123.142 | −2.664 |  |
| O 12 | −4.97 | −125.806 | −123.142 | −2.664 |  |
| B 1 | −4.81 | −34.851 | −32.200 | −2.650 |  |
| B 2 | −4.81 | −34.851 | −32.200 | −2.650 |  |
| O 13 | −3.96 | −124.893 | −122.163 | −2.730 |  |
| O 14 | −3.96 | −124.893 | −122.163 | −2.730 |  |
| Cu 35 | −3.39 | −64.913 | −62.124 | −2.789 |  |
| Cu 38 | −3.39 | −64.913 | −62.124 | −2.789 |  |
| Cu 36 | −3.37 | −65.254 | −62.472 | −2.782 |  |
| Cu 37 | −3.37 | −65.254 | −62.472 | −2.782 |  |
| O 15 | −2.84 | −124.982 | −122.163 | −2.819 | yes |
| O 16 | −2.84 | −124.982 | −122.163 | −2.819 | yes |
| B 3 | −1.95 | −35.019 | −32.200 | −2.819 | yes |
| B 4 | −1.95 | −35.019 | −32.200 | −2.819 | yes |
| O 17 | −1.78 | −125.947 | −123.142 | −2.806 | yes |
| O 18 | −1.78 | −125.947 | −123.142 | −2.806 | yes |
| Cu 39 | −1.51 | −65.162 | −62.357 | −2.805 | yes |
| Cu 40 | −1.51 | −65.162 | −62.357 | −2.805 | yes |
| Rb 51 | −1.37 | −61.452 | −58.611 | −2.841 | yes |
| Rb 52 | −1.37 | −61.452 | −58.611 | −2.841 | yes |
| O 19 | −1.13 | −125.095 | −122.266 | −2.829 | yes |
| O 20 | −1.13 | −125.095 | −122.266 | −2.829 | yes |
| O 21 | 1.13 | −125.095 | −122.266 | −2.829 | yes |
| O 22 | 1.13 | −125.095 | −122.266 | −2.829 | yes |
| Rb 53 | 1.37 | −61.452 | −58.611 | −2.841 | yes |
| Rb 54 | 1.37 | −61.452 | −58.611 | −2.841 | yes |
| Cu 41 | 1.51 | −65.162 | −62.357 | −2.805 | yes |
| Cu 42 | 1.51 | −65.162 | −62.357 | −2.805 | yes |
| O 23 | 1.78 | −125.947 | −123.142 | −2.806 | yes |
| O 24 | 1.78 | −125.947 | −123.142 | −2.806 | yes |
| B 5 | 1.95 | −35.020 | −32.200 | −2.819 | yes |
| B 6 | 1.95 | −35.020 | −32.200 | −2.819 | yes |
| O 25 | 2.84 | −124.982 | −122.163 | −2.819 | yes |
| O 26 | 2.84 | −124.982 | −122.163 | −2.819 | yes |
| Cu 44 | 3.37 | −65.255 | −62.472 | −2.782 |  |
| Cu 45 | 3.37 | −65.255 | −62.472 | −2.782 |  |
| Cu 43 | 3.39 | −64.913 | −62.124 | −2.789 |  |
| Cu 46 | 3.39 | −64.913 | −62.124 | −2.789 |  |
| O 27 | 3.96 | −124.893 | −122.163 | −2.730 |  |
| O 28 | 3.96 | −124.893 | −122.163 | −2.730 |  |
| B 7 | 4.81 | −34.851 | −32.200 | −2.651 |  |
| B 8 | 4.81 | −34.851 | −32.200 | −2.651 |  |
| O 29 | 4.97 | −125.806 | −123.142 | −2.664 |  |
| O 30 | 4.97 | −125.806 | −123.142 | −2.664 |  |
| Cu 47 | 5.19 | −64.997 | −62.357 | −2.640 |  |
| Cu 48 | 5.19 | −64.997 | −62.357 | −2.640 |  |
| Rb 55 | 5.33 | −61.866 | −58.611 | −3.255 |  |
| Rb 56 | 5.33 | −61.866 | −58.611 | −3.255 |  |
| O 31 | 5.57 | −124.849 | −122.266 | −2.582 |  |
| O 32 | 5.57 | −124.849 | −122.266 | −2.582 |  |

The 24 inner atoms' mean shift is −2.820 eV, with a scatter of 0.013.

So the crystal's valence top lies at 1.626 + (−2.820) = −1.194 eV on the slab's zero. The ionisation energy is 2.792 − (−1.194) = 3.986 eV. The electron affinity is that less the gap, 3.986 − 2.165 = 1.821 eV.

To test the mesh, the slab's starting geometry is run on 3×2×1 and on 4×3×1. The cores' potentials and the planar averages, on each in turn:

```
 average (electrostatic) potential at core
       1 -34.8337       2 -34.8337       3 -34.9823       4 -34.9823       5 -34.9830
       6 -34.9830       7 -34.8341       8 -34.8341       9-124.8328      10-124.8328
      11-125.7892      12-125.7892      13-124.8622      14-124.8622      15-124.9458
      16-124.9458      17-125.9179      18-125.9179      19-125.0636      20-125.0636
      21-125.0636      22-125.0636      23-125.9179      24-125.9179      25-124.9458
      26-124.9458      27-124.8622      28-124.8622      29-125.7893      30-125.7893
      31-124.8328      32-124.8328      33 -64.9838      34 -64.9838      35 -64.8739
      36 -65.2210      37 -65.2210      38 -64.8739      39 -65.1158      40 -65.1158
      41 -65.1159      42 -65.1159      43 -64.8739      44 -65.2211      45 -65.2211
      46 -64.8739      47 -64.9839      48 -64.9839      49 -61.8795      50 -61.8795
      51 -61.4241      52 -61.4241      53 -61.4241      54 -61.4241      55 -61.8795
      56 -61.8795

−12.05 2.771; −10.55 2.781; −9.05 2.795; −7.55 2.778; −6.05 −0.422; −4.55 −2.811; −3.05 −2.853; −1.55 −7.362; −0.05 2.362; 1.45 −7.204; 2.95 −2.891; 4.45 −2.139; 5.95 −1.544; 7.45 2.770; 8.95 2.795; 10.45 2.782; 11.95 2.771

 average (electrostatic) potential at core
       1 -34.8473       2 -34.8473       3 -34.9943       4 -34.9943       5 -34.9950
       6 -34.9950       7 -34.8476       8 -34.8476       9-124.8576      10-124.8576
      11-125.8093      12-125.8093      13-124.8787      14-124.8787      15-124.9565
      16-124.9565      17-125.9271      18-125.9271      19-125.0698      20-125.0698
      21-125.0698      22-125.0698      23-125.9271      24-125.9271      25-124.9565
      26-124.9565      27-124.8787      28-124.8787      29-125.8093      30-125.8093
      31-124.8576      32-124.8576      33 -64.9936      34 -64.9936      35 -64.8884
      36 -65.2364      37 -65.2364      38 -64.8884      39 -65.1343      40 -65.1343
      41 -65.1343      42 -65.1343      43 -64.8883      44 -65.2365      45 -65.2365
      46 -64.8883      47 -64.9936      48 -64.9936      49 -61.8941      50 -61.8941
      51 -61.4397      52 -61.4397      53 -61.4396      54 -61.4396      55 -61.8941
      56 -61.8941

−12.05 2.797; −10.55 2.797; −9.05 2.796; −7.55 2.771; −6.05 −0.431; −4.55 −2.822; −3.05 −2.864; −1.55 −7.373; −0.05 2.349; 1.45 −7.215; 2.95 −2.902; 4.45 −2.150; 5.95 −1.553; 7.45 2.762; 8.95 2.796; 10.45 2.797; 11.95 2.797
```

The vacuum level less the inner cores' mean is 2.771 − (−89.575) = 92.346 eV on the first, and 2.797 − (−89.587) = 92.384 on the second.

At each point of the relaxation the driver returned the mean vacuum level and the held cores' mean potential, in eV.

| Point | Vacuum | Cores | Difference |
| --- | --- | --- | --- |
| 1 | 2.771 | −89.575 | 92.346 |
| 2 | 2.792 | −89.610 | 92.402 |

For both energies the error in eV is 0.013 for the inner cores' scatter, 0.056 for the last step of the relaxation and 0.038 for the mesh, which combine as √(0.013² + 0.056² + 0.038²) = 0.069. The slab's highest filled level lies 0.07 eV above the crystal's valence top. Within the atoms' spheres it is 70% Cu d, 18% O p and 12% Cu s, with 78% on the 57% of the atoms that lie within 2.5 Å of the outermost. The slab's lowest empty level lies 0.07 eV above the crystal's conduction bottom. Within the atoms' spheres it is 54% Cu d, 12% O s and 12% O p, with 39% on the 57% of the atoms that lie within 2.5 Å of the outermost.

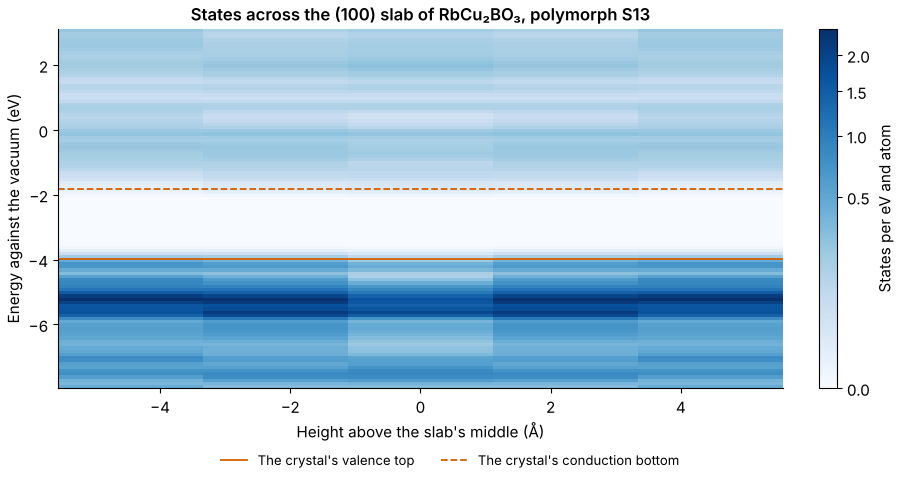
The density of states in slices across the (100) slab in r²SCAN+rVV10, counting only what lies within the atoms' spheres, with each atom shared between its two nearest slices. It comes from a 3×2×1 mesh with each level broadened by a Gaussian of 0.1 eV, so edges are blurred and a wide band can show false dips. The colour scale is stretched at its low end, so that faint states show.

These are the states per eV and atom near the edges, by slices of height in Å, for the upper half of the slab. Energies are in eV from the crystal's valence top.

| Energy | −1.1 to 1.1 | 1.1 to 3.3 | 3.3 to 5.6 |
| --- | --- | --- | --- |
| −2.33 | 0.375 | 0.621 | 0.546 |
| −2.13 | 0.474 | 0.715 | 0.586 |
| −1.93 | 0.378 | 0.622 | 0.477 |
| −1.73 | 1.486 | 1.880 | 1.415 |
| −1.53 | 1.633 | 1.833 | 1.644 |
| −1.33 | 1.639 | 2.168 | 2.043 |
| −1.13 | 1.424 | 1.951 | 2.125 |
| −0.93 | 0.877 | 1.138 | 1.131 |
| −0.73 | 0.442 | 0.737 | 0.877 |
| −0.53 | 0.158 | 0.414 | 0.560 |
| −0.33 | 0.329 | 0.456 | 0.456 |
| −0.13 | 0.381 | 0.603 | 0.708 |
| 0.07 | 0.090 | 0.168 | 0.194 |
| 0.27 | 0.004 | 0.007 | 0.007 |
| 0.47 | 0.000 | 0.000 | 0.000 |
| 0.67 | 0.000 | 0.000 | 0.000 |
| 0.87 | 0.000 | 0.000 | 0.000 |
| 1.07 | 0.000 | 0.000 | 0.000 |
| 1.27 | 0.000 | 0.000 | 0.000 |
| 1.47 | 0.000 | 0.000 | 0.000 |
| 1.67 | 0.000 | 0.000 | 0.000 |
| 1.87 | 0.000 | 0.000 | 0.000 |
| 2.07 | 0.006 | 0.004 | 0.002 |
| 2.27 | 0.024 | 0.019 | 0.008 |
| 2.47 | 0.064 | 0.058 | 0.036 |
| 2.67 | 0.095 | 0.091 | 0.064 |
| 2.87 | 0.107 | 0.134 | 0.135 |
| 3.07 | 0.143 | 0.185 | 0.167 |
| 3.27 | 0.205 | 0.223 | 0.185 |
| 3.47 | 0.182 | 0.221 | 0.227 |
| 3.67 | 0.150 | 0.173 | 0.176 |
| 3.87 | 0.246 | 0.263 | 0.245 |
| 4.07 | 0.109 | 0.144 | 0.158 |
| 4.27 | 0.058 | 0.087 | 0.128 |
| 4.47 | 0.048 | 0.069 | 0.124 |

### The (001) face

The slab has 56 atoms in 2 repeats of the crystal, and as cut is 19.7 Å thick. No thicker one was run in DFT.

This is VASP's electrostatic energy of an electron, averaged over planes, on the slab's own zero. Each pair is a height above the slab's middle in Å and the energy in eV.

```
−17.32 3.116; −16.82 3.116; −16.32 3.116; −15.82 3.116; −15.32 3.117; −14.82 3.117; −14.32 3.117; −13.82 3.118; −13.32 3.118; −12.82 3.118; −12.32 3.118; −11.82 3.118; −11.32 3.117; −10.82 3.113; −10.32 3.096; −9.82 2.998; −9.32 2.405; −8.82 0.732; −8.32 −2.723; −7.82 −4.666; −7.32 −4.786; −6.82 −5.508; −6.32 −1.103; −5.82 −1.863; −5.32 −1.919; −4.82 −1.467; −4.32 −1.255; −3.82 −3.854; −3.32 −4.841; −2.82 −3.481; −2.32 −4.599; −1.82 −3.336; −1.32 −5.017; −0.82 −3.414; −0.32 −0.788; 0.18 −0.526; 0.68 −2.227; 1.18 −5.497; 1.68 −3.021; 2.18 −4.448; 2.68 −3.997; 3.18 −3.762; 3.68 −4.994; 4.18 −1.587; 4.68 −1.267; 5.18 −1.827; 5.68 −2.108; 6.18 −0.911; 6.68 −4.253; 7.18 −5.394; 7.68 −4.345; 8.18 −3.876; 8.68 −0.032; 9.18 2.012; 9.68 2.918; 10.18 3.082; 10.68 3.110; 11.18 3.116; 11.68 3.118; 12.18 3.118; 12.68 3.118; 13.18 3.118; 13.68 3.118; 14.18 3.118; 14.68 3.117; 15.18 3.117; 15.68 3.116; 16.18 3.116; 16.68 3.116; 17.18 3.116
```

The vacuum level, read 1.5 Å from the cell's edge, is 3.116 eV. It changes by 0.001 eV over the next 0.7 Å inward.

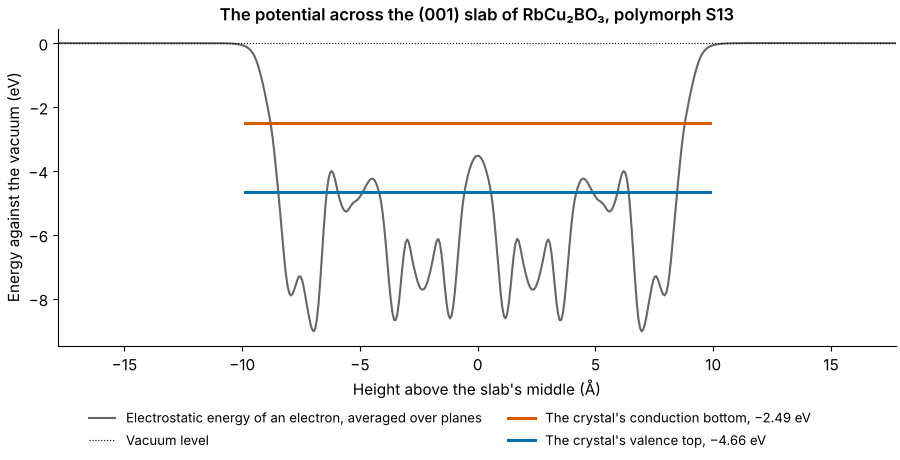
The potential across the (001) slab in r²SCAN+rVV10, with the crystal's band edges placed on it.

VASP printed the potential at each atom's core, and the levels at the k-points of the slab's highest filled one and its lowest empty one:

```
 average (electrostatic) potential at core
       1 -34.5607       2 -34.7655       3 -35.2897       4 -35.3929       5 -35.3929
       6 -35.2897       7 -34.7656       8 -34.5608       9-124.5142      10-124.4969
      11-124.6502      12-125.4940      13-125.6487      14-124.8954      15-125.2522
      16-125.2580      17-126.3191      18-126.3233      19-125.3591      20-125.4654
      21-125.4654      22-125.3591      23-126.3233      24-126.3191      25-125.2580
      26-125.2522      27-124.8954      28-125.6487      29-125.4939      30-124.6502
      31-124.4968      32-124.5141      33 -64.5063      34 -64.5023      35 -64.6330
      36 -64.9671      37 -65.4328      38 -65.7051      39 -65.3220      40 -65.5472
      41 -65.5472      42 -65.3220      43 -65.7051      44 -65.4328      45 -64.9670
      46 -64.6330      47 -64.5023      48 -64.5062      49 -61.4671      50 -61.6399
      51 -61.9166      52 -61.7989      53 -61.7989      54 -61.9166      55 -61.6399
      56 -61.4670

 k-point     3 :       0.0000    0.3333    0.0000
  band No.  band energies     occupation 
    206      -1.2908      2.00000
    207      -0.8342      2.00000
    208      -0.8339      2.00000
    209       0.8517      0.00000
    210       1.2897      0.00000
    211       1.4532      0.00000

 k-point     1 :       0.0000    0.0000    0.0000
  band No.  band energies     occupation 
    206      -1.2919      2.00000
    207      -0.8638      2.00000
    208      -0.8636      2.00000
    209       0.7656      0.00000
    210       1.2512      0.00000
    211       1.4338      0.00000
```

The potential at each atom's core, in eV, is compared with that at the same site of the crystal. The atoms marked as inner give the shift between the two zeros, and the others show how far the face's influence reaches.

| Atom | Height (Å) | In the slab | In the crystal | Shift | Inner |
| --- | --- | --- | --- | --- | --- |
| Rb 49 | −8.51 | −61.467 | −58.611 | −2.856 |  |
| O 9 | −8.20 | −124.514 | −122.266 | −2.248 |  |
| O 10 | −7.84 | −124.497 | −122.163 | −2.334 |  |
| Cu 33 | −7.71 | −64.506 | −62.357 | −2.149 |  |
| B 1 | −7.70 | −34.561 | −32.200 | −2.360 |  |
| Cu 34 | −7.20 | −64.502 | −62.124 | −2.378 |  |
| Cu 35 | −7.12 | −64.633 | −62.472 | −2.161 |  |
| O 11 | −6.99 | −124.650 | −123.142 | −1.509 |  |
| O 12 | −6.99 | −125.494 | −123.142 | −2.352 |  |
| O 13 | −6.61 | −125.649 | −122.163 | −3.486 |  |
| B 2 | −6.46 | −34.766 | −32.200 | −2.565 |  |
| O 14 | −5.82 | −124.895 | −122.266 | −2.629 |  |
| Cu 36 | −5.28 | −64.967 | −62.357 | −2.610 |  |
| Rb 50 | −5.27 | −61.640 | −58.611 | −3.029 |  |
| Cu 37 | −4.16 | −65.433 | −62.357 | −3.076 | yes |
| Rb 51 | −3.60 | −61.917 | −58.611 | −3.306 | yes |
| O 15 | −3.56 | −125.252 | −122.266 | −2.986 | yes |
| O 16 | −3.48 | −125.258 | −122.163 | −3.095 | yes |
| B 3 | −3.09 | −35.290 | −32.200 | −3.089 | yes |
| O 17 | −2.56 | −126.319 | −123.142 | −3.178 | yes |
| Cu 38 | −2.34 | −65.705 | −62.472 | −3.233 | yes |
| Cu 39 | −2.34 | −65.322 | −62.124 | −3.198 | yes |
| O 18 | −2.12 | −126.323 | −123.142 | −3.182 | yes |
| B 4 | −1.59 | −35.393 | −32.200 | −3.192 | yes |
| O 19 | −1.20 | −125.359 | −122.163 | −3.196 | yes |
| O 20 | −1.12 | −125.465 | −122.266 | −3.199 | yes |
| Rb 52 | −1.08 | −61.799 | −58.611 | −3.188 | yes |
| Cu 40 | −0.51 | −65.547 | −62.357 | −3.190 | yes |
| Cu 41 | 0.51 | −65.547 | −62.357 | −3.190 | yes |
| Rb 53 | 1.08 | −61.799 | −58.611 | −3.188 | yes |
| O 21 | 1.12 | −125.465 | −122.266 | −3.199 | yes |
| O 22 | 1.20 | −125.359 | −122.163 | −3.196 | yes |
| B 5 | 1.59 | −35.393 | −32.200 | −3.192 | yes |
| O 23 | 2.12 | −126.323 | −123.142 | −3.182 | yes |
| Cu 42 | 2.34 | −65.322 | −62.124 | −3.198 | yes |
| Cu 43 | 2.34 | −65.705 | −62.472 | −3.233 | yes |
| O 24 | 2.56 | −126.319 | −123.142 | −3.178 | yes |
| B 6 | 3.09 | −35.290 | −32.200 | −3.089 | yes |
| O 25 | 3.48 | −125.258 | −122.163 | −3.095 | yes |
| O 26 | 3.56 | −125.252 | −122.266 | −2.986 | yes |
| Rb 54 | 3.60 | −61.917 | −58.611 | −3.306 | yes |
| Cu 44 | 4.16 | −65.433 | −62.357 | −3.076 | yes |
| Rb 55 | 5.27 | −61.640 | −58.611 | −3.029 |  |
| Cu 45 | 5.28 | −64.967 | −62.357 | −2.610 |  |
| O 27 | 5.82 | −124.895 | −122.266 | −2.629 |  |
| B 7 | 6.46 | −34.766 | −32.200 | −2.565 |  |
| O 28 | 6.61 | −125.649 | −122.163 | −3.486 |  |
| O 29 | 6.99 | −125.494 | −123.142 | −2.352 |  |
| O 30 | 6.99 | −124.650 | −123.142 | −1.509 |  |
| Cu 46 | 7.12 | −64.633 | −62.472 | −2.161 |  |
| Cu 47 | 7.20 | −64.502 | −62.124 | −2.378 |  |
| B 8 | 7.70 | −34.561 | −32.200 | −2.360 |  |
| Cu 48 | 7.71 | −64.506 | −62.357 | −2.149 |  |
| O 31 | 7.84 | −124.497 | −122.163 | −2.334 |  |
| O 32 | 8.20 | −124.514 | −122.266 | −2.248 |  |
| Rb 56 | 8.51 | −61.467 | −58.611 | −2.856 |  |

The 28 inner atoms' mean shift is −3.165 eV, with a scatter of 0.076.

So the crystal's valence top lies at 1.626 + (−3.165) = −1.539 eV on the slab's zero. The ionisation energy is 3.116 − (−1.539) = 4.655 eV. The electron affinity is that less the gap, 4.655 − 2.165 = 2.490 eV.

At each point of the relaxation the driver returned the mean vacuum level and the held cores' mean potential, in eV.

| Point | Vacuum | Cores | Difference |
| --- | --- | --- | --- |
| 1 | 3.121 | −86.501 | 89.622 |
| 2 | 3.116 | −86.456 | 89.572 |

For both energies the error in eV is 0.076 for the inner cores' scatter, 0.050 for the last step of the relaxation and 0.038 for the mesh, which combine as √(0.076² + 0.050² + 0.038²) = 0.099, with the mesh's taken from (100). The slab's highest filled level lies 0.71 eV above the crystal's valence top. Within the atoms' spheres it is 72% Cu d, 18% O p and 10% Cu s, with 95% on the 39% of the atoms that lie within 2.5 Å of the outermost. The slab's lowest empty level lies 0.14 eV above the crystal's conduction bottom. Within the atoms' spheres it is 57% Cu d, 12% O s and 11% O p, with 5% on the 39% of the atoms that lie within 2.5 Å of the outermost.

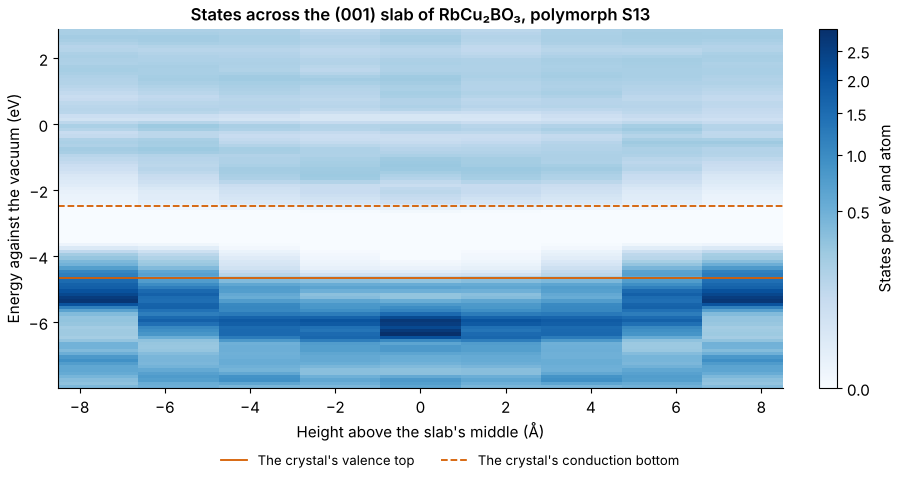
The density of states in slices across the (001) slab in r²SCAN+rVV10, counting only what lies within the atoms' spheres, with each atom shared between its two nearest slices. It comes from a 3×3×1 mesh with each level broadened by a Gaussian of 0.1 eV, so edges are blurred and a wide band can show false dips. The colour scale is stretched at its low end, so that faint states show.

These are the states per eV and atom near the edges, by slices of height in Å, for the upper half of the slab. Energies are in eV from the crystal's valence top.

| Energy | −0.9 to 0.9 | 0.9 to 2.8 | 2.8 to 4.7 | 4.7 to 6.6 | 6.6 to 8.5 |
| --- | --- | --- | --- | --- | --- |
| −2.49 | 0.526 | 0.560 | 0.532 | 0.442 | 0.944 |
| −2.29 | 0.633 | 0.626 | 0.489 | 0.365 | 0.491 |
| −2.09 | 0.787 | 0.712 | 0.503 | 0.262 | 0.473 |
| −1.89 | 1.015 | 1.212 | 0.787 | 0.318 | 0.311 |
| −1.69 | 2.935 | 1.558 | 1.585 | 0.862 | 0.257 |
| −1.49 | 2.283 | 1.430 | 1.539 | 1.039 | 0.225 |
| −1.29 | 2.685 | 2.013 | 1.874 | 1.718 | 0.301 |
| −1.09 | 1.550 | 1.248 | 1.294 | 1.218 | 0.386 |
| −0.89 | 0.975 | 0.820 | 1.053 | 1.717 | 1.164 |
| −0.69 | 0.530 | 0.622 | 0.750 | 1.458 | 2.738 |
| −0.49 | 0.306 | 0.344 | 0.590 | 1.757 | 2.342 |
| −0.29 | 0.658 | 0.622 | 0.740 | 1.182 | 1.724 |
| −0.09 | 0.310 | 0.362 | 0.408 | 0.739 | 1.463 |
| 0.11 | 0.044 | 0.053 | 0.131 | 0.704 | 1.267 |
| 0.31 | 0.003 | 0.007 | 0.062 | 0.438 | 0.774 |
| 0.51 | 0.000 | 0.002 | 0.024 | 0.211 | 0.360 |
| 0.71 | 0.000 | 0.000 | 0.007 | 0.116 | 0.212 |
| 0.91 | 0.000 | 0.000 | 0.000 | 0.013 | 0.023 |
| 1.11 | 0.000 | 0.000 | 0.000 | 0.000 | 0.000 |
| 1.31 | 0.000 | 0.000 | 0.000 | 0.000 | 0.000 |
| 1.51 | 0.000 | 0.000 | 0.000 | 0.000 | 0.000 |
| 1.71 | 0.000 | 0.000 | 0.000 | 0.000 | 0.000 |
| 1.91 | 0.000 | 0.000 | 0.000 | 0.000 | 0.000 |
| 2.11 | 0.005 | 0.003 | 0.002 | 0.001 | 0.000 |
| 2.31 | 0.063 | 0.037 | 0.024 | 0.010 | 0.002 |
| 2.51 | 0.101 | 0.070 | 0.041 | 0.014 | 0.003 |
| 2.71 | 0.111 | 0.094 | 0.063 | 0.028 | 0.009 |
| 2.91 | 0.107 | 0.146 | 0.123 | 0.063 | 0.019 |
| 3.11 | 0.177 | 0.226 | 0.180 | 0.083 | 0.029 |
| 3.31 | 0.266 | 0.264 | 0.235 | 0.147 | 0.066 |
| 3.51 | 0.261 | 0.216 | 0.179 | 0.122 | 0.089 |
| 3.71 | 0.192 | 0.185 | 0.182 | 0.175 | 0.147 |
| 3.91 | 0.144 | 0.147 | 0.161 | 0.186 | 0.153 |
| 4.11 | 0.093 | 0.106 | 0.141 | 0.250 | 0.252 |
| 4.31 | 0.076 | 0.077 | 0.098 | 0.148 | 0.115 |
| 4.51 | 0.171 | 0.154 | 0.195 | 0.249 | 0.153 |

### The (010) face

The slab has 56 atoms in 2 repeats of the crystal, and as cut is 12.4 Å thick. No thicker one was run in DFT.

This is VASP's electrostatic energy of an electron, averaged over planes, on the slab's own zero. Each pair is a height above the slab's middle in Å and the energy in eV.

```
−13.67 2.648; −13.17 2.648; −12.67 2.648; −12.17 2.648; −11.67 2.648; −11.17 2.649; −10.67 2.650; −10.17 2.651; −9.67 2.652; −9.17 2.654; −8.67 2.656; −8.17 2.657; −7.67 2.650; −7.17 2.611; −6.67 2.418; −6.17 1.449; −5.67 −1.647; −5.17 −5.106; −4.67 −6.873; −4.17 −3.932; −3.67 −2.589; −3.17 −0.600; −2.67 −2.161; −2.17 −3.352; −1.67 −6.618; −1.17 −4.859; −0.67 −2.742; −0.17 −1.066; 0.33 −1.721; 0.83 −2.954; 1.33 −6.074; 1.83 −5.710; 2.33 −2.753; 2.83 −1.294; 3.33 −1.342; 3.83 −3.386; 4.33 −7.310; 4.83 −6.311; 5.33 −2.938; 5.83 0.269; 6.33 2.111; 6.83 2.463; 7.33 2.537; 7.83 2.554; 8.33 2.558; 8.83 2.558; 9.33 2.558; 9.83 2.557; 10.33 2.557; 10.83 2.556; 11.33 2.556; 11.83 2.556; 12.33 2.555; 12.83 2.555; 13.33 2.555; 13.83 2.555
```

The vacuum level, read 1.5 Å from the cell's edge, is 2.648 eV below the slab and 2.555 above it. It changes by 0.001 eV over the next 0.7 Å inward.

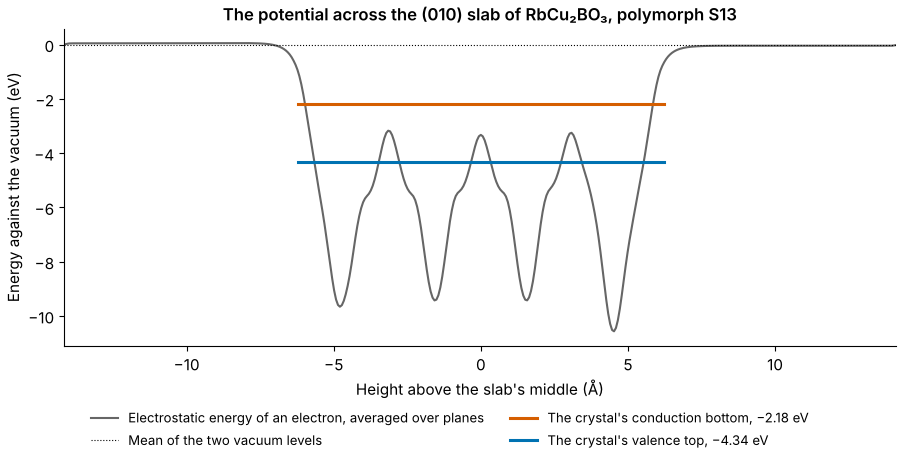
The potential across the (010) slab in r²SCAN+rVV10, with the crystal's band edges placed on it.

VASP printed the potential at each atom's core, and the levels at the k-points of the slab's highest filled one and its lowest empty one:

```
 average (electrostatic) potential at core
       1 -35.4609       2 -34.6891       3 -35.4197       4 -35.6619       5 -35.7787
       6 -35.4511       7 -35.2170       8 -35.0331       9-125.4137      10-124.7843
      11-125.3329      12-125.3703      13-126.6232      14-125.0434      15-125.3564
      16-126.6239      17-125.7445      18-125.4777      19-126.3949      20-125.6577
      21-125.6392      22-126.4402      23-125.5108      24-125.7024      25-126.9222
      26-125.4333      27-125.3164      28-126.2413      29-124.7248      30-125.3341
      31-125.7740      32-124.8305      33 -65.6238      34 -64.8307      35 -66.2922
      36 -65.2026      37 -66.2804      38 -65.6503      39 -65.7191      40 -65.7593
      41 -65.5937      42 -65.7079      43 -65.9338      44 -65.3814      45 -65.9448
      46 -65.5277      47 -65.0294      48 -65.0103      49 -61.9886      50 -62.6482
      51 -61.9304      52 -61.9827      53 -61.7784      54 -62.0631      55 -62.4794
      56 -61.8708

 k-point     1 :       0.0000    0.0000    0.0000
  band No.  band energies     occupation 
    206      -1.7288      2.00000
    207      -1.5289      2.00000
    208      -1.2766      2.00000
    209      -0.6932      0.00000
    210       0.3350      0.00000
    211       0.7532      0.00000

 k-point     2 :       0.3333    0.0000    0.0000
  band No.  band energies     occupation 
    206      -1.7193      2.00000
    207      -1.5334      2.00000
    208      -1.2995      2.00000
    209      -0.6934      0.00000
    210       0.6045      0.00000
    211       0.9327      0.00000
```

The potential at each atom's core, in eV, is compared with that at the same site of the crystal. The atoms marked as inner give the shift between the two zeros, and the others show how far the face's influence reaches.

| Atom | Height (Å) | In the slab | In the crystal | Shift | Inner |
| --- | --- | --- | --- | --- | --- |
| O 9 | −5.64 | −125.414 | −122.163 | −3.251 |  |
| Cu 33 | −5.51 | −65.624 | −62.124 | −3.500 |  |
| O 10 | −5.11 | −124.784 | −123.142 | −1.643 |  |
| Rb 49 | −5.10 | −61.989 | −58.611 | −3.378 |  |
| Cu 34 | −4.81 | −64.831 | −62.357 | −2.473 |  |
| O 11 | −4.80 | −125.333 | −122.266 | −3.067 |  |
| B 1 | −4.68 | −35.461 | −32.200 | −3.261 |  |
| B 2 | −4.55 | −34.689 | −32.200 | −2.489 |  |
| O 12 | −4.53 | −125.370 | −122.266 | −3.104 |  |
| Rb 50 | −4.44 | −62.648 | −58.611 | −4.037 |  |
| Cu 35 | −4.30 | −66.292 | −62.357 | −3.935 |  |
| O 14 | −3.75 | −125.043 | −122.163 | −2.880 |  |
| O 13 | −3.66 | −126.623 | −123.142 | −3.482 |  |
| Cu 36 | −3.13 | −65.203 | −62.124 | −3.079 |  |
| Cu 37 | −3.05 | −66.280 | −62.472 | −3.808 |  |
| O 15 | −2.62 | −125.356 | −122.163 | −3.193 |  |
| O 16 | −2.45 | −126.624 | −123.142 | −3.482 |  |
| Cu 38 | −1.86 | −65.650 | −62.357 | −3.293 | yes |
| Rb 51 | −1.69 | −61.930 | −58.611 | −3.320 | yes |
| O 17 | −1.69 | −125.745 | −122.266 | −3.478 | yes |
| B 3 | −1.61 | −35.420 | −32.200 | −3.219 | yes |
| B 4 | −1.50 | −35.662 | −32.200 | −3.462 | yes |
| O 18 | −1.42 | −125.478 | −122.266 | −3.212 | yes |
| Rb 52 | −1.42 | −61.983 | −58.611 | −3.372 | yes |
| Cu 39 | −1.25 | −65.719 | −62.357 | −3.362 | yes |
| O 19 | −0.65 | −126.395 | −123.142 | −3.253 | yes |
| O 20 | −0.48 | −125.658 | −122.163 | −3.495 | yes |
| Cu 40 | 0.00 | −65.759 | −62.472 | −3.287 | yes |
| Cu 41 | 0.00 | −65.594 | −62.124 | −3.470 | yes |
| O 21 | 0.48 | −125.639 | −122.163 | −3.476 | yes |
| O 22 | 0.65 | −126.440 | −123.142 | −3.299 | yes |
| Cu 42 | 1.25 | −65.708 | −62.357 | −3.351 | yes |
| Rb 53 | 1.42 | −61.778 | −58.611 | −3.168 | yes |
| O 23 | 1.42 | −125.511 | −122.266 | −3.245 | yes |
| B 5 | 1.50 | −35.779 | −32.200 | −3.578 | yes |
| B 6 | 1.61 | −35.451 | −32.200 | −3.251 | yes |
| O 24 | 1.69 | −125.702 | −122.266 | −3.436 | yes |
| Rb 54 | 1.69 | −62.063 | −58.611 | −3.452 | yes |
| Cu 43 | 1.86 | −65.934 | −62.357 | −3.577 | yes |
| O 25 | 2.49 | −126.922 | −123.142 | −3.781 |  |
| O 26 | 2.60 | −125.433 | −122.163 | −3.270 |  |
| Cu 44 | 3.05 | −65.381 | −62.124 | −3.258 |  |
| Cu 45 | 3.41 | −65.945 | −62.472 | −3.473 |  |
| O 27 | 3.59 | −125.316 | −122.163 | −3.153 |  |
| Cu 47 | 3.93 | −65.029 | −62.357 | −2.672 |  |
| O 29 | 4.23 | −124.725 | −122.266 | −2.459 |  |
| B 7 | 4.30 | −35.217 | −32.200 | −3.017 |  |
| O 28 | 4.39 | −126.241 | −123.142 | −3.100 |  |
| Cu 46 | 4.42 | −65.528 | −62.357 | −3.170 |  |
| O 30 | 4.53 | −125.334 | −122.266 | −3.068 |  |
| Rb 55 | 4.57 | −62.479 | −58.611 | −3.869 |  |
| B 8 | 4.73 | −35.033 | −32.200 | −2.833 |  |
| O 31 | 4.77 | −125.774 | −123.142 | −2.632 |  |
| Rb 56 | 5.10 | −61.871 | −58.611 | −3.260 |  |
| Cu 48 | 5.23 | −65.010 | −62.472 | −2.538 |  |
| O 32 | 5.48 | −124.831 | −122.163 | −2.667 |  |

The 22 inner atoms' mean shift is −3.366 eV, with a scatter of 0.116 about a slope that, if it went on, would drop 0.10 eV from the middle to a side.

So the crystal's valence top lies at 1.626 + (−3.366) = −1.740 eV on the slab's zero. The ionisation energy is 2.602 − (−1.740) = 4.341 eV, as the mean of 4.39 below and 4.29 above. The electron affinity is that less the gap, 4.341 − 2.165 = 2.176 eV.

At each point of the relaxation the driver returned the mean vacuum level and the held cores' mean potential, in eV.

| Point | Vacuum | Cores | Difference |
| --- | --- | --- | --- |
| 1 | 2.586 | −81.387 | 83.973 |
| 2 | 2.602 | −81.409 | 84.011 |

For both energies the error in eV is 0.116 for the inner cores' scatter, 0.103 for the field inside, 0.038 for the last step of the relaxation and 0.038 for the mesh, which combine as √(0.116² + 0.103² + 0.038² + 0.038²) = 0.164, with the mesh's taken from (100). The slab's highest filled level lies 0.46 eV above the crystal's valence top. Within the atoms' spheres it is 71% Cu d, 20% O p and 6% Cu s, with 94% on the 50% of the atoms that lie within 2.5 Å of the outermost. The slab's lowest empty level lies 1.12 eV below the crystal's conduction bottom. Within the atoms' spheres it is 33% Cu d, 23% Cu s and 22% O p, with 83% on the 50% of the atoms that lie within 2.5 Å of the outermost.

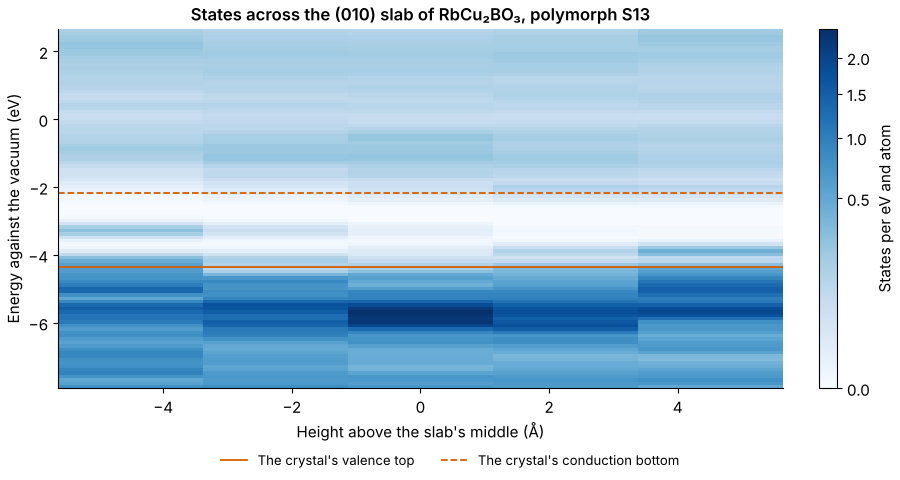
The density of states in slices across the (010) slab in r²SCAN+rVV10, counting only what lies within the atoms' spheres, with each atom shared between its two nearest slices. It comes from a 3×2×1 mesh with each level broadened by a Gaussian of 0.1 eV, so edges are blurred and a wide band can show false dips. The colour scale is stretched at its low end, so that faint states show.

These are the states per eV and atom near the edges, by slices of height in Å. Energies are in eV from the crystal's valence top.

| Energy | −5.6 to −3.4 | −3.4 to −1.1 | −1.1 to 1.1 | 1.1 to 3.4 | 3.4 to 5.6 |
| --- | --- | --- | --- | --- | --- |
| −2.34 | 0.646 | 0.494 | 0.576 | 0.638 | 0.660 |
| −2.14 | 0.645 | 0.752 | 0.733 | 0.791 | 0.542 |
| −1.94 | 0.760 | 1.045 | 0.903 | 1.063 | 0.605 |
| −1.74 | 0.783 | 1.397 | 1.977 | 1.774 | 0.690 |
| −1.54 | 1.165 | 1.242 | 2.230 | 1.455 | 1.192 |
| −1.34 | 1.334 | 1.512 | 2.467 | 1.814 | 1.942 |
| −1.14 | 1.346 | 1.734 | 1.865 | 1.480 | 1.452 |
| −0.94 | 0.526 | 0.913 | 0.976 | 0.968 | 1.010 |
| −0.74 | 1.334 | 0.801 | 0.912 | 0.881 | 1.458 |
| −0.54 | 1.035 | 0.732 | 0.418 | 0.589 | 1.296 |
| −0.34 | 0.736 | 0.699 | 0.593 | 0.463 | 0.911 |
| −0.14 | 0.634 | 0.158 | 0.274 | 0.353 | 0.589 |
| 0.06 | 0.566 | 0.135 | 0.148 | 0.227 | 0.294 |
| 0.26 | 0.297 | 0.138 | 0.043 | 0.041 | 0.098 |
| 0.46 | 0.013 | 0.007 | 0.016 | 0.132 | 0.415 |
| 0.66 | 0.000 | 0.000 | 0.001 | 0.013 | 0.041 |
| 0.86 | 0.042 | 0.009 | 0.001 | 0.000 | 0.000 |
| 1.06 | 0.280 | 0.061 | 0.008 | 0.001 | 0.000 |
| 1.26 | 0.039 | 0.008 | 0.001 | 0.000 | 0.000 |
| 1.46 | 0.000 | 0.000 | 0.000 | 0.000 | 0.000 |
| 1.66 | 0.000 | 0.000 | 0.000 | 0.000 | 0.000 |
| 1.86 | 0.000 | 0.000 | 0.001 | 0.003 | 0.003 |
| 2.06 | 0.001 | 0.004 | 0.013 | 0.035 | 0.030 |
| 2.26 | 0.004 | 0.015 | 0.043 | 0.120 | 0.096 |
| 2.46 | 0.013 | 0.037 | 0.055 | 0.085 | 0.069 |
| 2.66 | 0.043 | 0.097 | 0.124 | 0.100 | 0.082 |
| 2.86 | 0.046 | 0.088 | 0.127 | 0.120 | 0.105 |
| 3.06 | 0.110 | 0.186 | 0.188 | 0.190 | 0.160 |
| 3.26 | 0.156 | 0.247 | 0.254 | 0.202 | 0.144 |
| 3.46 | 0.203 | 0.218 | 0.215 | 0.155 | 0.123 |
| 3.66 | 0.139 | 0.181 | 0.207 | 0.156 | 0.142 |
| 3.86 | 0.131 | 0.171 | 0.233 | 0.173 | 0.142 |
| 4.06 | 0.109 | 0.106 | 0.121 | 0.117 | 0.132 |
| 4.26 | 0.085 | 0.095 | 0.079 | 0.077 | 0.083 |
| 4.46 | 0.064 | 0.082 | 0.077 | 0.070 | 0.066 |
| 4.66 | 0.110 | 0.118 | 0.114 | 0.104 | 0.108 |

### The hybrid's correction

A semilocal functional usually puts a crystal's filled levels too high and its gap too narrow. The effect of the hybrid HSE06 is found on a thin slab of 28 atoms cut on (100) and relaxed in PET-MAD, and on the crystal. Each is run in both functionals at one geometry, cutoff (500 eV) and mesh, so that those errors cancel. The slab gives the move of the valence top against the vacuum, and the crystal the change of the gap.

The thin slab in r²SCAN+rVV10, with its cycles, its levels at the two edges and its planar average:

```
       N       E                     dE             d eps       ncg     rms          rms(c)
DAV:   1    -0.287198513452E+03   -0.28720E+03   -0.65736E+00  1380   0.147E+01    0.385E+01
DAV:   2    -0.286983353345E+03    0.21516E+00   -0.10440E+00  1500   0.872E+00    0.880E+00
DAV:   3    -0.286988472047E+03   -0.51187E-02   -0.15981E-01  1770   0.174E+00    0.170E+00
DAV:   4    -0.286987968894E+03    0.50315E-03   -0.30450E-02  1920   0.111E+00    0.226E+00
DAV:   5    -0.286989263847E+03   -0.12950E-02   -0.47589E-03  1440   0.389E-01    0.170E+00
DAV:   6    -0.286990054455E+03   -0.79061E-03   -0.40943E-03  1515   0.345E-01    0.242E-01
DAV:   7    -0.286990147117E+03   -0.92662E-04   -0.55697E-04  2055   0.140E-01    0.132E-01
DAV:   8    -0.286990187381E+03   -0.40264E-04   -0.63706E-05  1395   0.391E-02    0.103E-01
DAV:   9    -0.286990304333E+03   -0.11695E-03   -0.45670E-05  1230   0.336E-02    0.718E-02
DAV:  10    -0.286990419591E+03   -0.11526E-03   -0.35082E-05  1110   0.359E-02    0.234E-02
DAV:  11    -0.286990492774E+03   -0.73183E-04   -0.13110E-05   900   0.245E-02    0.134E-02
DAV:  12    -0.286990551374E+03   -0.58600E-04   -0.13378E-05   870   0.178E-02    0.118E-02
DAV:  13    -0.286990502454E+03    0.48920E-04   -0.63442E-06   900   0.161E-02    0.502E-03
DAV:  14    -0.286990553252E+03   -0.50798E-04   -0.35744E-05  1140   0.213E-02    0.961E-03
DAV:  15    -0.286990577954E+03   -0.24702E-04   -0.47755E-06   990   0.139E-02    0.497E-03
DAV:  16    -0.286990533923E+03    0.44031E-04   -0.49154E-06   810   0.143E-02    0.295E-03
DAV:  17    -0.286990599973E+03   -0.66050E-04   -0.49364E-06   885   0.118E-02    0.618E-03
DAV:  18    -0.286990616495E+03   -0.16521E-04   -0.20919E-06   900   0.921E-03    0.321E-03
DAV:  19    -0.286990616203E+03    0.29171E-06   -0.35345E-06   810   0.112E-02
   1 F= -.28699062E+03 E0= -.28699062E+03  d E =-.210078E-14

 k-point     1 :       0.0000    0.0000    0.0000
  band No.  band energies     occupation 
    102      -2.2792      2.00000
    103      -2.2011      2.00000
    104      -2.0577      2.00000
    105       0.3107      0.00000
    106       0.5933      0.00000
    107       1.0424      0.00000

−9.68 1.908; −9.18 1.907; −8.68 1.907; −8.18 1.907; −7.68 1.907; −7.18 1.906; −6.68 1.906; −6.18 1.905; −5.68 1.904; −5.18 1.903; −4.68 1.898; −4.18 1.879; −3.68 1.793; −3.18 1.357; −2.68 −1.113; −2.18 −6.947; −1.68 −8.531; −1.18 −3.908; −0.68 −3.402; −0.18 −3.278; 0.32 −3.615; 0.82 −2.957; 1.32 −5.325; 1.82 −8.873; 2.32 −5.667; 2.82 0.032; 3.32 1.552; 3.82 1.831; 4.32 1.887; 4.82 1.900; 5.32 1.903; 5.82 1.905; 6.32 1.905; 6.82 1.906; 7.32 1.906; 7.82 1.907; 8.32 1.907; 8.82 1.907; 9.32 1.908; 9.82 1.908
```

The crystal in r²SCAN+rVV10:

```
       N       E                     dE             d eps       ncg     rms          rms(c)
DAV:   1    -0.289047528803E+03   -0.28905E+03   -0.63118E+00  2460   0.161E+01    0.344E+01
DAV:   2    -0.288916780956E+03    0.13075E+00   -0.34725E+00  2820   0.186E+01    0.798E+00
DAV:   3    -0.288818773118E+03    0.98008E-01   -0.90150E-01  2430   0.118E+01    0.532E+00
DAV:   4    -0.288806067101E+03    0.12706E-01   -0.14083E-01  3375   0.442E+00    0.456E+00
DAV:   5    -0.288807903964E+03   -0.18369E-02   -0.16874E-02  3240   0.789E-01    0.461E+00
DAV:   6    -0.288810269205E+03   -0.23652E-02   -0.10514E-02  2955   0.651E-01    0.234E+00
DAV:   7    -0.288809988072E+03    0.28113E-03   -0.27849E-03  3090   0.629E-01    0.198E+00
DAV:   8    -0.288809953443E+03    0.34629E-04   -0.90197E-04  4080   0.275E-01    0.866E-01
DAV:   9    -0.288809950903E+03    0.25400E-05   -0.37271E-04  3840   0.993E-02    0.171E-01
DAV:  10    -0.288809947509E+03    0.33944E-05   -0.27602E-05  2055   0.518E-02
   1 F= -.28880995E+03 E0= -.28880995E+03  d E =-.215649E-20

 k-point     1 :       0.0000    0.0000    0.0000
  band No.  band energies     occupation 
    102       1.3705      2.00000
    103       1.4650      2.00000
    104       1.6310      2.00000
    105       3.7939      0.00000
    106       4.4702      0.00000
    107       4.9468      0.00000
```

The thin slab in HSE06, with its cycles, its levels at the two edges and its planar average:

```
       N       E                     dE             d eps       ncg     rms          rms(c)
DAV:   1    -0.198215957184E+03   -0.19822E+03   -0.85677E+00  1600   0.226E+01    0.650E+00
DAV:   2    -0.197819299837E+03    0.39666E+00   -0.29038E+00  1540   0.161E+01    0.368E+00
DAV:   3    -0.197813979709E+03    0.53201E-02   -0.10911E+00  2000   0.581E+00    0.337E+00
DAV:   4    -0.197855601399E+03   -0.41622E-01   -0.37825E-01  1280   0.679E+00    0.184E+00
DAV:   5    -0.197804514262E+03    0.51087E-01   -0.13114E-01  1700   0.165E+00    0.992E-01
DAV:   6    -0.197794872299E+03    0.96420E-02   -0.36391E-02  1540   0.177E+00    0.545E-01
DAV:   7    -0.197805463784E+03   -0.10591E-01   -0.84757E-02  1720   0.147E+00    0.751E-01
DAV:   8    -0.197794097231E+03    0.11367E-01   -0.31371E-02  1600   0.106E+00    0.224E-01
DAV:   9    -0.197795250099E+03   -0.11529E-02   -0.11055E-02  1920   0.716E-01    0.225E-01
DAV:  10    -0.197796131319E+03   -0.88122E-03   -0.34521E-03  1880   0.356E-01    0.193E-01
DAV:  11    -0.197795459939E+03    0.67138E-03   -0.18202E-03  1720   0.455E-01    0.464E-02
DAV:  12    -0.197795624443E+03   -0.16450E-03   -0.82018E-04  1700   0.111E-01    0.504E-02
DAV:  13    -0.197795735768E+03   -0.11132E-03   -0.34905E-05  1540   0.497E-02    0.536E-02
DAV:  14    -0.197795956363E+03   -0.22060E-03   -0.25763E-04  1440   0.124E-01    0.473E-02
DAV:  15    -0.197795927222E+03    0.29141E-04   -0.50172E-05  1600   0.429E-02    0.222E-02
DAV:  16    -0.197796000304E+03   -0.73082E-04   -0.88987E-05  1560   0.421E-02    0.135E-02
DAV:  17    -0.197796125528E+03   -0.12522E-03   -0.15301E-05  1200   0.232E-02    0.133E-02
DAV:  18    -0.197796162920E+03   -0.37392E-04   -0.54238E-06  1000   0.124E-02    0.118E-02
DAV:  19    -0.197796181066E+03   -0.18146E-04   -0.42148E-06   940   0.133E-02    0.935E-03
DAV:  20    -0.197796195462E+03   -0.14396E-04   -0.40738E-06   940   0.102E-02    0.502E-03
DAV:  21    -0.197796204641E+03   -0.91786E-05   -0.30020E-06   920   0.975E-03    0.408E-03
DAV:  22    -0.197796213469E+03   -0.88280E-05   -0.25609E-06   900   0.944E-03    0.318E-03
DAV:  23    -0.197796222234E+03   -0.87648E-05   -0.34057E-06   900   0.980E-03    0.516E-03
DAV:  24    -0.197796229179E+03   -0.69458E-05   -0.23116E-06   880   0.155E-02    0.367E-03
DAV:  25    -0.197796235952E+03   -0.67723E-05   -0.15252E-06   920   0.775E-03    0.184E-03
DAV:  26    -0.197796240646E+03   -0.46941E-05   -0.15491E-06   900   0.494E-03    0.325E-03
DAV:  27    -0.197796242823E+03   -0.21773E-05   -0.39197E-07   940   0.447E-03
   1 F= -.19779624E+03 E0= -.19779624E+03  d E =-.128699E-19

 k-point     1 :       0.0000    0.0000    0.0000
  band No.  band energies     occupation 
    102      -3.0953      2.00000
    103      -3.0167      2.00000
    104      -2.7632      2.00000
    105       0.6342      0.00000
    106       0.7883      0.00000
    107       1.3744      0.00000

−9.68 1.885; −9.18 1.885; −8.68 1.885; −8.18 1.885; −7.68 1.885; −7.18 1.885; −6.68 1.885; −6.18 1.885; −5.68 1.885; −5.18 1.884; −4.68 1.880; −4.18 1.863; −3.68 1.782; −3.18 1.358; −2.68 −1.081; −2.18 −6.876; −1.68 −8.457; −1.18 −3.874; −0.68 −3.385; −0.18 −3.233; 0.32 −3.577; 0.82 −2.941; 1.32 −5.280; 1.82 −8.792; 2.32 −5.605; 2.82 0.054; 3.32 1.548; 3.82 1.817; 4.32 1.870; 4.82 1.882; 5.32 1.884; 5.82 1.885; 6.32 1.885; 6.82 1.885; 7.32 1.885; 7.82 1.885; 8.32 1.885; 8.82 1.885; 9.32 1.885; 9.82 1.885
```

The crystal in HSE06:

```
       N       E                     dE             d eps       ncg     rms          rms(c)
DAV:   1    -0.198987129313E+03   -0.19899E+03   -0.75501E+00  3120   0.244E+01    0.656E+00
DAV:   2    -0.198582957415E+03    0.40417E+00   -0.28292E+00  2400   0.177E+01    0.384E+00
DAV:   3    -0.198588342076E+03   -0.53847E-02   -0.10395E+00  3510   0.614E+00    0.366E+00
DAV:   4    -0.198631973586E+03   -0.43632E-01   -0.45065E-01  2330   0.822E+00    0.194E+00
DAV:   5    -0.198579664784E+03    0.52309E-01   -0.11375E-01  2940   0.248E+00    0.722E-01
DAV:   6    -0.198579354404E+03    0.31038E-03   -0.31215E-02  2890   0.158E+00    0.347E-01
DAV:   7    -0.198581161318E+03   -0.18069E-02   -0.15577E-02  3380   0.673E-01    0.138E-01
DAV:   8    -0.198581449411E+03   -0.28809E-03   -0.12212E-03  2880   0.215E-01    0.149E-01
DAV:   9    -0.198581474828E+03   -0.25417E-04   -0.28820E-04  3190   0.152E-01    0.107E-01
DAV:  10    -0.198581555357E+03   -0.80529E-04   -0.37108E-04  3380   0.129E-01    0.483E-02
DAV:  11    -0.198581553598E+03    0.17584E-05   -0.15656E-04  3070   0.951E-02    0.371E-02
DAV:  12    -0.198581544305E+03    0.92934E-05   -0.96756E-05  3470   0.691E-02    0.330E-02
DAV:  13    -0.198581537447E+03    0.68577E-05   -0.19908E-05  2610   0.339E-02    0.217E-02
DAV:  14    -0.198581539204E+03   -0.17565E-05   -0.66947E-06  1620   0.222E-02
   1 F= -.19858154E+03 E0= -.19858154E+03  d E =-.176436E-11

 k-point     1 :       0.0000    0.0000    0.0000
  band No.  band energies     occupation 
    102       0.5099      2.00000
    103       0.6995      2.00000
    104       0.9268      2.00000
    105       4.3211      0.00000
    106       4.9636      0.00000
    107       5.4654      0.00000
```

| eV | r²SCAN+rVV10 | HSE06 |
| --- | --- | --- |
| Slab (3×2×1): vacuum level | 1.907 | 1.885 |
| Slab: highest filled level | −2.058 | −2.763 |
| Slab: their difference | 3.965 | 4.648 |
| Crystal (3×2×2): highest filled level | 1.631 | 0.927 |
| Crystal: lowest empty level | 3.794 | 4.321 |
| Crystal: gap on that mesh | 2.163 | 3.394 |

HSE06 changes the ionisation energy by 4.648 − 3.965 = +0.683 eV, and the gap by +1.231 eV, to 3.40. The electron affinity therefore changes by −0.548 eV. These changes are applied to every face, which assumes that the thin slab's levels respond as the crystal's do. As a test, the thin slab's own gap goes from 2.369 to 3.397 eV, a change that differs from the crystal's by 0.203 eV. That is taken as the error of the shift, though it tests the gap and not the valence top alone.

### The alignment

| Face | Ionisation energy, r²SCAN+rVV10 (eV) | Electron affinity (eV) | Ionisation energy, shifted by HSE06 (eV) | Electron affinity (eV) |
| --- | --- | --- | --- | --- |
| (100) | 3.99 | 1.82 | 4.67 | 1.27 |
| (001) | 4.66 | 2.49 | 5.34 | 1.94 |
| (010) | 4.34 | 2.18 | 5.02 | 1.63 |

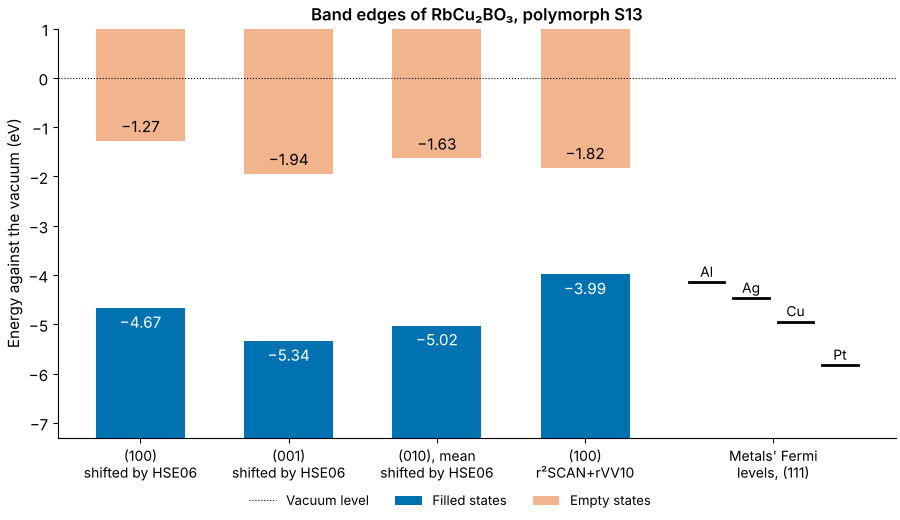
The band edges against the vacuum, face by face, beside the Fermi levels of metals as calculated in r²SCAN+rVV10. A mean is that of a slab's two unlike sides.

In r²SCAN+rVV10 the (100) slab has no state as much as 0.15 eV inside the crystal's gap, on its k-mesh.

By the Schottky–Mott rule a metal of work function Φ has a barrier of Φ less the affinity for electrons, and of the ionisation energy less Φ for holes. A negative barrier means that carriers spill in. Real interfaces have states of their own, which draw the barriers toward a common value. The metals' work functions come from (111) slabs, calculated in r²SCAN+rVV10 by the same method. For each, the Fermi level and the planar average were:

```
Al, 9 layers, 20×20×1 mesh

 E-fermi :   4.0038     XC(G=0):  -7.6679     alpha+bet : -9.9940

−14.64 8.146; −13.14 8.146; −11.64 8.032; −10.14 3.371; −8.64 −3.695; −7.14 −11.490; −5.64 3.044; −4.14 −6.661; −2.64 −9.401; −1.14 3.188; 0.36 −9.142; 1.86 −6.858; 3.36 3.047; 4.86 −11.383; 6.36 −4.547; 7.86 2.814; 9.36 −13.411; 10.86 7.278; 12.36 8.130; 13.86 8.147; 15.36 8.145
```

So Al has 8.146 − (4.004) = 4.14 eV.

```
Ag, 9 layers, 20×20×1 mesh

 E-fermi :   3.0705     XC(G=0):  -8.9833     alpha+bet : -6.3007

−15.12 7.538; −13.62 7.537; −12.12 7.489; −10.62 5.384; −9.12 −10.134; −7.62 −4.396; −6.12 2.654; −4.62 −13.264; −3.12 0.235; −1.62 −0.237; −0.12 −13.071; 1.38 2.918; 2.88 −5.026; 4.38 −9.917; 5.88 3.656; 7.38 −9.875; 8.88 −4.741; 10.38 3.585; 11.88 7.450; 13.38 7.536; 14.88 7.538
```

So Ag has 7.538 − (3.070) = 4.47 eV.

```
Cu, 10 layers, 22×22×1 mesh

 E-fermi :   1.7365     XC(G=0):  -9.4817     alpha+bet : -7.3724

−14.81 6.679; −13.31 6.674; −11.81 6.627; −10.31 4.255; −8.81 −5.879; −7.31 −8.695; −5.81 −1.137; −4.31 0.255; −2.81 −7.567; −1.31 −7.301; 0.19 0.661; 1.69 −1.623; 3.19 −9.003; 4.69 −5.147; 6.19 1.355; 7.69 −3.765; 9.19 −9.046; 10.69 5.743; 12.19 6.656; 13.69 6.675; 15.19 6.680
```

So Cu has 6.679 − (1.736) = 4.94 eV.

```
Pt, 9 layers, 20×20×1 mesh

 E-fermi :   4.3449     XC(G=0): -10.1580     alpha+bet : -9.2344

−14.69 10.172; −13.19 10.170; −11.69 10.127; −10.19 6.765; −8.69 −10.223; −7.19 −10.721; −5.69 3.965; −4.19 −12.144; −2.69 −10.215; −1.19 3.995; 0.31 −12.902; 1.81 −9.117; 3.31 3.831; 4.81 −13.684; 6.31 −8.427; 7.81 4.113; 9.31 −14.334; 10.81 9.616; 12.31 10.164; 13.81 10.171; 15.31 10.172
```

So Pt has 10.172 − (4.345) = 5.83 eV.

The barriers are those on (100) in the HSE06-shifted levels, whose ionisation energy is 4.67 eV and affinity 1.27 eV. Another face's differ as its edges do.

| Metal | Φ on (111) (eV) | Barrier for electrons (eV) | Barrier for holes (eV) |
| --- | --- | --- | --- |
| Al | 4.14 | 2.87 | 0.53 |
| Ag | 4.47 | 3.19 | 0.20 |
| Cu | 4.94 | 3.67 | −0.27 |
| Pt | 5.83 | 4.55 | −1.16 |



### Result

On (100), the lowest of the faces that give band edges in DFT, the ionisation energy is 4.67 ± 0.21 eV and the electron affinity 1.27 ± 0.21 eV in the HSE06-shifted levels, with a gap of 3.40 eV. The error in eV is 0.013 for the inner cores' scatter, 0.056 for the last step of the relaxation, 0.038 for the mesh and 0.203 for the hybrid's shift, which combine as √(0.013² + 0.056² + 0.038² + 0.203²) = 0.214, and leaves out the functional's own. In r²SCAN+rVV10 they are 3.99 and 1.82 eV, which shows how much the functional matters. In the HSE06-shifted levels they are 5.34 and 1.94 eV on (001) and 5.02 and 1.63 eV on (010).

By the Schottky–Mott rule, which ignores the interface's own states, the barrier for electrons from Al is 2.87 eV, and that for holes from Pt is none. Water's redox levels weren't simulated, so nothing is claimed about splitting it.

### Limits

The faces are clean and in vacuum. Water, adsorbates or another termination add dipoles, which would move these levels. Spin–orbit coupling is left out, and would move an edge that lies on a heavy element.

The electronic cycles of (100) met their limit on the energy while the density's residual was still 0.026, so its levels against the vacuum are less sure than an error bar would say.

## Adsorption of small molecules on RbCu₂BO₃, polymorph S13

### Set-up

The slabs are cut from polymorph S13, as DFT relaxed it. Its indices are those of the surface energies.

The adsorption energy is E = E_both − E_slab − E_molecule, which is negative where the molecule binds. It bears on how the crystal takes to air, and on its use as a sensor or a catalyst.

The face is (0 −1 0), on its best cut. It is the upper side of the (010) slab, whose other side differs and isn't searched. It is in a slab of 56 atoms whose surface cell is 7.96 by 9.58 Å at 77.7°, with one molecule in it. The sites are searched in PET-MAD, an open machine-learned potential trained on r²SCAN, with the D3 dispersion correction added. In each try the molecule is turned at random, lowered at a random place until it touches, and relaxed together with 22 of the slab's atoms. Those over 4 Å under the top are held. Water is also started split, as OH and H. A molecule counts as split if its own bonds have changed. After each try the molecule is taken away and the face relaxed again. If that lies over 0.05 eV under the clean face, the molecule has also set off a change of the face, and E_slab is the changed face's energy. A try doesn't count if it gains over 6 eV, if it only swaps an H with the slab, or if the molecule or a piece of it ends over 4.5 Å from the slab.

### The search

PET-MAD returned −352.2092 eV for the clean slab, and the following for the molecules alone.

| Molecule | Energy (eV) | Bonds (Å) |
| --- | --- | --- |
| H₂O | −15.3019 | O–H 0.96, O–H 0.96 |
| CO₂ | −24.7570 | C–O 1.16, C–O 1.16 |
| CO | −16.0395 | O–C 1.13 |
| NH₃ | −20.7768 | N–H 1.01, N–H 1.01, N–H 1.01 |

#### H₂O

The contacts are the shortest distance from each of the molecule's elements to the slab, and name the molecule's atom first. The height is its mean above the face's outermost atom.

| Started | Ended | Energy (eV) | E_slab (eV) | Adsorption energy (eV) | Its bonds (Å) | Closest contacts (Å) | Height (Å) | Face's largest move (Å) | Counts |
| --- | --- | --- | --- | --- | --- | --- | --- | --- | --- |
| split | split | −368.7396 | −352.2092 | −1.228 | O–H 0.96 | H–O 0.99, O–Cu 1.93 | 0.45 | 1.84 | yes |
| split | whole | −368.7181 | −352.2092 | −1.207 | O–H 0.96, O–H 1.07 | H–O 1.42, O–Cu 1.88 | 0.71 | 1.82 | yes |
| whole | whole | −368.5473 | −352.4966 | −0.749 | O–H 0.96, O–H 0.99 | H–O 1.78, O–O 2.76 | 1.69 | 1.64 | yes |
| split | whole | −368.5424 | −352.4972 | −0.743 | O–H 0.96, O–H 0.99 | H–O 1.79, O–O 2.77 | 1.51 | 1.68 | yes |
| split | whole | −368.5304 | −352.4871 | −0.741 | O–H 0.96, O–H 0.99 | H–O 1.76, O–O 2.72 | 1.53 | 1.67 | yes |
| whole | whole | −368.5285 | −352.4861 | −0.740 | O–H 0.96, O–H 0.99 | H–O 1.76, O–O 2.73 | 1.51 | 1.65 | yes |
| whole | whole | −368.5283 | −352.4881 | −0.738 | O–H 0.96, O–H 0.99 | H–O 1.77, O–O 2.73 | 1.49 | 1.70 | yes |
| whole | whole | −368.5323 | −352.4993 | −0.731 | O–H 0.97, O–H 0.97 | H–O 1.97, O–O 2.94 | 0.47 | 1.71 | yes |
| split | split | −368.2403 | −352.2092 | −0.729 | O–H 0.96 | H–O 0.96, O–Cu 1.83 | 0.73 | 1.99 | yes |
| whole | whole | −368.5312 | −352.5003 | −0.729 | O–H 0.97, O–H 0.97 | H–O 1.99, O–Rb 2.93 | 0.51 | 1.72 | yes |
| whole | whole | −368.5021 | −352.4999 | −0.700 | O–H 0.96, O–H 0.99 | H–O 1.73, O–O 2.67 | 1.69 | 1.67 | yes |
| whole | whole | −368.4872 | −352.4985 | −0.687 | O–H 0.96, O–H 0.99 | H–O 1.76, O–O 2.68 | 1.84 | 1.67 | yes |
| split | whole | −368.4235 | −352.4995 | −0.622 | O–H 0.96, O–H 0.99 | H–O 1.72, O–O 2.70 | 0.90 | 1.66 | yes |
| whole | whole | −368.4062 | −352.4993 | −0.605 | O–H 0.96, O–H 0.99 | H–O 1.70, O–O 2.66 | 1.68 | 1.63 | yes |
| whole | whole | −368.3975 | −352.4918 | −0.604 | O–H 0.96, O–H 0.99 | H–O 1.70, O–O 2.66 | 1.89 | 1.62 | yes |
| whole | whole | −368.0871 | −352.2092 | −0.576 | O–H 0.96, O–H 0.98 | H–O 2.01, O–B 2.93 | 1.66 | 0.23 | yes |
| whole | whole | −368.0836 | −352.2092 | −0.573 | O–H 0.96, O–H 0.98 | H–O 1.76, O–O 2.68 | 2.31 | 0.12 | yes |
| whole | whole | −368.0821 | −352.2092 | −0.571 | O–H 0.96, O–H 0.98 | H–O 2.04, O–O 2.96 | 0.87 | 0.43 | yes |
| whole | whole | −368.0814 | −352.2092 | −0.570 | O–H 0.96, O–H 0.98 | H–O 1.75, O–O 2.67 | 2.30 | 0.14 | yes |
| split | split | −367.8984 | −352.2092 | −0.387 | O–H 0.96 | H–O 1.02, O–Cu 1.86 | 0.48 | 1.06 | yes |
| whole | whole | −367.7627 | −352.2092 | −0.252 | O–H 0.96, O–H 0.96 | O–Rb 3.00, H–Rb 3.53 | 3.01 | 0.23 | yes |
| split | split | −367.4632 | −352.2092 | 0.048 | O–H 0.96 | H–O 1.04, O–Cu 1.81 | 0.46 | 1.08 | yes |
| split | whole | −367.6258 | −352.4860 | 0.162 | O–H 0.96, O–H 1.09 | H–O 1.34, O–Cu 1.87 | 1.20 | 1.24 | yes |
| split | split | −367.2285 | −352.3811 | 0.455 | O–H 0.96 | H–Cu 1.58, O–Cu 1.95 | −0.21 | 1.50 | yes, though still falling |
| split | split | −367.1140 | −352.4680 | 0.656 | O–H 0.96 | H–Cu 1.56, O–Cu 1.95 | 1.14 | 1.64 | yes |
| split | split | −365.2876 | −352.4763 | 2.491 | O–H 0.96 | H–Cu 1.53, O–Rb 2.57 | 1.56 | 1.34 | yes |
| split | split | −364.6094 | −352.2092 | 2.902 | O–H 0.98 | H–Cu 1.56, O–Rb 2.62 | 1.94 | 0.44 | yes, though still falling |
| split | split | −364.8899 | −352.4986 | 2.911 | O–H 1.00 | O–B 1.54, H–Cu 1.84 | −1.00 | 2.10 | yes, though still falling |

#### CO₂

| Started | Ended | Energy (eV) | E_slab (eV) | Adsorption energy (eV) | Its bonds (Å) | Closest contacts (Å) | Height (Å) | Face's largest move (Å) | Counts |
| --- | --- | --- | --- | --- | --- | --- | --- | --- | --- |
| whole | whole | −377.9462 | −352.4984 | −0.691 | C–O 1.16, C–O 1.16 | C–O 2.81, O–Rb 3.02 | 1.90 | 1.64 | yes |
| whole | whole | −377.8963 | −352.4878 | −0.652 | C–O 1.16, C–O 1.16 | O–Rb 2.99, C–O 3.22 | 1.60 | 1.65 | yes |
| whole | whole | −377.8288 | −352.4881 | −0.584 | C–O 1.15, C–O 1.17 | O–Rb 2.96, C–Cu 3.00 | 2.26 | 1.63 | yes |
| whole | whole | −377.8284 | −352.4907 | −0.581 | C–O 1.16, C–O 1.16 | O–Rb 3.00, C–Cu 3.04 | 1.92 | 1.66 | yes |
| whole | whole | −377.8354 | −352.4982 | −0.580 | C–O 1.15, C–O 1.17 | C–Cu 2.97, O–Rb 3.13 | 1.82 | 1.70 | yes |
| whole | whole | −377.8336 | −352.4986 | −0.578 | C–O 1.15, C–O 1.17 | C–Cu 3.00, O–Rb 3.12 | 1.83 | 1.73 | yes, though still falling |
| whole | whole | −377.7748 | −352.4873 | −0.531 | C–O 1.16, C–O 1.16 | O–Rb 2.94, C–Cu 3.29 | 2.27 | 1.60 | yes |
| whole | whole | −377.4910 | −352.2092 | −0.525 | C–O 1.16, C–O 1.16 | C–O 3.00, O–B 3.03 | 2.06 | 0.14 | yes |
| whole | whole | −377.4905 | −352.2092 | −0.524 | C–O 1.16, C–O 1.16 | C–O 2.86, O–O 3.02 | 1.92 | 0.20 | yes |
| whole | whole | −377.4748 | −352.2092 | −0.509 | C–O 1.16, C–O 1.16 | C–O 2.71, O–O 2.92 | 2.73 | 0.18 | yes |
| whole | whole | −377.4682 | −352.2092 | −0.502 | C–O 1.16, C–O 1.16 | C–O 2.70, O–O 2.92 | 2.72 | 0.15 | yes |
| whole | whole | −377.3911 | −352.2092 | −0.425 | C–O 1.16, C–O 1.16 | C–O 3.03, O–O 3.13 | 2.20 | 0.10 | yes |
| whole | whole | −377.2897 | −352.2092 | −0.324 | C–O 1.16, C–O 1.16 | O–Rb 3.02, C–Rb 3.82 | 3.16 | 0.08 | yes |
| whole | whole | −377.2660 | −352.2092 | −0.300 | C–O 1.16, C–O 1.16 | O–Rb 3.46, C–Rb 3.53 | 2.60 | 0.04 | yes |

#### CO

| Started | Ended | Energy (eV) | E_slab (eV) | Adsorption energy (eV) | Its bonds (Å) | Closest contacts (Å) | Height (Å) | Face's largest move (Å) | Counts |
| --- | --- | --- | --- | --- | --- | --- | --- | --- | --- |
| whole | whole | −369.7841 | −352.2092 | −1.536 | O–C 1.14 | C–Cu 1.75, O–Cu 2.88 | 1.51 | 1.90 | yes |
| whole | whole | −369.7835 | −352.2092 | −1.535 | O–C 1.14 | C–Cu 1.75, O–Cu 2.88 | 1.41 | 1.88 | yes |
| whole | whole | −369.7827 | −352.2092 | −1.534 | O–C 1.14 | C–Cu 1.75, O–Cu 2.89 | 1.45 | 1.86 | yes, though still falling |
| whole | whole | −369.7342 | −352.2092 | −1.486 | O–C 1.14 | C–Cu 1.75, O–Cu 2.88 | 0.92 | 1.62 | yes |
| whole | whole | −369.7298 | −352.2092 | −1.481 | O–C 1.14 | C–Cu 1.75, O–Cu 2.88 | 0.89 | 1.55 | yes |
| whole | whole | −369.7012 | −352.4872 | −1.174 | O–C 1.14 | C–Cu 1.76, O–Cu 2.90 | 1.16 | 1.28 | yes |
| whole | whole | −369.7009 | −352.4874 | −1.174 | O–C 1.14 | C–Cu 1.76, O–Cu 2.90 | 1.15 | 1.31 | yes |
| whole | whole | −368.8852 | −352.4919 | −0.354 | O–C 1.14 | C–Cu 2.04, O–Cu 2.83 | 1.55 | 1.75 | yes |
| whole | whole | −368.8340 | −352.4870 | −0.307 | O–C 1.16 | C–Cu 1.96, O–Cu 2.75 | 1.41 | 1.61 | yes, though still falling |
| whole | whole | −368.5333 | −352.2092 | −0.285 | O–C 1.14 | C–Cu 2.05, O–Cu 2.87 | 1.43 | 0.22 | yes |
| whole | whole | −368.5254 | −352.2092 | −0.277 | O–C 1.14 | C–Cu 2.42, O–O 3.07 | 1.97 | 0.23 | yes, though still falling |
| whole | whole | −368.4431 | −352.2092 | −0.194 | O–C 1.13 | C–O 3.01, O–O 3.44 | 2.96 | 0.08 | yes |
| whole | whole | −368.4430 | −352.2092 | −0.194 | O–C 1.12 | C–O 3.13, O–O 3.46 | 2.06 | 0.17 | yes |
| whole | whole | −368.3791 | −352.2092 | −0.130 | O–C 1.13 | C–O 2.98, O–O 3.26 | 2.99 | 0.12 | yes |

#### NH₃

| Started | Ended | Energy (eV) | E_slab (eV) | Adsorption energy (eV) | Its bonds (Å) | Closest contacts (Å) | Height (Å) | Face's largest move (Å) | Counts |
| --- | --- | --- | --- | --- | --- | --- | --- | --- | --- |
| whole | whole | −374.4729 | −352.2092 | −1.487 | N–H 1.01, N–H 1.01, N–H 1.04 | H–O 1.80, N–Cu 1.88 | 1.05 | 2.04 | yes |
| whole | whole | −374.4215 | −352.2092 | −1.436 | N–H 1.01, N–H 1.01, N–H 1.05 | H–O 1.76, N–Cu 1.88 | 0.90 | 2.10 | yes |
| whole | whole | −373.8902 | −352.4997 | −0.614 | N–H 1.01, N–H 1.01, N–H 1.02 | H–O 2.23, N–Rb 2.98 | 1.25 | 1.68 | yes |
| whole | whole | −373.8437 | −352.4875 | −0.579 | N–H 1.01, N–H 1.01, N–H 1.02 | H–O 2.14, N–O 3.10 | 1.88 | 1.67 | yes |
| whole | whole | −373.8410 | −352.4891 | −0.575 | N–H 1.01, N–H 1.01, N–H 1.02 | H–O 2.19, N–Rb 3.15 | 1.81 | 1.67 | yes |
| whole | whole | −373.8103 | −352.4880 | −0.545 | N–H 1.01, N–H 1.01, N–H 1.02 | H–O 2.82, N–Rb 2.94 | 1.58 | 1.65 | yes |
| whole | whole | −373.8093 | −352.4879 | −0.545 | N–H 1.01, N–H 1.01, N–H 1.02 | H–O 2.22, N–Rb 2.92 | 2.24 | 1.66 | yes |
| whole | whole | −373.7718 | −352.4990 | −0.496 | N–H 1.01, N–H 1.01, N–H 1.02 | H–O 2.31, N–Rb 3.11 | 1.11 | 1.68 | yes |
| whole | whole | −373.7262 | −352.4981 | −0.451 | N–H 1.01, N–H 1.01, N–H 1.02 | H–O 2.06, N–O 2.96 | 1.65 | 1.62 | yes |
| whole | whole | −373.7101 | −352.4882 | −0.445 | N–H 1.01, N–H 1.01, N–H 1.02 | H–O 2.03, N–O 2.99 | 2.23 | 1.63 | yes |
| whole | whole | −373.6982 | −352.4878 | −0.434 | N–H 1.01, N–H 1.01, N–H 1.02 | H–O 2.33, N–Rb 3.00 | 2.19 | 1.66 | yes |
| whole | whole | −373.1347 | −352.2092 | −0.149 | N–H 1.01, N–H 1.01, N–H 1.01 | H–O 2.38, N–B 3.31 | 2.07 | 0.11 | yes |
| whole | whole | −373.1282 | −352.2092 | −0.142 | N–H 1.01, N–H 1.01, N–H 1.02 | H–O 2.08, N–O 3.09 | 2.77 | 0.11 | yes |
| whole | whole | −373.3584 | −352.4398 | −0.142 | N–H 1.01, N–H 1.01, N–H 1.02 | H–O 2.27, N–Rb 3.03 | 2.31 | 0.20 | yes |

For the most strongly bound try, CO, E = −369.7841 − (−352.2092) − (−16.0395) = −1.536 eV.

### The check in DFT

These lowest tries are run as they are in r²SCAN+rVV10, with a dipole correction, a 600 eV cutoff and a 2×2×1 mesh. Forces remain, since DFT relaxes nothing here and the held atoms never moved. For the clean slab VASP printed:

```
       N       E                     dE             d eps       ncg     rms          rms(c)
DAV:   1    -0.572060250887E+03   -0.57206E+03   -0.12057E+01  2940   0.192E+01    0.486E+01
DAV:   2    -0.571817152818E+03    0.24310E+00   -0.51549E+00  2685   0.215E+01    0.687E+00
DAV:   3    -0.571810935780E+03    0.62170E-02   -0.22635E+00  2640   0.167E+01    0.111E+01
DAV:   4    -0.571714305810E+03    0.96630E-01   -0.57134E-01  2805   0.864E+00    0.964E+00
DAV:   5    -0.571730030454E+03   -0.15725E-01   -0.16999E-01  3540   0.182E+00    0.795E+00
DAV:   6    -0.571731914477E+03   -0.18840E-02   -0.31269E-02  3165   0.131E+00    0.104E+00
DAV:   7    -0.571733167360E+03   -0.12529E-02   -0.21206E-02  2895   0.125E+00    0.564E+00
DAV:   8    -0.571732190905E+03    0.97646E-03   -0.11309E-02  3015   0.902E-01    0.371E+00
DAV:   9    -0.571732278437E+03   -0.87533E-04   -0.61206E-03  3105   0.400E-01    0.383E-01
DAV:  10    -0.571732489206E+03   -0.21077E-03   -0.19397E-03  3585   0.165E-01    0.454E-01
DAV:  11    -0.571732536810E+03   -0.47605E-04   -0.24669E-04  2310   0.874E-02
   1 F= -.57173254E+03 E0= -.57173254E+03  d E =-.531559E-17

  FREE ENERGIE OF THE ION-ELECTRON SYSTEM (eV)
  ---------------------------------------------------
  free  energy   TOTEN  =      -571.73253681 eV

  energy  without entropy=     -571.73253681  energy(sigma->0) =     -571.73253681

 dipolmoment           0.000000      0.000000      0.032317 electrons x Angstroem
```

With CO:

```
       N       E                     dE             d eps       ncg     rms          rms(c)
DAV:   1    -0.589836102035E+03   -0.58984E+03   -0.10189E+01  2790   0.181E+01    0.460E+01
DAV:   2    -0.589831861710E+03    0.42403E-02   -0.52990E+00  2640   0.238E+01    0.973E+00
DAV:   3    -0.589709633633E+03    0.12223E+00   -0.39684E+00  2610   0.212E+01    0.105E+01
DAV:   4    -0.589457569774E+03    0.25206E+00   -0.10617E+00  2430   0.125E+01    0.804E+00
DAV:   5    -0.589451611065E+03    0.59587E-02   -0.26648E-01  3030   0.360E+00    0.600E+00
DAV:   6    -0.589453924533E+03   -0.23135E-02   -0.98664E-02  3615   0.207E+00    0.266E+00
DAV:   7    -0.589453048454E+03    0.87608E-03   -0.18705E-02  3315   0.105E+00    0.106E+00
DAV:   8    -0.589447935811E+03    0.51126E-02   -0.16268E-02  2940   0.122E+00    0.970E-01
DAV:   9    -0.589448861729E+03   -0.92592E-03   -0.12649E-02  3345   0.656E-01    0.512E-01
DAV:  10    -0.589449061035E+03   -0.19931E-03   -0.23786E-03  2715   0.342E-01    0.233E-01
DAV:  11    -0.589449855235E+03   -0.79420E-03   -0.14977E-03  3600   0.130E-01    0.334E-01
DAV:  12    -0.589450919174E+03   -0.10639E-02   -0.53098E-04  2610   0.142E-01    0.149E-01
DAV:  13    -0.589451913476E+03   -0.99430E-03   -0.40801E-04  2535   0.174E-01    0.274E-01
DAV:  14    -0.589452252608E+03   -0.33913E-03   -0.23043E-04  2415   0.889E-02    0.166E-01
DAV:  15    -0.589452558666E+03   -0.30606E-03   -0.12323E-04  2055   0.562E-02    0.847E-02
DAV:  16    -0.589452976708E+03   -0.41804E-03   -0.15738E-04  2175   0.437E-02    0.106E-01
DAV:  17    -0.589453310240E+03   -0.33353E-03   -0.99864E-05  1980   0.421E-02    0.203E-01
DAV:  18    -0.589453379599E+03   -0.69359E-04   -0.36423E-05  1710   0.293E-02    0.161E-01
DAV:  19    -0.589453563536E+03   -0.18394E-03   -0.57769E-05  1620   0.245E-02    0.823E-02
DAV:  20    -0.589453630525E+03   -0.66988E-04   -0.30483E-05  1755   0.222E-02    0.301E-02
DAV:  21    -0.589453719172E+03   -0.88647E-04   -0.31437E-05  1560   0.189E-02    0.372E-02
DAV:  22    -0.589453764886E+03   -0.45714E-04   -0.23994E-05  1680   0.177E-02
   1 F= -.58945376E+03 E0= -.58945376E+03  d E =-.497120E-20

  FREE ENERGIE OF THE ION-ELECTRON SYSTEM (eV)
  ---------------------------------------------------
  free  energy   TOTEN  =      -589.45376489 eV

  energy  without entropy=     -589.45376489  energy(sigma->0) =     -589.45376489

 dipolmoment           0.000000      0.000000     -0.166801 electrons x Angstroem

 POSITION                                       TOTAL-FORCE (eV/Angst)
 -----------------------------------------------------------------------------------
      8.16881      8.64784      9.80745         0.034007     -0.078345     -0.045183
      3.45234      4.20227      9.94477        -0.147052      0.138851      0.114639
      6.83398      5.43157     12.86619         0.131175      0.051741     -0.120663
      1.83134      0.75247     12.98089        -0.105983     -0.014661      0.213985
      8.18161      8.61353     15.96931        -0.038222     -0.084323     -0.043762
      3.16912      3.92522     16.09260        -0.021116     -0.006487     -0.051282
      6.56211      5.19786     18.97378         0.085440      0.219581     -0.142742
      1.72824      0.80301     19.23900         0.080897     -0.113076     -0.253575
      8.42936      3.56952     22.32190         0.340692     -0.153241     -0.213949
      7.28670      8.20115      8.87676        -0.119942      0.177430     -0.065295
      3.48221      5.44149      9.39836         0.037955     -0.005259     -0.116209
      4.60548      3.46889      9.71788         0.176337     -0.144977     -0.075464
      9.46043      8.32498      9.94603        -0.055470      0.019035     -0.026166
      5.69767      0.25251     10.81488         0.035918      0.049161      0.089582
      2.43827      3.68575     10.72811         0.014283     -0.049657     -0.014642
      7.66483      5.81353     11.86278         0.008640      0.008483     -0.051171
      4.25787      9.12707     12.03126        -0.035886     -0.023897     -0.067496
      0.56969      1.21635     12.79175        -0.085902      0.174002     -0.009269
      5.57233      5.89546     13.05532         0.091860      0.029955      0.021063
      7.24759      4.45489     13.82548         0.017991     -0.128580      0.054610
      2.64384      1.13598     13.99653         0.021749     -0.021294     -0.037307
      7.36144      8.22223     14.96091         0.088238      0.131024      0.134594
      2.75770      4.90332     15.13196        -0.006615      0.016691      0.053773
      4.43295      3.46275     15.90211        -0.164703      0.197141      0.005673
      9.42974      8.12109     16.18407         0.010582      0.074877      0.034890
      5.76811      0.25454     16.91365         0.055342     -0.011597      0.073808
      2.34305      3.53609     17.09548        -0.020487     -0.079813      0.095025
      7.57744      5.67383     18.16956        -0.024335      0.001719      0.039877
      4.44540      9.26993     18.37342        -0.168273      0.144285      0.134500
      0.41398      0.98190     18.93049        -0.032698      0.072595      0.094946
      5.38832      5.90106     19.11820        -0.036366     -0.090483      0.024718
      6.60118      3.99757     19.62444         0.021803     -0.262920      0.231657
      2.37643      1.42188     20.25676         0.151668      0.023320      0.185499
      7.90075      4.26349     23.04809        -0.269990      0.207632      0.176638
      3.89266      0.12405      8.93986         0.140283     -0.162377      0.029530
      2.37231      6.78790      9.68160         0.013543      0.090714      0.026957
      5.01590      1.84088     10.19637        -0.051434      0.006146     -0.014130
      1.13181      4.79875     11.33792        -0.030186     -0.068181      0.024444
      3.94818      0.01050     11.41490        -0.038859      0.010226      0.020526
      4.97983      7.53313     12.62097        -0.057087     -0.271149     -0.051418
      7.94177      2.85402     13.22611        -0.022283      0.103106      0.049181
      8.98494      4.67911     14.47872        -0.014843      0.003904     -0.027925
      3.98229      0.00000     14.47872         0.036767      0.000346     -0.049153
      2.06352      6.50419     15.73133         0.076505     -0.250847     -0.079146
      5.06716      1.85756     16.34721         0.013036      0.035284     -0.004083
      8.88932      4.56068     17.60401         0.037540      0.084926     -0.050859
      4.07743      0.08309     17.65229        -0.000003      0.041027     -0.051989
      4.97501      7.58239     18.78987         0.011614     -0.008073     -0.023255
      7.59555      2.57427     19.25901        -0.021564      0.001461      0.044433
      1.26391      2.51773     21.17507        -0.288880     -0.137196     -0.084763
      6.24961      5.70206      9.35664        -0.021793      0.034992      0.018958
      0.76435      1.45788     10.02895         0.022555     -0.046409      0.045236
      9.18622      8.09457     12.78602         0.052349     -0.056197      0.020997
      4.18357      3.41546     13.06106        -0.043865      0.116186      0.010982
      5.82171      5.94276     15.89638         0.005871     -0.014558     -0.013822
      0.80369      1.26426     16.17155         0.071252     -0.063479     -0.077792
      9.10099      7.88684     18.98137        -0.040585      0.056538     -0.069349
      3.93136      3.56793     19.43849         0.078531      0.024698     -0.138863
 -----------------------------------------------------------------------------------
    total drift:                               -0.008321      0.016570      0.022432
```

For CO alone:

```
  FREE ENERGIE OF THE ION-ELECTRON SYSTEM (eV)
  ---------------------------------------------------
  free  energy   TOTEN  =       -16.20059487 eV

  energy  without entropy=      -16.20059487  energy(sigma->0) =      -16.20059487
```

So E = −589.4538 − (−571.7325) − (−16.2006) = −1.521 eV, against PET-MAD's −1.536. The largest force on the molecule's atoms is 0.43 eV/Å.

With H₂O, split:

```
       N       E                     dE             d eps       ncg     rms          rms(c)
DAV:   1    -0.588476622361E+03   -0.58848E+03   -0.13202E+01  2910   0.184E+01    0.389E+01
DAV:   2    -0.588099027941E+03    0.37759E+00   -0.51088E+00  2655   0.198E+01    0.938E+00
DAV:   3    -0.588135676906E+03   -0.36649E-01   -0.25342E+00  2700   0.148E+01    0.128E+01
DAV:   4    -0.588002387088E+03    0.13329E+00   -0.58788E-01  2550   0.921E+00    0.940E+00
DAV:   5    -0.588020344577E+03   -0.17957E-01   -0.19228E-01  3690   0.178E+00    0.803E+00
DAV:   6    -0.588021400068E+03   -0.10555E-02   -0.30015E-02  3510   0.106E+00    0.380E+00
DAV:   7    -0.588017663469E+03    0.37366E-02   -0.25858E-02  3465   0.141E+00    0.344E+00
DAV:   8    -0.588015961748E+03    0.17017E-02   -0.16559E-02  3165   0.103E+00    0.274E+00
DAV:   9    -0.588016409271E+03   -0.44752E-03   -0.68344E-03  3030   0.618E-01    0.653E-01
DAV:  10    -0.588017118858E+03   -0.70959E-03   -0.40817E-03  3570   0.252E-01    0.249E-01
DAV:  11    -0.588017703128E+03   -0.58427E-03   -0.52268E-04  2580   0.129E-01    0.752E-01
DAV:  12    -0.588018378386E+03   -0.67526E-03   -0.73881E-04  3270   0.189E-01    0.169E-01
DAV:  13    -0.588018921203E+03   -0.54282E-03   -0.38287E-04  2625   0.116E-01    0.523E-01
DAV:  14    -0.588019241480E+03   -0.32028E-03   -0.16855E-04  2115   0.660E-02    0.308E-01
DAV:  15    -0.588019379491E+03   -0.13801E-03   -0.14852E-04  2265   0.502E-02    0.208E-01
DAV:  16    -0.588019577715E+03   -0.19822E-03   -0.79875E-05  1620   0.363E-02    0.282E-01
DAV:  17    -0.588019797875E+03   -0.22016E-03   -0.71072E-05  1710   0.401E-02    0.210E-01
DAV:  18    -0.588019982849E+03   -0.18497E-03   -0.10682E-04  2040   0.348E-02    0.134E-01
DAV:  19    -0.588020031252E+03   -0.48404E-04   -0.30812E-05  1755   0.260E-02
   1 F= -.58802003E+03 E0= -.58802003E+03  d E =-.317772E-17

  FREE ENERGIE OF THE ION-ELECTRON SYSTEM (eV)
  ---------------------------------------------------
  free  energy   TOTEN  =      -588.02003125 eV

  energy  without entropy=     -588.02003125  energy(sigma->0) =     -588.02003125

 dipolmoment           0.000000      0.000000     -0.044857 electrons x Angstroem

 POSITION                                       TOTAL-FORCE (eV/Angst)
 -----------------------------------------------------------------------------------
      5.83476      0.71719     21.15462        -0.030707      0.055220      0.040993
      9.83302      9.29211     20.44047        -0.041029      0.045772     -0.022452
      8.16881      8.64784      9.80745         0.034008     -0.081186     -0.047282
      3.45234      4.20227      9.94477        -0.156716      0.135274      0.122155
      6.83398      5.43157     12.86619         0.148768      0.005445     -0.083659
      1.83134      0.75247     12.98089        -0.181156      0.002446      0.152561
      8.13271      8.56501     16.02038        -0.007506      0.016574      0.016555
      3.17066      3.91994     16.08051        -0.053139     -0.092765      0.085940
      6.21359      4.59383     18.71845         0.107792     -0.065647     -0.046822
      1.51551      0.19931     19.41608         0.040695     -0.096627     -0.098861
      7.28670      8.20115      8.87676        -0.119316      0.182090     -0.059703
      3.48221      5.44149      9.39836         0.040778     -0.002132     -0.118085
      4.60548      3.46889      9.71788         0.178983     -0.148090     -0.079730
      9.46043      8.32498      9.94603        -0.059428      0.022614     -0.021501
      5.69767      0.25251     10.81488         0.036266      0.046731      0.097969
      2.43827      3.68575     10.72811         0.023301     -0.047632     -0.027065
      7.66483      5.81353     11.86278         0.012694      0.036649     -0.070476
      4.25787      9.12707     12.03126        -0.025456     -0.018469     -0.050668
      0.56969      1.21635     12.79175        -0.039473      0.140215     -0.001064
      5.57233      5.89546     13.05532         0.073934      0.058669     -0.007079
      7.24759      4.45489     13.82548         0.012439     -0.103067     -0.008177
      2.64384      1.13598     13.99653         0.061018     -0.043945     -0.012616
      7.36144      8.22223     14.96091         0.206640      0.116453      0.210335
      2.75770      4.90332     15.13196        -0.003464      0.284978     -0.095453
      4.43295      3.46275     15.90211         0.091766     -0.110479     -0.105116
      9.35591      8.06441     16.31620         0.002930      0.027923     -0.008386
      5.62992      0.18594     16.97023         0.091152     -0.059824     -0.018528
      2.34033      3.48019     17.05105        -0.029529     -0.021029      0.003104
      7.27206      5.15205     18.04896         0.010463      0.062463      0.009277
      4.52217      8.82927     18.72061        -0.034153      0.063929      0.018621
      2.70757      8.81489     20.19955         0.014440     -0.076112      0.104056
      5.06732      5.29723     18.92543        -0.068873      0.017693     -0.009706
      6.26614      3.29722     19.21876        -0.048298     -0.077636      0.088882
      1.46312      1.52111     19.21987        -0.012702      0.107969      0.022041
      6.09374      0.23730     20.36604         0.044257     -0.104513     -0.044267
      3.89266      0.12405      8.93986         0.141472     -0.160700      0.022898
      2.37231      6.78790      9.68160         0.015661      0.088167      0.026074
      5.01590      1.84088     10.19637        -0.053670      0.013588     -0.016757
      1.13181      4.79875     11.33792        -0.034570     -0.068905      0.030469
      3.94818      0.01050     11.41490        -0.033482      0.008464      0.011960
      4.97983      7.53313     12.62097        -0.052659     -0.289285     -0.049496
      7.94177      2.85402     13.22611        -0.016487      0.082800      0.122950
      8.98494      4.67911     14.47872        -0.043912     -0.037124      0.029283
      3.98229      0.00000     14.47872         0.043994      0.002709     -0.113797
      2.06352      6.50419     15.73133        -0.010102     -0.192984      0.125540
      4.96047      1.82963     16.43662        -0.041316      0.077516      0.071972
      8.74212      4.27732     17.47955         0.020868      0.056462     -0.055292
      6.04817      9.26042     17.82998        -0.058099      0.083871      0.044894
      4.82952      7.05255     18.82678        -0.032803     -0.007336      0.003519
      5.84848      1.35018     18.80733         0.012437      0.076177     -0.023583
      7.92375      2.51729     19.22825         0.000397     -0.075530      0.009975
      6.24961      5.70206      9.35664        -0.020575      0.033318      0.021984
      0.76435      1.45788     10.02895         0.021999     -0.038933      0.045195
      9.18622      8.09457     12.78602         0.043805     -0.055903      0.001683
      4.18357      3.41546     13.06106        -0.026433      0.125905      0.039514
      5.82171      5.94276     15.89638        -0.176174     -0.044393     -0.309874
      1.01163      1.07168     16.27659         0.011928      0.011902      0.083213
      8.66985      7.24702     19.11782        -0.049799      0.019427     -0.042409
      3.40881      3.32023     19.68256         0.016141      0.010834     -0.015708
 -----------------------------------------------------------------------------------
    total drift:                               -0.012991     -0.047053      0.029451
```

For H₂O alone:

```
  FREE ENERGIE OF THE ION-ELECTRON SYSTEM (eV)
  ---------------------------------------------------
  free  energy   TOTEN  =       -15.06444121 eV

  energy  without entropy=      -15.06444121  energy(sigma->0) =      -15.06444121
```

So E = −588.0200 − (−571.7325) − (−15.0644) = −1.223 eV, against PET-MAD's −1.228. The largest force on the molecule's atoms is 0.12 eV/Å.

With H₂O:

```
       N       E                     dE             d eps       ncg     rms          rms(c)
DAV:   1    -0.588031298955E+03   -0.58803E+03   -0.41845E-04  2895   0.712E-02    0.357E-01
DAV:   2    -0.588031283452E+03    0.15504E-04   -0.39809E-05  1680   0.556E-02    0.349E-01
DAV:   3    -0.588031292340E+03   -0.88879E-05   -0.81473E-05  1830   0.117E-01    0.244E-01
DAV:   4    -0.588031307062E+03   -0.14723E-04   -0.60273E-05  1635   0.379E-02    0.777E-02
DAV:   5    -0.588031297831E+03    0.92317E-05   -0.25795E-05  1545   0.636E-02
   1 F= -.58803130E+03 E0= -.58803130E+03  d E =-.418338E-21

  FREE ENERGIE OF THE ION-ELECTRON SYSTEM (eV)
  ---------------------------------------------------
  free  energy   TOTEN  =      -588.03129783 eV

  energy  without entropy=     -588.03129783  energy(sigma->0) =     -588.03129783

 dipolmoment           0.000000      0.000000     -0.210900 electrons x Angstroem

 POSITION                                       TOTAL-FORCE (eV/Angst)
 -----------------------------------------------------------------------------------
      7.55411      4.20149     20.99832        -0.028201      0.101183     -0.061430
      7.91011      3.98796     22.59585        -0.041400      0.021293      0.026601
      8.16881      8.64784      9.80745         0.033510     -0.078169     -0.044149
      3.45234      4.20227      9.94477        -0.146457      0.139700      0.116978
      6.83398      5.43157     12.86619         0.135512      0.048831     -0.118050
      1.83134      0.75247     12.98089        -0.096199     -0.011597      0.192423
      8.16006      8.59957     15.98930        -0.003679     -0.049592     -0.008611
      3.16590      3.92466     16.08903        -0.027255     -0.036721      0.012823
      6.56795      5.21837     19.04398         0.062019      0.039957     -0.063685
      1.67215      0.79263     19.24016        -0.021747      0.054302     -0.039278
      7.28670      8.20115      8.87676        -0.120771      0.179194     -0.058355
      3.48221      5.44149      9.39836         0.039604     -0.005491     -0.110779
      4.60548      3.46889      9.71788         0.177030     -0.145037     -0.071671
      9.46043      8.32498      9.94603        -0.055018      0.020915     -0.022309
      5.69767      0.25251     10.81488         0.037995      0.050212      0.092124
      2.43827      3.68575     10.72811         0.016533     -0.049122     -0.013784
      7.66483      5.81353     11.86278         0.008667      0.011438     -0.051539
      4.25787      9.12707     12.03126        -0.037929     -0.023173     -0.063816
      0.56969      1.21635     12.79175        -0.080584      0.167123     -0.005124
      5.57233      5.89546     13.05532         0.090131      0.032075      0.020396
      7.24759      4.45489     13.82548         0.017284     -0.126385      0.050181
      2.64384      1.13598     13.99653         0.039784     -0.021109     -0.073839
      7.36144      8.22223     14.96091         0.033372      0.084700      0.042369
      2.75770      4.90332     15.13196        -0.008568      0.068956     -0.003102
      4.43295      3.46275     15.90211        -0.140018      0.064117      0.054435
      9.40656      8.10721     16.21676         0.002365      0.056450     -0.010650
      5.71574      0.22517     16.93929         0.071191     -0.008012      0.006032
      2.34022      3.53126     17.09137        -0.026797     -0.042526      0.027294
      7.54269      5.63694     18.17943        -0.015735      0.024919      0.003158
      4.40158      9.21614     18.41376        -0.030792      0.036589      0.009694
      0.37315      0.98051     18.86805         0.004924     -0.004106     -0.016861
      5.35622      5.83403     19.14825        -0.000248     -0.013376      0.018251
      6.73197      4.08429     19.85006         0.017304     -0.118129      0.072093
      2.31787      1.41324     20.25467         0.059869     -0.015120      0.078737
      8.32161      4.15918     21.74421         0.069324     -0.124711      0.004346
      3.89266      0.12405      8.93986         0.140802     -0.161882      0.030627
      2.37231      6.78790      9.68160         0.014682      0.091035      0.030223
      5.01590      1.84088     10.19637        -0.051724      0.008322     -0.011721
      1.13181      4.79875     11.33792        -0.029093     -0.067110      0.027601
      3.94818      0.01050     11.41490        -0.036605      0.011367      0.022224
      4.97983      7.53313     12.62097        -0.056327     -0.271063     -0.050673
      7.94177      2.85402     13.22611        -0.024963      0.114833      0.045114
      8.98494      4.67911     14.47872        -0.018544      0.005441     -0.028191
      3.98229      0.00000     14.47872         0.041914     -0.005022     -0.055851
      2.06352      6.50419     15.73133         0.019025     -0.194215     -0.023220
      5.04100      1.83706     16.34711        -0.013423     -0.004347      0.018056
      8.87747      4.53988     17.61159         0.016419      0.029252     -0.013464
      4.02278      0.04257     17.66313        -0.050193      0.034411     -0.004069
      4.92253      7.52247     18.81728         0.004584      0.008302     -0.027292
      7.57953      2.58331     19.22659        -0.036904      0.001767      0.005629
      1.33581      2.69857     21.07265         0.019136      0.021707     -0.032287
      6.24961      5.70206      9.35664        -0.021931      0.036457      0.024660
      0.76435      1.45788     10.02895         0.023353     -0.045310      0.046383
      9.18622      8.09457     12.78602         0.045541     -0.056921      0.026433
      4.18357      3.41546     13.06106        -0.040931      0.118271      0.008342
      5.82171      5.94276     15.89638        -0.001095     -0.028483     -0.000876
      0.80927      1.24194     16.14045         0.033689     -0.050711      0.022775
      9.10690      7.87605     18.99253        -0.014024      0.064733     -0.018542
      4.05641      3.35499     19.31291         0.001593      0.009588     -0.032781
 -----------------------------------------------------------------------------------
    total drift:                               -0.044200     -0.033223      0.034630
```

So E = −588.0313 − (−571.7325) − (−15.0644) = −1.234 eV, against PET-MAD's −1.207. The largest force on the molecule's atoms is 0.14 eV/Å.

With CO₂:

```
       N       E                     dE             d eps       ncg     rms          rms(c)
DAV:   1    -0.598214715140E+03   -0.59821E+03   -0.14549E+01  2745   0.188E+01    0.401E+01
DAV:   2    -0.597887574913E+03    0.32714E+00   -0.74131E+00  2835   0.204E+01    0.101E+01
DAV:   3    -0.597865983258E+03    0.21592E-01   -0.37405E+00  2775   0.163E+01    0.135E+01
DAV:   4    -0.597680943805E+03    0.18504E+00   -0.75125E-01  2610   0.875E+00    0.976E+00
DAV:   5    -0.597697175772E+03   -0.16232E-01   -0.16764E-01  3675   0.157E+00    0.861E+00
DAV:   6    -0.597698730591E+03   -0.15548E-02   -0.18882E-02  4125   0.718E-01    0.627E+00
DAV:   7    -0.597695260427E+03    0.34702E-02   -0.32251E-02  3405   0.143E+00    0.473E+00
DAV:   8    -0.597691945830E+03    0.33146E-02   -0.17825E-02  3300   0.144E+00    0.397E+00
DAV:   9    -0.597692163732E+03   -0.21790E-03   -0.64155E-03  3075   0.450E-01    0.183E+00
DAV:  10    -0.597692504452E+03   -0.34072E-03   -0.17426E-03  3420   0.246E-01    0.336E-01
DAV:  11    -0.597692954911E+03   -0.45046E-03   -0.43784E-04  2550   0.155E-01    0.215E-01
DAV:  12    -0.597693603770E+03   -0.64886E-03   -0.41289E-04  2595   0.124E-01    0.128E-01
DAV:  13    -0.597694081284E+03   -0.47751E-03   -0.34097E-04  2745   0.975E-02    0.254E-01
DAV:  14    -0.597694402244E+03   -0.32096E-03   -0.14172E-04  1995   0.637E-02    0.185E-01
DAV:  15    -0.597694685212E+03   -0.28297E-03   -0.10678E-04  1950   0.452E-02    0.806E-02
DAV:  16    -0.597694939228E+03   -0.25402E-03   -0.12257E-04  2160   0.439E-02    0.403E-02
DAV:  17    -0.597695134891E+03   -0.19566E-03   -0.78691E-05  1860   0.326E-02    0.109E-01
DAV:  18    -0.597695265570E+03   -0.13068E-03   -0.52343E-05  1590   0.285E-02    0.812E-02
DAV:  19    -0.597695323732E+03   -0.58162E-04   -0.35220E-05  1695   0.231E-02
   1 F= -.59769532E+03 E0= -.59769532E+03  d E =-.352510E-26

  FREE ENERGIE OF THE ION-ELECTRON SYSTEM (eV)
  ---------------------------------------------------
  free  energy   TOTEN  =      -597.69532373 eV

  energy  without entropy=     -597.69532373  energy(sigma->0) =     -597.69532373

 dipolmoment           0.000000      0.000000     -0.219792 electrons x Angstroem

 POSITION                                       TOTAL-FORCE (eV/Angst)
 -----------------------------------------------------------------------------------
      8.16881      8.64784      9.80745         0.038182     -0.083074     -0.045983
      3.45234      4.20227      9.94477        -0.159854      0.133919      0.124506
      6.83398      5.43157     12.86619         0.156464     -0.008812     -0.086474
      1.83134      0.75247     12.98089        -0.198735     -0.018401      0.092463
      8.15956      8.56149     15.98609         0.047840      0.010112      0.114168
      3.17830      3.93796     16.09416        -0.090856     -0.055109      0.060261
      6.30707      4.65454     18.76351         0.215726     -0.027317      0.037895
      1.46474      0.14357     19.26343        -0.082703     -0.076988     -0.124679
      6.28621      4.07923     21.91427         0.035128      0.063009     -0.175690
      7.28670      8.20115      8.87676        -0.123543      0.183341     -0.063366
      3.48221      5.44149      9.39836         0.042493     -0.001261     -0.120959
      4.60548      3.46889      9.71788         0.181113     -0.150589     -0.081886
      9.46043      8.32498      9.94603        -0.059933      0.024701     -0.025399
      5.69767      0.25251     10.81488         0.033073      0.050395      0.097603
      2.43827      3.68575     10.72811         0.023721     -0.049452     -0.029472
      7.66483      5.81353     11.86278         0.008765      0.037848     -0.073766
      4.25787      9.12707     12.03126        -0.020538     -0.011600     -0.033686
      0.56969      1.21635     12.79175        -0.015364      0.143955      0.011340
      5.57233      5.89546     13.05532         0.073915      0.070656     -0.006545
      7.24759      4.45489     13.82548         0.003073     -0.105440     -0.015338
      2.64384      1.13598     13.99653         0.151682     -0.048960     -0.136854
      7.36144      8.22223     14.96091        -0.095786      0.253970      0.206764
      2.75770      4.90332     15.13196         0.008447      0.251677     -0.132065
      4.43295      3.46275     15.90211         0.149458     -0.304716     -0.008849
      9.41744      8.13450     16.20321         0.013246      0.045508     -0.001717
      5.66038      0.16885     17.00501         0.042417      0.058247     -0.081983
      2.35804      3.53566     17.08550         0.008186     -0.037250     -0.007633
      7.34247      5.29866     18.10990        -0.064081      0.087691      0.004803
      4.77297      8.87540     19.16440         0.025290      0.085101      0.085848
      2.38666      8.74505     19.44138         0.037477     -0.142590      0.110569
      5.13987      5.32011     19.03419        -0.150387      0.037740      0.035701
      6.38078      3.36043     19.20133        -0.097504     -0.129836      0.095498
      1.47044      1.48272     19.10124         0.057065      0.060229     -0.018011
      5.38031      3.37360     22.05963        -0.191589     -0.140076      0.083445
      7.18882      4.80839     21.85327         0.144719      0.075419      0.000116
      3.89266      0.12405      8.93986         0.142403     -0.160586      0.021790
      2.37231      6.78790      9.68160         0.016128      0.088462      0.025775
      5.01590      1.84088     10.19637        -0.054284      0.015120     -0.017685
      1.13181      4.79875     11.33792        -0.036721     -0.069365      0.029686
      3.94818      0.01050     11.41490        -0.031820      0.004982      0.005952
      4.97983      7.53313     12.62097        -0.053718     -0.294169     -0.052888
      7.94177      2.85402     13.22611        -0.025078      0.106073      0.107880
      8.98494      4.67911     14.47872        -0.010819     -0.013039      0.049247
      3.98229      0.00000     14.47872         0.077509      0.011869     -0.110536
      2.06352      6.50419     15.73133         0.015811     -0.034687      0.100148
      4.96935      1.82637     16.44478        -0.018986     -0.076924      0.042506
      8.78989      4.38983     17.52206         0.015592      0.053579     -0.053109
      6.19777      9.20274     18.06492         0.021940      0.040065     -0.017574
      4.96887      7.08248     19.06089        -0.029197     -0.002626     -0.008812
      6.92476      0.07489     18.43442        -0.044515     -0.074403     -0.101267
      7.88271      2.40146     19.07500        -0.029737      0.054828      0.080743
      6.24961      5.70206      9.35664        -0.019947      0.033094      0.023793
      0.76435      1.45788     10.02895         0.021628     -0.037994      0.043157
      9.18622      8.09457     12.78602         0.064297     -0.058385      0.014573
      4.18357      3.41546     13.06106        -0.027586      0.134780      0.060906
      5.82171      5.94276     15.89638        -0.136834     -0.043000     -0.065359
      1.07725      1.18226     16.20435         0.002999      0.002364      0.016664
      8.71135      6.68264     20.04738         0.046439     -0.010339     -0.036628
      3.69783      2.97018     19.51464        -0.052111      0.048255     -0.049589
 -----------------------------------------------------------------------------------
    total drift:                               -0.016731     -0.039209      0.018330
```

For CO₂ alone:

```
  FREE ENERGIE OF THE ION-ELECTRON SYSTEM (eV)
  ---------------------------------------------------
  free  energy   TOTEN  =       -25.19075556 eV

  energy  without entropy=      -25.19075556  energy(sigma->0) =      -25.19075556
```

So E = −597.6953 − (−571.7325) − (−25.1908) = −0.772 eV, against PET-MAD's −0.980. Both include the face's own change, which gains 0.289 eV in PET-MAD. Without that, DFT's value is −0.483 eV. The largest force on the molecule's atoms is 0.25 eV/Å.

### Result

| Molecule | PET-MAD (eV) | DFT at that geometry, where checked (eV) | Closest contacts (Å) |
| --- | --- | --- | --- |
| CO | −1.54 | −1.52 | C–Cu 1.75, O–Cu 2.88 |
| NH₃ | −1.49 |  | H–O 1.80, N–Cu 1.88 |
| H₂O, split | −1.23 | −1.22 | H–O 0.99, O–Cu 1.93 |
| H₂O | −1.21 | −1.23 | H–O 1.42, O–Cu 1.88 |
| CO₂ | −0.69 | −0.48 | C–O 2.81, O–Rb 3.02 |

DFT differs from PET-MAD by +0.01, +0.01, −0.03 and +0.21 eV. The largest in size, 0.21 eV, is taken as PET-MAD's error bar for the molecules that were checked.

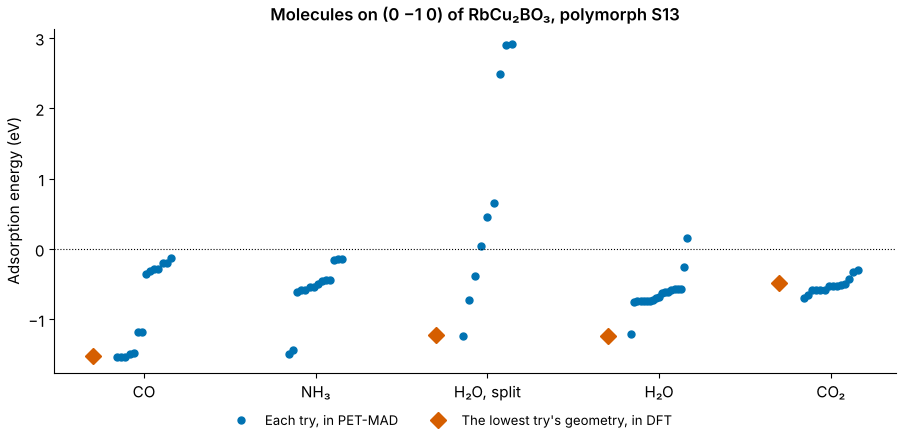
The adsorption energy at the end of each try that counts. Below zero the molecule is bound.

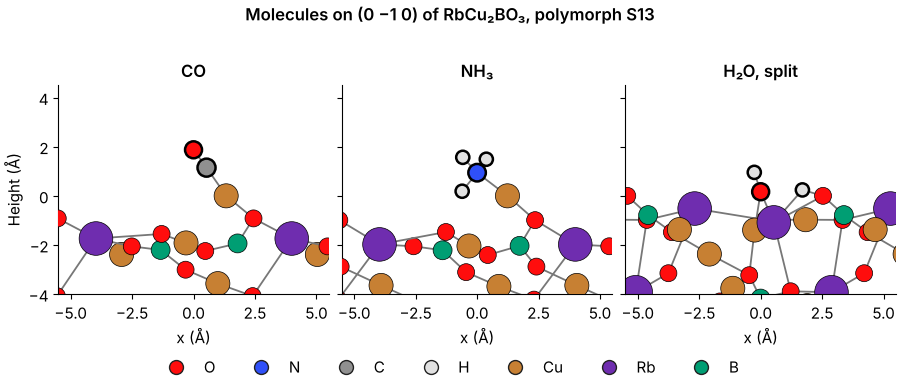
The geometries of the most strongly bound molecules in PET-MAD, seen along y, with a slice of the slab 7.2 Å deep. The molecule's atoms have heavy outlines and are drawn in front, and heights are from the face's outermost atom, which can lie outside the slice.

### Limits

These are static energies at 0 K for one molecule in each cell, with no zero-point energy or entropy. No barrier to splitting was calculated, and a search from random starts can miss the lowest site. Molecules with a spin, such as O₂, were left out, as PET-MAD has none. CO₂ was only started straight, and its lowest try stayed nearly so. Bent and bonded to the face, it might bind far more strongly. Under CO an atom of the face moves 1.9 Å. Under NH₃ an atom of the face moves 2.0 Å. Under H₂O, split, an atom of the face moves 1.8 Å. Under H₂O an atom of the face moves 1.8 Å. Under CO₂ an atom of the face moves 1.6 Å.
